# Simulated properties of Ga3CoCl6, polymorph S48 (part 1 of 2)

The nominal charges in Ga3CoCl6 are Ga +1, Co +3 and Cl -1. A structure search gave the polymorphs and their orderings their names. “The learned potential” is the interatomic potential of that search. PET-MAD and PET-OMat are open learned potentials, and are named wherever they're used. Our DFT code, like VASP, is a plane-wave DFT code. r²SCAN+EpsX is a hybrid whose share of exact exchange is set by the crystal's calculated ε∞. These logs supplement a report on the compound, whose other calculations supply the inputs that aren't derived here.

S48, an ordered state, as relaxed in r²SCAN+rVV10 with no U, in fractional coordinates:
P1; a 9.120, b 9.422, c 9.888, α 89.5, β 71.3, γ 65.3
Ga 0.657 0.714 0.459
Ga 0.819 0.418 0.799
Ga 0.505 0.219 0.621
Ga 0.047 0.058 0.874
Ga 0.234 0.058 0.127
Ga 0.365 0.787 0.873
Ga 0.176 0.757 0.217
Ga 0.992 0.778 0.007
Ga 0.850 0.092 0.229
Co 0.109 0.928 0.056
Co 0.198 0.704 0.563
Co 0.413 0.272 0.250
Cl 0.599 0.037 0.335
Cl 0.184 0.194 0.336
Cl 0.418 0.594 0.694
Cl 0.544 0.882 0.726
Cl 0.476 0.097 0.028
Cl 0.801 0.205 0.453
Cl 0.305 0.428 0.485
Cl 0.269 0.490 0.139
Cl 0.849 0.653 0.129
Cl 0.879 0.483 0.589
Cl 0.600 0.611 0.960
Cl 0.057 0.319 0.856
Cl 0.173 0.969 0.629
Cl 0.769 0.205 0.819
Cl 0.665 0.322 0.173
Cl 0.981 0.781 0.447
Cl 0.377 0.729 0.327
Cl 0.975 0.723 0.786
Ga has 2 to 7 Cl at 2.13–3.24 Å (uncounted ones from 3.24); Co has 0 or 6 Cl at 2.40–2.58 Å; Ga–Co contacts of 2.23–2.31 Å.
By those neighbours, the Ga polyhedra share corners and edges with one another and form isolated groups and chains; the Co polyhedra share corners with one another and form isolated groups. All the bonds between cations and anions together form isolated groups and a three-dimensional network.

A calculation below may use another cell or other axes, or relax the structure again.

## Magnetism of Ga3CoCl6, polymorph S48

These runs look for the magnetic ground state. They fix a Hubbard U, try several fillings of the open shells, and go on to compare spin orders where there are any to compare.

Starting structure, polymorph S48, as r²SCAN+rVV10 relaxed it
atoms  volume (Å³ an atom)
30     24.111

Our DFT code, linear response in r²SCAN+U, polymorph S48, in a first state, with U in = Co 4.0 eV, cell repeated 1×1×1
Crystal: 30 atoms, lattice volume = 723.345 Å³
Co (atom 18 and its equivalents): n₀ = 8.1822, χ₀ = -0.5118 eV⁻¹, χ = -0.0956 eV⁻¹, U = 8.505 eV
Co (atom 19 and its equivalents): n₀ = 7.2266, χ₀ = -0.0750 eV⁻¹, χ = -0.0570 eV⁻¹, U = 4.204 eV
Co (atom 20 and its equivalents): n₀ = 7.2351, χ₀ = -0.0764 eV⁻¹, χ = -0.0577 eV⁻¹, U = 4.255 eV

Our DFT code, linear response in r²SCAN+U, polymorph S48, in the lowest state of the search below, with U in = Co 5.65 eV, cell repeated 1×1×1
Crystal: 30 atoms, lattice volume = 723.345 Å³
Co (atom 18 and its equivalents): n₀ = 8.1900, χ₀ = -0.4672 eV⁻¹, χ = -0.0990 eV⁻¹, U = 7.963 eV
Co (atom 19 and its equivalents): n₀ = 7.1888, χ₀ = -0.0578 eV⁻¹, χ = -0.0468 eV⁻¹, U = 4.045 eV
Co (atom 20 and its equivalents): n₀ = 7.1974, χ₀ = -0.0594 eV⁻¹, χ = -0.0478 eV⁻¹, U = 4.103 eV

U by element, polymorph S48. The U used comes from the state before the last search, as the mean over that element's sites, and the last column is how far it moves when recalculated in that search's lowest state
element  U used (eV)  from             change (eV)
Co       5.65         linear response  -0.28

Occupation-matrix control in r²SCAN+U, polymorph S48, Co with 6 electrons on one of the cell's three Co ions, over which the whole cell's energy is shared, while the others start as they last ended: 9 of 9 starts converged (the shell has 5 high-spin fillings), and the lowest 9 are listed
start                         above lowest (eV an ion)  gap (eV)  moments (μB)
↑ z2 xz yz x2-y2 xy, ↓ xy     0.0000                    2.81      Co |m| 0.45 to 2.74
↑ z2 xz yz x2-y2 xy, ↓ xz     0.0000                    2.81      Co |m| 0.45 to 2.74
↑ xz yz x2-y2 xy, ↓ yz xy     0.0000                    2.80      Co |m| 0.46 to 2.74
↑ xz yz x2-y2 xy, ↓ xz yz     0.0000                    2.80      Co |m| 0.45 to 2.74
↑ z2 xz yz x2-y2 xy, ↓ yz     0.0001                    2.80      Co |m| 0.46 to 2.74
↑ z2 xz yz x2-y2 xy, ↓ x2-y2  0.0004                    2.78      Co |m| 0.50 to 2.74
↑ z2 xz yz x2-y2 xy, ↓ z2     0.0004                    2.78      Co |m| 0.51 to 2.74
↑ xz yz xy, ↓ xz yz xy        0.0021                    3.02      Co |m| 0.00 to 2.74
↑ yz x2-y2 xy, ↓ yz x2-y2 xy  0.0021                    3.02      Co |m| 0.00 to 2.74

Occupation-matrix control in r²SCAN+U, polymorph S48, Co with 7 electrons on two of the cell's three Co ions, over which the whole cell's energy is shared, while the others start as they last ended: 12 of 12 starts converged (the shell has 10 high-spin fillings), and the lowest 10 are listed
start                            above lowest (eV an ion)  gap (eV)  moments (μB)
↑ z2 xz yz x2-y2 xy, ↓ x2-y2 xy  0.0000                    2.81      Co |m| 0.43 to 2.74
↑ z2 xz yz x2-y2 xy, ↓ yz xy     0.1997                    2.83      Co |m| 0.39 to 2.74
↑ z2 xz yz x2-y2 xy, ↓ xz yz     0.2147                    2.83      Co |m| 0.39 to 2.73
↑ z2 xz yz x2-y2 xy, ↓ xz xy     0.2237                    2.80      Co |m| 0.42 to 2.74
↑ z2 xz yz x2-y2 xy, ↓ z2 yz     0.5317                    2.82      Co |m| 0.40 to 2.77
↑ z2 xz yz x2-y2 xy, ↓ yz x2-y2  0.5318                    2.83      Co |m| 0.39 to 2.77
↑ z2 xz yz x2-y2 xy, ↓ z2 xy     0.5514                    2.73      Co |m| 0.49 to 2.77
↑ z2 xz yz x2-y2 xy, ↓ z2 xz     0.5586                    2.80      Co |m| 0.46 to 2.77
↑ z2 xz yz x2-y2 xy, ↓ xz x2-y2  0.5587                    2.80      Co |m| 0.46 to 2.77
↑ z2 xz yz xy, ↓ xz yz xy        1.0224                    2.14      Co |m| 0.41 to 0.94

Our DFT code, U-ramping in r²SCAN+U, polymorph S48 (some columns)
ramp step   1: up U = 0.0000 eV  F+E_penalty+E_count = -69040.88621714 eV  (n_scf = 72, accepted)
ramp step   2: up U = 0.2500 eV  F+E_penalty+E_count = -69040.61178719 eV  (n_scf = 26, accepted)
ramp step   3: up U = 0.5000 eV  F+E_penalty+E_count = -69040.34032880 eV  (n_scf = 24, accepted)
ramp step   4: up U = 1.0000 eV  F+E_penalty+E_count = -69039.80596335 eV  (n_scf = 31, accepted)
ramp step   5: up U = 1.5000 eV  F+E_penalty+E_count = -69039.28253097 eV  (n_scf = 32, accepted)
ramp step   6: up U = 2.2500 eV  F+E_penalty+E_count = -69038.51691920 eV  (n_scf = 39, accepted)
ramp step   7: up U = 3.0000 eV  F+E_penalty+E_count = -69037.77367713 eV  (n_scf = 39, accepted)
ramp step   8: up U = 3.7500 eV  F+E_penalty+E_count = -69037.05174629 eV  (n_scf = 41, accepted)
ramp step   9: up U = 4.5000 eV  F+E_penalty+E_count = -69036.35014204 eV  (n_scf = 43, accepted)
ramp step  10: up U = 5.2500 eV  F+E_penalty+E_count = -69035.66790639 eV  (n_scf = 52, accepted)
ramp step  11: up U = 5.6500 eV  F+E_penalty+E_count = -69035.31162775 eV  (n_scf = 58, accepted)

The routes to the ground state at that U, polymorph S48. Each is named for its start, which the run is free to leave. The fillings tried have the nominal charge's count of electrons, or one within an electron of it. Where none of them beat the state that the search began with, an element's lowest filling is that state's
route                          E (eV)        gap (eV)  moments (μB)
lowest of all                  -69035.3174   2.786     Co +0.45,-2.74,+2.74
each element's lowest filling  -69035.31347  2.829     Co +0.39,+2.74,+2.74
Our code's search              -69035.3174   2.786     Co +0.45,-2.74,+2.74
U-ramping                      -69035.31163  3.004     Co -0.01,+2.74,+2.74

Unlike fillings after relaxation of the cell and atoms in r²SCAN+U+D4, polymorph S48. The spin orders are calculated on filling 1
state      atoms  volume (Å³ an atom)  space group  E (eV)        gap (eV)  moments (μB)
filling 1  30     24.544               P1           -69038.29536  3.07      Co -0.01,+2.77,+2.76
filling 2  30     24.493               P1           -69037.90864  2.989     Co -0.00,+2.74,+2.73
filling 3  30     24.403               P1           -69036.25081  2.163     Co +0.03,+0.96,+0.95

The same in HSE06+D4, polymorph S48
state      E (eV)        gap (eV)  moments (μB)
filling 1  -68902.1636   3.208     Co +0.01,+2.70,+2.70
filling 2  -68902.14445  3.195     Co +0.00,+2.70,+2.69
filling 3  -68900.24641  2.476     Co -0.01,+0.93,+0.92

The primitive cell to which the supercells and wavevectors below refer, and its spins, polymorph S48
a =   9.1837   0.0204   0.0241  (Å; length 9.184)
b =   3.9819   8.6264   0.0036  (Å; length 9.501)
c =   3.1583  -1.3139   9.3133  (Å; length 9.922)
element  fractional position   moment (μB)
Co       0.1974 0.7046 0.5640  +2.77
Co       0.4148 0.2722 0.2487  +2.76
The search's lowest state had opposed moments. At least one of them, on Co, is too small in this relaxed state to count among these spins, so every order below may lie above a state that keeps it.

Collinear spin orders in r²SCAN+U, polymorph S48: the lowest 14 of 14, each against parallel spins in its own supercell (rows of the matrix on the primitive cell)
supercell    spins  above parallel (meV a primitive cell)  gap (eV)
100/010/002  uddu   -1.913                                 3.11
100/010/001  ud     -1.903                                 3.10
110/020/001  uddu   -1.827                                 3.10
101/011/002  uddu   -1.827                                 3.08
101/010/002  uddu   -1.822                                 3.11
200/010/001  uddu   -1.815                                 3.12
100/011/002  uddu   -1.782                                 3.11
100/020/001  uddu   -1.773                                 3.12
200/010/001  uudd   -0.148                                 3.12
100/020/001  uudd   -0.147                                 3.12
100/011/002  uudd   -0.133                                 3.12
100/010/002  uudd   -0.004                                 3.12
110/020/001  uudd   0.041                                  3.10
101/011/002  uudd   0.043                                  3.11

The order that is called the lowest from here on, polymorph S48
ud in 100/010/001
It lies 0.010 meV a primitive cell above uddu in 100/010/002, and is taken because a near-tie goes to the earlier supercell in a fixed list, and to parallel spins.

Heisenberg fit, E = −Σ J s·s′ over pairs of unit spins within 8.92 Å, polymorph S48: 14 orders, rms energy 1.388 meV, rms miss of an order that is left out 0.056 meV
pair   distance (Å)  pairs a cell  J (meV)  error (meV)
Co–Co  4.48–4.48     1             -0.892   0.013
Co–Co  6.89–6.89     1             -0.015   0.012
Co–Co  8.00–8.00     1             -0.006   0.011
Co–Co  8.25–8.25     1             0.005    0.012
Co–Co  8.48–8.48     1             -0.033   0.011

Our DFT code, HSE06, polymorph S48, the lowest order, run in supercell 100/010/002
Crystal: 60 atoms, lattice volume = 1472.662 Å³
Magnetization: 0.0000 μB (294.0000 up, 294.0000 down)
Absolute magnetization: 12.2171 μB (∫|ρ↑−ρ↓|, with the PAW one-centre terms)
E sigma→0 (E₀):  -137790.349369 eV

Our DFT code, HSE06, polymorph S48, a rival (uddu in 100/010/002), run in supercell 100/010/002
Crystal: 60 atoms, lattice volume = 1472.662 Å³
Magnetization: 0.0000 μB (294.0000 up, 294.0000 down)
Absolute magnetization: 12.2185 μB (∫|ρ↑−ρ↓|, with the PAW one-centre terms)
E sigma→0 (E₀):  -137790.349320 eV

That rival above the lowest order, polymorph S48. It is the closest among the orders that fit one supercell with the lowest, kept their moments before the hybrid and differ from it in the fitted pairs' alignments. The hybrid's difference is rounded to a hundredth of a meV
functional  meV a primitive cell
r²SCAN+U    -0.010
HSE06       0.020

Classical Monte Carlo on the fitted couplings, without anisotropy, polymorph S48. The order parameter m is the root of the spins' share in their strongest wavevector, and the other columns are the largest cell's. χ is from the net moment's mean square with nothing subtracted, so in a cell with a net moment it grows with the cell
T (K)   m, 432 spins  m, 1280 spins  m, 4032 spins  C (k_B a spin)  χ (μB/T a spin)  net moment / saturation  wavevector
0.0736  0.818         0.837          0.801          1.00            0.281            0.002                    0 0 0
0.0977  0.766         0.652          0.744          1.01            0.235            0.002                    0 0 0
0.13    0.671         0.689          0.600          1.21            0.209            0.002                    0 0 0
0.172   0.503         0.459          0.560          1.29            0.199            0.002                    0 0 0
0.228   0.359         0.251          0.181          1.08            0.169            0.002                    0 0 0.167
0.303   0.280         0.169          0.111          0.86            0.17             0.002                    0 0 0.417
0.402   0.210         0.138          0.087          0.69            0.168            0.003                    0 0.083 0.833

Peaks in that Monte Carlo, polymorph S48
spins  peak of m's variance (K)  maximum of smoothed C (K)  its height (k_B a spin)
432    0.15                      0.198                      1.24
1280   0.17                      0.172                      1.25
4032   0.19                      0.198                      1.30
peak of m's variance for 8 sets of couplings drawn from the fit's errors, each cooled through half as many temperatures, 432 spins (K): 0.19, 0.31, 0.28, 0.26, 0.3, 0.42, 0.24, 0.18
their standard deviation (K): 0.08
m at the lowest temperature (0.0736 K), from the smallest cell to the largest: 0.818, 0.837, 0.801
the largest cell's strongest wavevector at the 14 temperatures below the peak: 0 0 0 at 14
its highest m there: 0.826

The lowest order after its own relaxation in r²SCAN+U+D4, polymorph S48
state         atoms  volume (Å³ an atom)  space group  E (eV)        gap (eV)  moments (μB)
lowest order  30     24.544               P1           -69038.29729  3.073     Co +0.03,+2.77,-2.76



Our DFT code, the lowest of the runs with spin–orbit coupling, polymorph S48. Fully relativistic potentials give this energy a zero of its own.
r²SCAN+U gives a shell that isn't half full too little orbital moment, in an f shell by several times, so its orbital and total moments here are unreliable
Magnetization: |M| = 3.9972 μB,  M = (+0.0075, +0.0070, +3.9971) μB
E sigma→0 (E₀):  -69001.497155 eV
--- Hubbard shell moments (per corrected site; Tr N in electrons; μ in μ_B) ---
  shell 0 (Co): Tr N=8.1592  μ_S=(-0.0000, -0.0000, +0.6168)  μ_L=(-0.0002, +0.0014, +0.0318)  μ=(-0.0002, +0.0013, +0.6486)
  shell 1 (Co): Tr N=7.2488  μ_S=(+0.0061, +0.0055, +0.9460)  μ_L=(+0.0094, +0.0125, +0.0091)  μ=(+0.0155, +0.0180, +0.9551)
  shell 2 (Co): Tr N=7.1805  μ_S=(+0.0000, -0.0000, +2.7990)  μ_L=(-0.0004, +0.0001, +0.0979)  μ=(-0.0004, +0.0001, +2.8969)

Our DFT code, high-frequency dielectric tensor by linear response in HSE06, polymorph S48, and the hybrid's share of exact exchange
  3.693   -0.056    0.022
 -0.057    3.699   -0.050
  0.022   -0.050    3.954
3 / trace = 3 / 11.346 = 0.264
Our DFT code warned that the k-mesh looks too coarse for this response.

On the structure relaxed in r2SCAN+EpsX+D4, polymorph S48 (30 atoms, P1, 24.136 Å³ an atom). The gaps are between the points of a coarse k-mesh, and so are upper limits
method and order                E (eV)        gap (eV)  net moment (μB)  moments (μB)
r2SCAN+EpsX+D4, lowest order    -69024.6424   4.726     0.0              Co -0.01,+2.73,-2.73
r2SCAN+EpsX+D4, parallel spins  -69024.63894  4.726     6.0              Co +0.00,+2.73,+2.73
HSE06+D4, lowest order          -68902.21018  3.279     0.0              Co -0.01,+2.68,-2.68

The lowest order's own cell after that relaxation, and its moments over 0.3 μB, polymorph S48
a =   9.1288   0.0171   0.0129  (Å; length 9.129)
b =   3.9552   8.5768  -0.0169  (Å; length 9.445)
c =   3.1287  -1.3246   9.2638  (Å; length 9.867)
element  fractional position   moment (μB)
Co       0.1973 0.7046 0.5638  +2.73
Co       0.4145 0.2727 0.2485  -2.73

### Limits

An order is the lowest only among the collinear ones that were tried, and on the one state of the open shells that they started from. Any temperature is for classical spins with fitted couplings. For an open f shell that isn't half filled, those leave out the shell's large anisotropy, and the temperature is no prediction.

## The Hubbard U of Ga3CoCl6, polymorph S48

Semilocal functionals spread the electrons of a partly filled d or f shell too far, because each electron partly repels itself. DFT+U adds a penalty on fractional occupations of that shell, and its strength U has to come from somewhere. Here it is calculated in two ways, in VASP 6.6.1 with r²SCAN.

The structure is polymorph S48. These are its lattice vectors in Å, and its atoms with their fractional coordinates:

```
   9.1201    0.0009    0.0296
   3.9363    8.5600   -0.0118
   3.1450   -1.3310    9.2800
1 Cl 0.5990 0.0365 0.3352
2 Cl 0.1839 0.1939 0.3362
3 Cl 0.4177 0.5941 0.6939
4 Cl 0.5438 0.8818 0.7256
5 Cl 0.4756 0.0975 0.0282
6 Cl 0.8006 0.2048 0.4526
7 Cl 0.3052 0.4276 0.4855
8 Cl 0.2689 0.4902 0.1388
9 Cl 0.8492 0.6530 0.1290
10 Cl 0.8790 0.4833 0.5895
11 Cl 0.6000 0.6107 0.9602
12 Cl 0.0571 0.3193 0.8563
13 Cl 0.1733 0.9686 0.6292
14 Cl 0.7692 0.2053 0.8186
15 Cl 0.6645 0.3217 0.1725
16 Cl 0.9808 0.7807 0.4468
17 Cl 0.3774 0.7294 0.3268
18 Cl 0.9748 0.7234 0.7860
19 Co 0.1088 0.9278 0.0555
20 Co 0.1983 0.7038 0.5633
21 Co 0.4135 0.2722 0.2500
22 Ga 0.6569 0.7138 0.4588
23 Ga 0.8187 0.4175 0.7994
24 Ga 0.5048 0.2190 0.6210
25 Ga 0.0469 0.0584 0.8741
26 Ga 0.2340 0.0583 0.1270
27 Ga 0.3646 0.7874 0.8728
28 Ga 0.1765 0.7573 0.2171
29 Ga 0.9918 0.7777 0.0073
30 Ga 0.8497 0.0923 0.2292
```

### The U that matches a hybrid functional

A hybrid functional removes part of the same self-interaction error as a U does, with no parameter for each element. So one way to fix U is to ask at which value r²SCAN+U leaves the same moment on the open shell as HSE06 does. That moment measures how far the shell's electrons are shared with its neighbours. All these runs have the cell of 30 atoms, a 3×2×2 k-mesh and a cutoff of 500 eV, so that they can be compared directly. The U has Dudarev's form, in which it stands for U − J. Every run starts from the orbitals at U = 4 eV, directly or through its neighbours in U, and is restarted if it doesn't settle, sometimes from free atoms. The inputs shown are excerpts, and the cycles shown are the last start's last. HSE06 has PRECFOCK = Fast. In the tables of moments, ion 19 is Co, ion 20 is Co, ion 21 is Co.

#### r²SCAN+U at U = 0 eV

```
DAV:  15    -0.285039068273E+03   -0.18846E-03   -0.35443E-04  5784   0.202E-01    0.228E-02
DAV:  16    -0.285039094967E+03   -0.26694E-04   -0.69523E-05  4600   0.207E-01
   1 F= -.28503909E+03 E0= -.28503909E+03  d E =-.455655E-73  mag=     6.0000

 magnetization (x)
# of ion       s       p       d       f       tot
   19        0.000   0.001   0.008   0.000   0.009
   20        0.009   0.008   2.574   0.000   2.591
   21        0.009   0.007   2.567   0.000   2.583
```

| Spin | Highest filled level (eV) | Lowest empty level (eV) |
| --- | --- | --- |
| 1 | 1.8108 | 4.7519 |
| 2 | 1.9196 | 3.4400 |

The gap is 3.4400 − (1.9196) = 1.5204 eV.

#### r²SCAN+U at U = 2 eV

```
DAV:  11    -0.281523059860E+03   -0.52901E-04   -0.82218E-05  5168   0.179E-01    0.326E-02
DAV:  12    -0.281523082848E+03   -0.22988E-04   -0.11761E-04  5032   0.768E-02
   1 F= -.28152308E+03 E0= -.28152308E+03  d E =-.508451E-13  mag=     6.0000

 magnetization (x)
# of ion       s       p       d       f       tot
   19        0.000   0.000   0.006   0.000   0.007
   20        0.010   0.009   2.644   0.000   2.663
   21        0.010   0.009   2.636   0.000   2.655
```

| Spin | Highest filled level (eV) | Lowest empty level (eV) |
| --- | --- | --- |
| 1 | 1.7908 | 4.7910 |
| 2 | 1.7735 | 4.1845 |

The gap is 4.1845 − (1.7908) = 2.3937 eV.

#### r²SCAN+U at U = 4 eV

```
ENCUT = 500
LASPH = True
LMAXMIX = 6
EDIFF = 2.9999999999999997e-05
ISMEAR = 0
SIGMA = 0.03
ISPIN = 2
LDAU = True
LDAUTYPE = 2
LDAUL = -1 2 -1
LDAUU = 0 4 0
LDAUJ = 0 0 0
METAGGA = R2SCAN
ISTART = 1
ICHARG = 0
```

```
DAV:   7    -0.278206978245E+03    0.35671E-04   -0.75566E-05  4920   0.903E-02    0.137E-01
DAV:   8    -0.278206966075E+03    0.12170E-04   -0.33624E-05  4688   0.711E-02
   1 F= -.27820697E+03 E0= -.27820697E+03  d E =-.299989E-23  mag=     6.0000

 magnetization (x)
# of ion       s       p       d       f       tot
   19        0.000   0.000   0.006   0.000   0.006
   20        0.011   0.010   2.698   0.000   2.718
   21        0.011   0.010   2.690   0.000   2.710
```

| Spin | Highest filled level (eV) | Lowest empty level (eV) |
| --- | --- | --- |
| 1 | 1.7897 | 4.8430 |
| 2 | 1.7621 | 4.7744 |

The gap is 4.7744 − (1.7897) = 2.9847 eV.

#### r²SCAN+U at U = 6 eV

```
DAV:  11    -0.275069042489E+03   -0.30106E-04   -0.20585E-04  5488   0.946E-02    0.265E-02
DAV:  12    -0.275069043390E+03   -0.90124E-06   -0.17242E-05  4296   0.827E-02
   1 F= -.27506904E+03 E0= -.27506904E+03  d E =-.375145E-13  mag=     6.0000

 magnetization (x)
# of ion       s       p       d       f       tot
   19        0.000   0.000   0.009   0.000   0.009
   20        0.011   0.010   2.738   0.000   2.760
   21        0.011   0.010   2.731   0.000   2.753
```

| Spin | Highest filled level (eV) | Lowest empty level (eV) |
| --- | --- | --- |
| 1 | 1.7937 | 4.9077 |
| 2 | 1.7694 | 4.8932 |

The gap is 4.8932 − (1.7937) = 3.0995 eV.

#### r²SCAN+U at U = 8 eV

```
DAV:  24    -0.272100464554E+03   -0.64548E-04   -0.48814E-04  6600   0.175E-01    0.616E-02
DAV:  25    -0.272100493519E+03   -0.28965E-04   -0.15293E-04  5168   0.872E-02
   1 F= -.27210049E+03 E0= -.27210049E+03  d E =-.133130E-26  mag=     6.0000

 magnetization (x)
# of ion       s       p       d       f       tot
   19       -0.000  -0.000  -0.002   0.000  -0.002
   20        0.012   0.011   2.768   0.000   2.791
   21        0.012   0.011   2.763   0.000   2.785
```

| Spin | Highest filled level (eV) | Lowest empty level (eV) |
| --- | --- | --- |
| 1 | 1.8039 | 4.9852 |
| 2 | 1.7834 | 4.9754 |

The gap is 4.9754 − (1.8039) = 3.1715 eV.

#### r²SCAN+U at U = 10 eV

```
DAV:  23    -0.269303690374E+03   -0.72078E-04   -0.31485E-04  5200   0.278E-01    0.159E-02
DAV:  24    -0.269303686040E+03    0.43340E-05   -0.30114E-05  3840   0.101E-01
   1 F= -.26930369E+03 E0= -.26930369E+03  d E =-.364466E-26  mag=     6.0000

 magnetization (x)
# of ion       s       p       d       f       tot
   19       -0.000   0.000   0.000   0.000   0.000
   20        0.012   0.011   2.791   0.000   2.815
   21        0.012   0.011   2.787   0.000   2.810
```

| Spin | Highest filled level (eV) | Lowest empty level (eV) |
| --- | --- | --- |
| 1 | 1.8344 | 5.0440 |
| 2 | 1.8111 | 5.0264 |

The gap is 5.0264 − (1.8344) = 3.1920 eV.

#### HSE06

```
ENCUT = 500
LASPH = True
LMAXMIX = 6
EDIFF = 0.00011999999999999999
ISMEAR = 0
SIGMA = 0.03
ISPIN = 2
GGA = PE
LHFCALC = True
HFSCREEN = 0.20787
PRECFOCK = Fast
ISTART = 1
ICHARG = 0
```

```
DAV:  16    -0.134136217948E+03   -0.12511E-03   -0.44934E-04  4184   0.204E-01    0.324E-01
DAV:  17    -0.134136311550E+03   -0.93601E-04   -0.17460E-04  3880   0.210E-01
   1 F= -.13413631E+03 E0= -.13413631E+03  d E =-.789907E-16  mag=     6.0000

 magnetization (x)
# of ion       s       p       d       f       tot
   19        0.000   0.000   0.005   0.000   0.006
   20        0.008   0.008   2.655   0.000   2.670
   21        0.008   0.007   2.647   0.000   2.662
```

| Spin | Highest filled level (eV) | Lowest empty level (eV) |
| --- | --- | --- |
| 1 | 1.4880 | 5.1441 |
| 2 | 1.4584 | 4.7400 |

The gap is 4.7400 − (1.4880) = 3.2520 eV.

#### Matching

HSE06's gap is 3.2520 eV, and the scan's gaps run from 1.5204 to 3.1920 eV. No two neighbouring runs with a gap and HSE06's spin state lie on either side of it, so the gap fixes no U.

The gap reaches half of HSE06's at U = 0 + 2 × (1.6260 − 1.5204) / (2.3937 − 1.5204) = 0.24 eV.

Co's mean moment is 1.7690 μB in HSE06, and 1.7620 and 1.7980 at U = 2 and 4 eV. So U = 2 + 2 × (1.7690 − 1.7620) / (1.7980 − 1.7620) = 2.39 eV. Atom by atom the same working gives 7.14, 2.41, 2.41, and those that match and have at least 0.1 μB in HSE06 have a standard deviation of 0.00 eV. The moment changes by 0.0180 μB per eV there, so its last printed digit is worth 0.06 eV. In quadrature these give ± 0.06 eV (2.5%), which is numerical only.

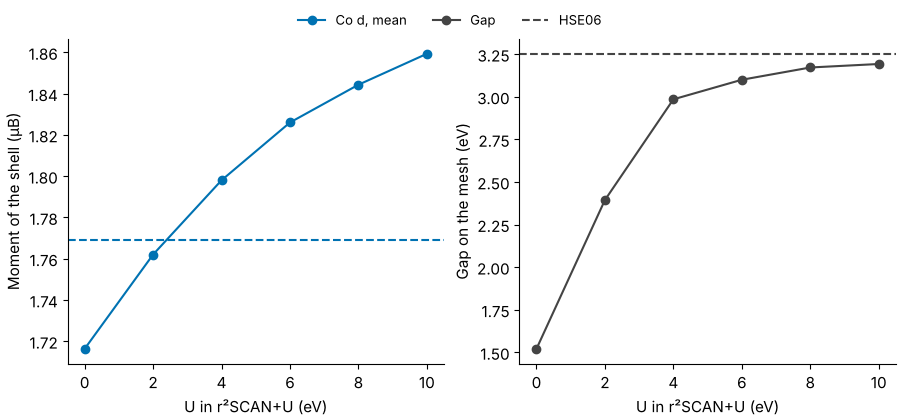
The open shell's moment (left) and the gap (right) in r²SCAN+U against U. The dashed lines are HSE06's values on the same cell and k-mesh.

### Linear response

The exact energy is straight between whole numbers of electrons, and a semilocal functional's is curved. DFT+U assumes that the same should hold for one shell. Linear response measures that curvature. The levels of one atom's shell are lowered by a small amount α, and the shell's electrons N are counted. With the density held the answer is χ₀ = dN/dα, which comes from the orbitals mixing anew, and in a metal also from their refilling. Once the density is self-consistent it is χ, which the electrons' repulsion has made smaller. Then U = 1/χ − 1/χ₀. In VASP the shift is LDAUTYPE = 3, whose LDAUU and LDAUJ lower the two spins' levels. It can't be joined with a U, so the state that answers is plain r²SCAN's. A meta-GGA's potential depends on the kinetic-energy density too, so that is held along with the density. The occupation matrices are held with them, which is why the bare count is read from the table of charges. Only the shifted atom's own answer is inverted, and not the matrix over all sites.

#### Co (atom 20), in a cell of 30 atoms

The cell is the primitive one, which puts the shifted atom's nearest image 9.12 Å away, and the k-mesh is 2×2×2. The shifted atom is made a species of its own, so these outputs number the ions anew, with it as ion 1. Of the other Co, ion 29 lies 5 Å from it, ion 30 lies 4.43 Å from it. So that the ground state keeps the relaxed structure's spin state, its net moment was held at 6 μB for a first run, and then let go.

The main lines of the ground state's input and its cycles, both from its last start if it needed several, the shell's occupation matrix for each spin, and the charges and moments:

```
ENCUT = 500
LASPH = True
LMAXMIX = 6
EDIFF = 6e-07
ISMEAR = 0
SIGMA = 0.03
ISPIN = 2
METAGGA = R2SCAN
LDAU = True
LDAUTYPE = 3
LDAUL = 2 -1 -1 2
LDAUU = 0 0 0 0
LDAUJ = 0 0 0 0
ISTART = 1
ICHARG = 1
```

```
       N       E                     dE             d eps       ncg     rms          rms(c)
DAV:   1    -0.285038890429E+03   -0.28504E+03   -0.16374E-04 10896   0.733E-02    0.365E-02
DAV:   2    -0.285038893316E+03   -0.28867E-05   -0.14762E-05  8896   0.339E-02    0.367E-02
DAV:   3    -0.285038892113E+03    0.12030E-05   -0.34133E-06  6256   0.125E-02    0.384E-02
DAV:   4    -0.285038889155E+03    0.29581E-05   -0.70499E-07  4568   0.251E-02    0.375E-02
DAV:   5    -0.285038891860E+03   -0.27050E-05   -0.31913E-06  5648   0.389E-02    0.472E-02
DAV:   6    -0.285038898291E+03   -0.64315E-05   -0.16359E-06  4952   0.208E-02    0.563E-02
DAV:   7    -0.285038882673E+03    0.15618E-04   -0.69062E-07  4552   0.170E-02    0.410E-02
DAV:   8    -0.285038826789E+03    0.55884E-04   -0.63508E-06  6760   0.591E-02    0.406E-02
DAV:   9    -0.285038848406E+03   -0.21617E-04   -0.17961E-06  4984   0.181E-02    0.215E-02
DAV:  10    -0.285038825230E+03    0.23176E-04   -0.95311E-06  6552   0.678E-02    0.447E-02
DAV:  11    -0.285038832718E+03   -0.74880E-05   -0.27887E-06  5552   0.262E-02    0.380E-02
DAV:  12    -0.285038843928E+03   -0.11210E-04   -0.12130E-06  5016   0.275E-02    0.276E-02
DAV:  13    -0.285038830340E+03    0.13588E-04   -0.69247E-05  8384   0.173E-01    0.293E-02
DAV:  14    -0.285038818553E+03    0.11788E-04   -0.69765E-05  8664   0.172E-01    0.406E-02
DAV:  15    -0.285038874136E+03   -0.55583E-04   -0.18919E-05  7544   0.705E-02    0.220E-02
DAV:  16    -0.285038879966E+03   -0.58295E-05   -0.32709E-05  7608   0.137E-01    0.189E-02
DAV:  17    -0.285038889846E+03   -0.98801E-05   -0.49186E-05  8400   0.141E-01    0.186E-02
DAV:  18    -0.285038850569E+03    0.39277E-04   -0.80097E-05  8448   0.216E-01    0.213E-02
DAV:  19    -0.285038897070E+03   -0.46501E-04   -0.49654E-05  8320   0.116E-01    0.147E-02
DAV:  20    -0.285038942243E+03   -0.45172E-04   -0.11761E-05  7152   0.487E-02    0.396E-03
DAV:  21    -0.285038937538E+03    0.47045E-05   -0.11756E-06  4808   0.247E-02    0.604E-03
DAV:  22    -0.285038936733E+03    0.80548E-06   -0.28919E-06  5232   0.510E-02    0.541E-03
DAV:  23    -0.285038937977E+03   -0.12447E-05   -0.26303E-06  5112   0.486E-02    0.497E-03
DAV:  24    -0.285038941829E+03   -0.38513E-05   -0.39869E-07  4200   0.220E-02    0.247E-03
DAV:  25    -0.285038938808E+03    0.30204E-05   -0.50142E-06  5496   0.548E-02    0.423E-03
DAV:  26    -0.285038939496E+03   -0.68782E-06   -0.24401E-06  5024   0.314E-02    0.327E-03
DAV:  27    -0.285038943261E+03   -0.37645E-05   -0.16709E-06  5080   0.114E-02    0.133E-03
DAV:  28    -0.285038944501E+03   -0.12404E-05   -0.56502E-07  4248   0.201E-02    0.124E-03
DAV:  29    -0.285038944033E+03    0.46798E-06   -0.49780E-07  4184   0.245E-02
   1 F= -.28503894E+03 E0= -.28503894E+03  d E =-.104553E-75  mag=     6.0000
```

```
spin component  1
  0.9302  0.0016 -0.0009 -0.0030 -0.0058
  0.0016  0.9237 -0.0061 -0.0011 -0.0097
 -0.0009 -0.0061  0.9249 -0.0127  0.0056
 -0.0030 -0.0011 -0.0127  0.9311  0.0040
 -0.0058 -0.0097  0.0056  0.0040  0.9247
spin component  2
  0.0894  0.1252  0.0772  0.0242  0.0441
  0.1252  0.4863  0.2432  0.1069  0.2728
  0.0772  0.2432  0.5025  0.2635 -0.1132
  0.0242  0.1069  0.2635  0.3147 -0.2026
  0.0441  0.2728 -0.1132 -0.2026  0.6613
```

```
 total charge
# of ion       s       p       d       f       tot
    1        2.117   6.174   6.663   0.005  14.959
   29        2.204   6.428   6.872   0.003  15.507
   30        2.120   6.183   6.667   0.005  14.975

 magnetization (x)
# of ion       s       p       d       f       tot
    1        0.009   0.008   2.574   0.000   2.591
   29        0.000   0.001   0.008   0.000   0.009
   30        0.009   0.007   2.567   0.000   2.583
```

The two traces add to 4.6346 + 2.0542 = 6.6888 d electrons. The table of charges is a slightly different projection, and has 6.663. A run with the density held has this input, and a self-consistent one ICHARG = 1 in place of 11:

```
ENCUT = 500
LASPH = True
LMAXMIX = 6
EDIFF = 6e-07
ISMEAR = 0
SIGMA = 0.03
ISPIN = 2
METAGGA = R2SCAN
LDAU = True
LDAUTYPE = 3
LDAUL = 2 -1 -1 2
LDAUU = 0.4 0.0 0.0 0.0
LDAUJ = 0.4 0.0 0.0 0.0
ISTART = 1
ICHARG = 11
```

With the density held, and LDAUU = 0 and LDAUJ = 0, which should give back the ground state:

```
DAV:   5    -0.285038943650E+03   -0.11125E-07   -0.11294E-07  3664   0.442E-03
DAV:   6    -0.285038943660E+03   -0.94224E-08   -0.93168E-08  3640   0.471E-03
   1 F= -.28503894E+03 E0= -.28503894E+03  d E =-.920370E-75  mag=     6.0000

 total charge
# of ion       s       p       d       f       tot
    1        2.117   6.174   6.663   0.005  14.959
   29        2.204   6.428   6.872   0.003  15.507
   30        2.120   6.183   6.667   0.005  14.975

 magnetization (x)
# of ion       s       p       d       f       tot
    1        0.009   0.008   2.574   0.000   2.591
   29        0.000   0.001   0.008   0.000   0.009
   30        0.009   0.007   2.567   0.000   2.583
```

With the density held, and LDAUU = 0.4 and LDAUJ = 0.4:

```
DAV:   5    -0.287726413555E+03   -0.44805E-06   -0.44811E-06  4080   0.185E-02
DAV:   6    -0.287726413670E+03   -0.11478E-06   -0.11463E-06  3712   0.136E-02
   1 F= -.28772641E+03 E0= -.28772641E+03  d E =-.117966E-79  mag=     6.0000

 total charge
# of ion       s       p       d       f       tot
    1        2.117   6.174   6.724   0.005  15.020
   29        2.204   6.428   6.871   0.003  15.506
   30        2.120   6.183   6.665   0.005  14.973

 magnetization (x)
# of ion       s       p       d       f       tot
    1        0.009   0.008   2.537   0.000   2.554
   29        0.000   0.001   0.008   0.000   0.009
   30        0.009   0.007   2.569   0.000   2.586
```

With the density held, and LDAUU = -0.4 and LDAUJ = -0.4:

```
DAV:   5    -0.282374676732E+03   -0.52760E-06   -0.52757E-06  4088   0.192E-02
DAV:   6    -0.282374676859E+03   -0.12694E-06   -0.12707E-06  3712   0.142E-02
   1 F= -.28237468E+03 E0= -.28237468E+03  d E =-.266646E-49  mag=     6.0000

 total charge
# of ion       s       p       d       f       tot
    1        2.117   6.174   6.608   0.005  14.904
   29        2.204   6.428   6.873   0.003  15.508
   30        2.120   6.183   6.669   0.005  14.977

 magnetization (x)
# of ion       s       p       d       f       tot
    1        0.009   0.008   2.604   0.000   2.621
   29        0.000   0.001   0.007   0.000   0.008
   30        0.009   0.007   2.565   0.000   2.582
```

Self-consistent, with LDAUU = 0.4 and LDAUJ = 0.4:

```
DAV:  10    -0.287719077581E+03   -0.11094E-05   -0.82285E-07  4256   0.119E-02    0.177E-03
DAV:  11    -0.287719077360E+03    0.22093E-06   -0.64919E-07  3920   0.115E-02
   1 F= -.28771908E+03 E0= -.28771908E+03  d E =-.181284E-85  mag=     6.0000

spin component  1
  0.9307  0.0016 -0.0009 -0.0030 -0.0058
  0.0016  0.9244 -0.0059 -0.0011 -0.0095
 -0.0009 -0.0059  0.9256 -0.0125  0.0054
 -0.0030 -0.0011 -0.0125  0.9316  0.0038
 -0.0058 -0.0095  0.0054  0.0038  0.9255
spin component  2
  0.0936  0.1259  0.0773  0.0241  0.0435
  0.1259  0.4898  0.2405  0.1068  0.2719
  0.0773  0.2405  0.5073  0.2625 -0.1125
  0.0241  0.1068  0.2625  0.3197 -0.2012
  0.0435  0.2719 -0.1125 -0.2012  0.6638
```

The traces are 4.6378 + 2.0742 = 6.7120.

Self-consistent, with LDAUU = -0.4 and LDAUJ = -0.4:

```
DAV:  10    -0.282368022415E+03    0.14173E-05   -0.80164E-07  4192   0.187E-02    0.175E-03
DAV:  11    -0.282368022531E+03   -0.11618E-06   -0.33082E-07  3736   0.124E-02
   1 F= -.28236802E+03 E0= -.28236802E+03  d E =-.261182E-61  mag=     6.0000

spin component  1
  0.9295  0.0016 -0.0009 -0.0031 -0.0060
  0.0016  0.9229 -0.0062 -0.0011 -0.0098
 -0.0009 -0.0062  0.9241 -0.0130  0.0057
 -0.0031 -0.0011 -0.0130  0.9304  0.0041
 -0.0060 -0.0098  0.0057  0.0041  0.9239
spin component  2
  0.0854  0.1244  0.0771  0.0243  0.0446
  0.1244  0.4827  0.2457  0.1070  0.2736
  0.0771  0.2457  0.4980  0.2645 -0.1138
  0.0243  0.1070  0.2645  0.3100 -0.2038
  0.0446  0.2736 -0.1138 -0.2038  0.6589
```

The traces are 4.6308 + 2.0350 = 6.6658.

With the density held, and LDAUU = 0.2 and LDAUJ = 0.2:

```
DAV:   5    -0.286379631295E+03   -0.13126E-06   -0.13107E-06  3688   0.150E-02
DAV:   6    -0.286379631369E+03   -0.74207E-07   -0.74369E-07  3640   0.110E-02
   1 F= -.28637963E+03 E0= -.28637963E+03  d E =-.606878E-78  mag=     6.0000

 total charge
# of ion       s       p       d       f       tot
    1        2.117   6.174   6.693   0.005  14.988
   29        2.204   6.428   6.872   0.003  15.507
   30        2.120   6.183   6.666   0.005  14.974

 magnetization (x)
# of ion       s       p       d       f       tot
    1        0.009   0.008   2.557   0.000   2.574
   29        0.000   0.001   0.008   0.000   0.009
   30        0.009   0.007   2.568   0.000   2.585
```

With the density held, and LDAUU = -0.2 and LDAUJ = -0.2:

```
DAV:   5    -0.283704039891E+03   -0.14662E-06   -0.14675E-06  3688   0.150E-02
DAV:   6    -0.283704039972E+03   -0.80290E-07   -0.80327E-07  3616   0.116E-02
   1 F= -.28370404E+03 E0= -.28370404E+03  d E =-.386997E-67  mag=     6.0000

 total charge
# of ion       s       p       d       f       tot
    1        2.117   6.174   6.635   0.005  14.931
   29        2.204   6.428   6.873   0.003  15.508
   30        2.120   6.183   6.668   0.005  14.976

 magnetization (x)
# of ion       s       p       d       f       tot
    1        0.009   0.008   2.590   0.000   2.607
   29        0.000   0.001   0.007   0.000   0.008
   30        0.009   0.007   2.566   0.000   2.582
```

Self-consistent, with LDAUU = 0.2 and LDAUJ = 0.2:

```
DAV:  10    -0.286377845103E+03   -0.75527E-06   -0.20125E-07  3712   0.900E-03    0.106E-03
DAV:  11    -0.286377845151E+03   -0.48356E-07   -0.17725E-07  3712   0.861E-03
   1 F= -.28637785E+03 E0= -.28637785E+03  d E =-.454196E-80  mag=     6.0000

spin component  1
  0.9305  0.0016 -0.0009 -0.0030 -0.0058
  0.0016  0.9240 -0.0060 -0.0011 -0.0096
 -0.0009 -0.0060  0.9253 -0.0126  0.0055
 -0.0030 -0.0011 -0.0126  0.9313  0.0039
 -0.0058 -0.0096  0.0055  0.0039  0.9251
spin component  2
  0.0914  0.1256  0.0772  0.0241  0.0438
  0.1256  0.4880  0.2419  0.1069  0.2724
  0.0772  0.2419  0.5049  0.2630 -0.1129
  0.0241  0.1069  0.2630  0.3172 -0.2019
  0.0438  0.2724 -0.1129 -0.2019  0.6626
```

The traces are 4.6362 + 2.0641 = 6.7003.

Self-consistent, with LDAUU = -0.2 and LDAUJ = -0.2:

```
DAV:  10    -0.283702342671E+03    0.67941E-06   -0.30878E-07  3800   0.999E-03    0.791E-04
DAV:  11    -0.283702342675E+03   -0.46275E-08   -0.21816E-07  3728   0.802E-03
   1 F= -.28370234E+03 E0= -.28370234E+03  d E =-.634993E-68  mag=     6.0000

spin component  1
  0.9298  0.0016 -0.0009 -0.0031 -0.0059
  0.0016  0.9233 -0.0062 -0.0011 -0.0097
 -0.0009 -0.0062  0.9245 -0.0129  0.0056
 -0.0031 -0.0011 -0.0129  0.9307  0.0040
 -0.0059 -0.0097  0.0056  0.0040  0.9243
spin component  2
  0.0874  0.1248  0.0772  0.0243  0.0444
  0.1248  0.4845  0.2445  0.1069  0.2732
  0.0772  0.2445  0.5003  0.2640 -0.1135
  0.0243  0.1069  0.2640  0.3123 -0.2032
  0.0444  0.2732 -0.1135 -0.2032  0.6601
```

The traces are 4.6326 + 2.0446 = 6.6772.

With the density held, and LDAUU = 0.4 and LDAUJ = -0.4:

```
DAV:   5    -0.286082137597E+03   -0.40776E-06   -0.40780E-06  4032   0.178E-02
DAV:   6    -0.286082137708E+03   -0.11035E-06   -0.11035E-06  3704   0.136E-02
   1 F= -.28608214E+03 E0= -.28608214E+03  d E =-.266845E-49  mag=     6.0000

 total charge
# of ion       s       p       d       f       tot
    1        2.117   6.174   6.633   0.005  14.928
   29        2.204   6.428   6.873   0.003  15.508
   30        2.120   6.183   6.669   0.005  14.977

 magnetization (x)
# of ion       s       p       d       f       tot
    1        0.009   0.008   2.629   0.000   2.646
   29        0.000   0.001   0.007   0.000   0.008
   30        0.009   0.007   2.565   0.000   2.582
```

With the density held, and LDAUU = -0.4 and LDAUJ = 0.4:

```
DAV:   5    -0.284018952690E+03   -0.56788E-06   -0.56789E-06  4136   0.199E-02
DAV:   6    -0.284018952822E+03   -0.13137E-06   -0.13134E-06  3720   0.143E-02
   1 F= -.28401895E+03 E0= -.28401895E+03  d E =-.117853E-79  mag=     6.0000

 total charge
# of ion       s       p       d       f       tot
    1        2.117   6.174   6.700   0.005  14.995
   29        2.204   6.428   6.872   0.003  15.507
   30        2.120   6.183   6.665   0.005  14.973

 magnetization (x)
# of ion       s       p       d       f       tot
    1        0.009   0.008   2.513   0.000   2.530
   29        0.000   0.001   0.009   0.000   0.010
   30        0.009   0.007   2.569   0.000   2.586
```

Self-consistent, with LDAUU = 0.4 and LDAUJ = -0.4:

```
DAV:  10    -0.286081267898E+03    0.11272E-05   -0.19507E-06  4680   0.157E-02    0.272E-03
DAV:  11    -0.286081268424E+03   -0.52559E-06   -0.48581E-07  3792   0.129E-02
   1 F= -.28608127E+03 E0= -.28608127E+03  d E =-.123029E-55  mag=     6.0000

spin component  1
  0.9333  0.0016 -0.0008 -0.0029 -0.0056
  0.0016  0.9273 -0.0057 -0.0010 -0.0090
 -0.0008 -0.0057  0.9287 -0.0119  0.0052
 -0.0029 -0.0010 -0.0119  0.9345  0.0036
 -0.0056 -0.0090  0.0052  0.0036  0.9285
spin component  2
  0.0829  0.1237  0.0771  0.0245  0.0449
  0.1237  0.4800  0.2469  0.1069  0.2737
  0.0771  0.2469  0.4946  0.2647 -0.1140
  0.0245  0.1069  0.2647  0.3066 -0.2041
  0.0449  0.2737 -0.1140 -0.2041  0.6565
```

The traces are 4.6523 + 2.0206 = 6.6729.

Self-consistent, with LDAUU = -0.4 and LDAUJ = 0.4:

```
DAV:  11    -0.284018299918E+03    0.72227E-06   -0.15358E-06  4344   0.140E-02    0.264E-03
DAV:  12    -0.284018299486E+03    0.43252E-06   -0.68569E-07  3968   0.122E-02
   1 F= -.28401830E+03 E0= -.28401830E+03  d E =-.503516E-86  mag=     6.0000

spin component  1
  0.9266  0.0016 -0.0010 -0.0032 -0.0062
  0.0016  0.9195 -0.0065 -0.0013 -0.0105
 -0.0010 -0.0065  0.9206 -0.0138  0.0060
 -0.0032 -0.0013 -0.0138  0.9272  0.0045
 -0.0062 -0.0105  0.0060  0.0045  0.9204
spin component  2
  0.0969  0.1264  0.0773  0.0240  0.0432
  0.1264  0.4929  0.2385  0.1068  0.2715
  0.0773  0.2385  0.5113  0.2621 -0.1120
  0.0240  0.1068  0.2621  0.3239 -0.2004
  0.0432  0.2715 -0.1120 -0.2004  0.6662
```

The traces are 4.6143 + 2.0912 = 6.7055.

For shifts of ±0.4 eV, χ₀ = (6.724 − 6.608) / 0.8 = 0.14500 and χ = (6.7120 − 6.6658) / 0.8 = 0.05775 electrons per eV. So U = 1/χ − 1/χ₀ = 17.32 − 6.90 = 10.42 eV, which the rounding of the printed numbers leaves uncertain by 0.05.

The energy falls by Nα + χα²/2, so the last cycles' energies give the same quantities by another road: χ₀ = (2 × (-285.0389437) − (-287.7264137) − (-282.3746769)) / 0.4² = 0.14502, and χ = (2 × (-285.0389440) − (-287.7190774) − (-282.3680225)) / 0.4² = 0.05757. From these U = 10.47 eV.

For shifts of ±0.2 eV, χ₀ = (6.693 − 6.635) / 0.4 = 0.14500 and χ = (6.7003 − 6.6772) / 0.4 = 0.05775 electrons per eV. So U = 1/χ − 1/χ₀ = 17.32 − 6.90 = 10.42 eV, which the rounding of the printed numbers leaves uncertain by 0.11.

The energy falls by Nα + χα²/2, so the last cycles' energies give the same quantities by another road: χ₀ = (2 × (-285.0389437) − (-286.3796314) − (-283.7040400)) / 0.2² = 0.14460, and χ = (2 × (-285.0389440) − (-286.3778452) − (-283.7023427)) / 0.2² = 0.05749. From these U = 10.48 eV.

For Hund's J the two spins are counted apart. With the density held they are half the sum and half the difference of the charge and the moment.

| Run | Lowering of ↑ (eV) | Of ↓ (eV) | ↑ electrons | ↓ electrons |
| --- | --- | --- | --- | --- |
| bare | 0.4 | 0.4 | 4.6305 | 2.0935 |
| bare | -0.4 | -0.4 | 4.6060 | 2.0020 |
| bare | 0.4 | -0.4 | 4.6310 | 2.0020 |
| bare | -0.4 | 0.4 | 4.6065 | 2.0935 |
| screened | 0.4 | 0.4 | 4.6378 | 2.0742 |
| screened | -0.4 | -0.4 | 4.6308 | 2.0350 |
| screened | 0.4 | -0.4 | 4.6523 | 2.0206 |
| screened | -0.4 | 0.4 | 4.6143 | 2.0912 |

Half the sum of the two kinds of shift's slopes is the answer to ↑ alone, and half their difference that to ↓ alone. With a row for each spin that answers and a column for each that is shifted, χ₀ = [[0.0306, 0.0000], [0.0000, 0.1144]] and χ = [[0.0281, -0.0194], [-0.0196, 0.0686]]. Then f = χ⁻¹ − χ₀⁻¹ = [[11.63, 12.50], [12.66, 9.40]] eV, and J = (f↑↓ + f↓↑ − f↑↑ − f↓↓) / 4 = 1.03 eV. With no numerical error f↑↓ and f↓↑ would be equal. That formula weighs the two spins equally. Under opposite shifts they really change by a = 0.0475 and b = -0.0883 per eV, and with those weights J = −((f↑↑ − f↓↑)a + (f↑↓ − f↓↓)b) / (2(a − b)) = 1.19 eV. The latter is the one quoted, and moving the printed numbers at random by their rounding moves it by 0.056 eV.

#### Co (atom 19), in a cell of 30 atoms

The cell is the primitive one, which puts the shifted atom's nearest image 9.12 Å away, and the k-mesh is 2×2×2. The shifted atom is made a species of its own, so these outputs number the ions anew, with it as ion 1. Of the other Co, ion 29 lies 5 Å from it, ion 30 lies 5.43 Å from it. So that the ground state keeps the relaxed structure's spin state, its net moment was held at 6 μB for a first run, and then let go.

The main lines of the ground state's input and its cycles, both from its last start if it needed several, the shell's occupation matrix for each spin, and the charges and moments:

```
ENCUT = 500
LASPH = True
LMAXMIX = 6
EDIFF = 6e-07
ISMEAR = 0
SIGMA = 0.03
ISPIN = 2
METAGGA = R2SCAN
LDAU = True
LDAUTYPE = 3
LDAUL = 2 -1 -1 2
LDAUU = 0 0 0 0
LDAUJ = 0 0 0 0
ISTART = 1
ICHARG = 1
```

```
       N       E                     dE             d eps       ncg     rms          rms(c)
DAV:   1    -0.285038918580E+03   -0.28504E+03   -0.32413E-04 11008   0.106E-01    0.654E-02
DAV:   2    -0.285038913312E+03    0.52681E-05   -0.26891E-05  9888   0.401E-02    0.570E-02
DAV:   3    -0.285038872023E+03    0.41289E-04   -0.11020E-05  7144   0.637E-02    0.286E-02
DAV:   4    -0.285038856954E+03    0.15069E-04   -0.64871E-06  6512   0.440E-02    0.199E-02
DAV:   5    -0.285038857321E+03   -0.36626E-06   -0.23829E-06  5568   0.324E-02
   1 F= -.28503886E+03 E0= -.28503886E+03  d E =-.185436E-90  mag=     6.0000
```

```
spin component  1
  0.6731 -0.0250  0.0571 -0.0433 -0.0211
 -0.0250  0.6433  0.0137  0.0653 -0.0396
  0.0571  0.0137  0.7332  0.0344  0.0295
 -0.0433  0.0653  0.0344  0.6839 -0.0031
 -0.0211 -0.0396  0.0295 -0.0031  0.7246
spin component  2
  0.6736 -0.0228  0.0559 -0.0433 -0.0200
 -0.0228  0.6432  0.0119  0.0654 -0.0406
  0.0559  0.0119  0.7325  0.0348  0.0284
 -0.0433  0.0654  0.0348  0.6822 -0.0029
 -0.0200 -0.0406  0.0284 -0.0029  0.7190
```

```
 total charge
# of ion       s       p       d       f       tot
    1        2.204   6.428   6.873   0.003  15.507
   29        2.117   6.174   6.663   0.005  14.959
   30        2.120   6.183   6.667   0.005  14.975

 magnetization (x)
# of ion       s       p       d       f       tot
    1        0.000   0.001   0.008   0.000   0.009
   29        0.009   0.008   2.574   0.000   2.591
   30        0.009   0.007   2.567   0.000   2.583
```

The two traces add to 3.4581 + 3.4505 = 6.9086 d electrons. The table of charges is a slightly different projection, and has 6.873. A run with the density held has this input, and a self-consistent one ICHARG = 1 in place of 11:

```
ENCUT = 500
LASPH = True
LMAXMIX = 6
EDIFF = 6e-07
ISMEAR = 0
SIGMA = 0.03
ISPIN = 2
METAGGA = R2SCAN
LDAU = True
LDAUTYPE = 3
LDAUL = 2 -1 -1 2
LDAUU = 0.4 0.0 0.0 0.0
LDAUJ = 0.4 0.0 0.0 0.0
ISTART = 1
ICHARG = 11
```

With the density held, and LDAUU = 0 and LDAUJ = 0, which should give back the ground state:

```
DAV:   5    -0.285038857261E+03   -0.51841E-07   -0.51976E-07  4000   0.113E-02
DAV:   6    -0.285038857304E+03   -0.42586E-07   -0.42763E-07  3976   0.855E-03
   1 F= -.28503886E+03 E0= -.28503886E+03  d E =-.390215E-86  mag=     6.0000

 total charge
# of ion       s       p       d       f       tot
    1        2.204   6.428   6.872   0.003  15.507
   29        2.117   6.174   6.663   0.005  14.959
   30        2.120   6.183   6.667   0.005  14.975

 magnetization (x)
# of ion       s       p       d       f       tot
    1        0.000   0.001   0.008   0.000   0.009
   29        0.009   0.008   2.574   0.000   2.591
   30        0.009   0.007   2.567   0.000   2.583
```

With the density held, and LDAUU = 0.4 and LDAUJ = 0.4:

```
DAV:   5    -0.287851268330E+03   -0.15527E-05   -0.15526E-05  5072   0.233E-02
DAV:   6    -0.287851268642E+03   -0.31217E-06   -0.31220E-06  4528   0.162E-02
   1 F= -.28785127E+03 E0= -.28785127E+03  d E =-.462185E-86  mag=     6.0000

 total charge
# of ion       s       p       d       f       tot
    1        2.204   6.428   7.113   0.003  15.748
   29        2.117   6.174   6.662   0.005  14.958
   30        2.120   6.183   6.666   0.005  14.974

 magnetization (x)
# of ion       s       p       d       f       tot
    1        0.000   0.001   0.006   0.000   0.007
   29        0.009   0.008   2.575   0.000   2.592
   30        0.009   0.007   2.568   0.000   2.584
```

With the density held, and LDAUU = -0.4 and LDAUJ = -0.4:

```
DAV:   5    -0.282327725053E+03   -0.16968E-05   -0.16967E-05  4992   0.232E-02
DAV:   6    -0.282327725362E+03   -0.30973E-06   -0.30948E-06  4584   0.154E-02
   1 F= -.28232773E+03 E0= -.28232773E+03  d E =-.336684E-64  mag=     6.0000

 total charge
# of ion       s       p       d       f       tot
    1        2.204   6.428   6.607   0.003  15.242
   29        2.117   6.174   6.664   0.005  14.960
   30        2.120   6.183   6.669   0.005  14.977

 magnetization (x)
# of ion       s       p       d       f       tot
    1        0.000   0.001   0.010   0.000   0.011
   29        0.009   0.008   2.574   0.000   2.591
   30        0.009   0.007   2.566   0.000   2.582
```

Self-consistent, with LDAUU = 0.4 and LDAUJ = 0.4:

```
DAV:  16    -0.287809312799E+03   -0.69921E-04   -0.25148E-05  8368   0.729E-02    0.569E-03
DAV:  17    -0.287809312200E+03    0.59859E-06   -0.20537E-06  5160   0.431E-02
   1 F= -.28780931E+03 E0= -.28780931E+03  d E =-.587944E-80  mag=     6.0000

spin component  1
  0.6768 -0.0246  0.0564 -0.0428 -0.0210
 -0.0246  0.6474  0.0135  0.0643 -0.0391
  0.0564  0.0135  0.7361  0.0339  0.0291
 -0.0428  0.0643  0.0339  0.6874 -0.0030
 -0.0210 -0.0391  0.0291 -0.0030  0.7277
spin component  2
  0.6774 -0.0224  0.0551 -0.0428 -0.0200
 -0.0224  0.6473  0.0118  0.0644 -0.0401
  0.0551  0.0118  0.7354  0.0343  0.0280
 -0.0428  0.0644  0.0343  0.6858 -0.0029
 -0.0200 -0.0401  0.0280 -0.0029  0.7223
```

The traces are 3.4754 + 3.4682 = 6.9436.

Self-consistent, with LDAUU = -0.4 and LDAUJ = -0.4:

```
DAV:  25    -0.282282537352E+03   -0.60876E-06   -0.12085E-07  3816   0.120E-02    0.666E-04
DAV:  26    -0.282282536993E+03    0.35980E-06   -0.55118E-07  4240   0.192E-02
   1 F= -.28228254E+03 E0= -.28228254E+03  d E =-.387328E-75  mag=     6.0000

spin component  1
  0.6694 -0.0254  0.0579 -0.0438 -0.0211
 -0.0254  0.6392  0.0139  0.0662 -0.0401
  0.0579  0.0139  0.7305  0.0350  0.0299
 -0.0438  0.0662  0.0350  0.6804 -0.0031
 -0.0211 -0.0401  0.0299 -0.0031  0.7216
spin component  2
  0.6698 -0.0232  0.0566 -0.0437 -0.0200
 -0.0232  0.6389  0.0120  0.0663 -0.0411
  0.0566  0.0120  0.7296  0.0353  0.0287
 -0.0437  0.0663  0.0353  0.6786 -0.0030
 -0.0200 -0.0411  0.0287 -0.0030  0.7157
```

The traces are 3.4411 + 3.4326 = 6.8737.

With the density held, and LDAUU = 0.2 and LDAUJ = 0.2:

```
DAV:   5    -0.286433018743E+03   -0.24102E-06   -0.24078E-06  4392   0.185E-02
DAV:   6    -0.286433018850E+03   -0.10638E-06   -0.10632E-06  4168   0.137E-02
   1 F= -.28643302E+03 E0= -.28643302E+03  d E =-.341171E-86  mag=     6.0000

 total charge
# of ion       s       p       d       f       tot
    1        2.204   6.428   6.996   0.003  15.630
   29        2.117   6.174   6.663   0.005  14.958
   30        2.120   6.183   6.666   0.005  14.975

 magnetization (x)
# of ion       s       p       d       f       tot
    1        0.000   0.001   0.007   0.000   0.008
   29        0.009   0.008   2.575   0.000   2.592
   30        0.009   0.007   2.567   0.000   2.584
```

With the density held, and LDAUU = -0.2 and LDAUJ = -0.2:

```
DAV:   5    -0.283670008540E+03   -0.21412E-06   -0.21431E-06  4448   0.179E-02
DAV:   6    -0.283670008652E+03   -0.11229E-06   -0.11221E-06  4240   0.150E-02
   1 F= -.28367001E+03 E0= -.28367001E+03  d E =-.188135E-85  mag=     6.0000

 total charge
# of ion       s       p       d       f       tot
    1        2.204   6.428   6.743   0.003  15.378
   29        2.117   6.174   6.664   0.005  14.959
   30        2.120   6.183   6.668   0.005  14.976

 magnetization (x)
# of ion       s       p       d       f       tot
    1        0.000   0.001   0.009   0.000   0.010
   29        0.009   0.008   2.574   0.000   2.591
   30        0.009   0.007   2.566   0.000   2.583
```

Self-consistent, with LDAUU = 0.2 and LDAUJ = 0.2:

```
DAV:  20    -0.286422383830E+03    0.19735E-05   -0.25270E-06  5360   0.470E-02    0.303E-03
DAV:  21    -0.286422384271E+03   -0.44080E-06   -0.24035E-06  5080   0.309E-02
   1 F= -.28642238E+03 E0= -.28642238E+03  d E =-.632123E-78  mag=     6.0000

spin component  1
  0.6749 -0.0248  0.0568 -0.0431 -0.0210
 -0.0248  0.6454  0.0136  0.0648 -0.0394
  0.0568  0.0136  0.7347  0.0342  0.0293
 -0.0431  0.0648  0.0342  0.6857 -0.0031
 -0.0210 -0.0394  0.0293 -0.0031  0.7262
spin component  2
  0.6755 -0.0226  0.0555 -0.0430 -0.0200
 -0.0226  0.6452  0.0118  0.0649 -0.0404
  0.0555  0.0118  0.7340  0.0345  0.0282
 -0.0430  0.0649  0.0345  0.6840 -0.0029
 -0.0200 -0.0404  0.0282 -0.0029  0.7207
```

The traces are 3.4669 + 3.4594 = 6.9263.

Self-consistent, with LDAUU = -0.2 and LDAUJ = -0.2:

```
DAV:  18    -0.283658990813E+03   -0.84837E-06   -0.25418E-06  5504   0.453E-02    0.280E-03
DAV:  19    -0.283658991220E+03   -0.40676E-06   -0.40941E-07  4248   0.198E-02
   1 F= -.28365899E+03 E0= -.28365899E+03  d E =-.210359E-78  mag=     6.0000

spin component  1
  0.6712 -0.0252  0.0575 -0.0436 -0.0211
 -0.0252  0.6413  0.0138  0.0657 -0.0398
  0.0575  0.0138  0.7319  0.0347  0.0297
 -0.0436  0.0657  0.0347  0.6822 -0.0031
 -0.0211 -0.0398  0.0297 -0.0031  0.7231
spin component  2
  0.6717 -0.0230  0.0563 -0.0435 -0.0200
 -0.0230  0.6410  0.0120  0.0659 -0.0409
  0.0563  0.0120  0.7311  0.0351  0.0285
 -0.0435  0.0659  0.0351  0.6804 -0.0029
 -0.0200 -0.0409  0.0285 -0.0029  0.7173
```

The traces are 3.4497 + 3.4415 = 6.8912.

With the density held, and LDAUU = 0.4 and LDAUJ = -0.4:

```
DAV:   5    -0.285092599640E+03   -0.18305E-05   -0.18304E-05  5120   0.233E-02
DAV:   6    -0.285092599923E+03   -0.28335E-06   -0.28340E-06  4600   0.155E-02
   1 F= -.28509260E+03 E0= -.28509260E+03  d E =-.336684E-64  mag=     6.0000

 total charge
# of ion       s       p       d       f       tot
    1        2.204   6.428   6.858   0.003  15.493
   29        2.117   6.174   6.664   0.005  14.959
   30        2.120   6.183   6.668   0.005  14.977

 magnetization (x)
# of ion       s       p       d       f       tot
    1        0.000   0.001   0.261   0.000   0.262
   29        0.009   0.008   2.573   0.000   2.590
   30        0.009   0.007   2.565   0.000   2.582
```

With the density held, and LDAUU = -0.4 and LDAUJ = 0.4:

```
DAV:   5    -0.285086393743E+03   -0.14190E-05   -0.14189E-05  4944   0.232E-02
DAV:   6    -0.285086394082E+03   -0.33855E-06   -0.33828E-06  4512   0.162E-02
   1 F= -.28508639E+03 E0= -.28508639E+03  d E =-.549510E-72  mag=     6.0000

 total charge
# of ion       s       p       d       f       tot
    1        2.204   6.428   6.862   0.003  15.497
   29        2.117   6.174   6.663   0.005  14.958
   30        2.120   6.183   6.666   0.005  14.975

 magnetization (x)
# of ion       s       p       d       f       tot
    1        0.000   0.001  -0.245   0.000  -0.244
   29        0.009   0.008   2.575   0.000   2.592
   30        0.009   0.007   2.568   0.000   2.585
```

Self-consistent, with LDAUU = 0.4 and LDAUJ = -0.4:

```
DAV:  22    -0.285167708330E+03   -0.59375E-05   -0.21409E-06  5072   0.205E-02    0.278E-03
DAV:  23    -0.285167708508E+03   -0.17799E-06   -0.15298E-06  4976   0.248E-02
   1 F= -.28516771E+03 E0= -.28516771E+03  d E =-.392382E-22  mag=     6.0000

spin component  1
  0.7377 -0.0171  0.0435 -0.0347 -0.0202
 -0.0171  0.7155  0.0108  0.0476 -0.0310
  0.0435  0.0108  0.7814  0.0248  0.0228
 -0.0347  0.0476  0.0248  0.7454 -0.0027
 -0.0202 -0.0310  0.0228 -0.0027  0.7782
spin component  2
  0.6076 -0.0307  0.0680 -0.0497 -0.0171
 -0.0307  0.5706  0.0140  0.0819 -0.0475
  0.0680  0.0140  0.6821  0.0444  0.0340
 -0.0497  0.0819  0.0444  0.6190 -0.0034
 -0.0171 -0.0475  0.0340 -0.0034  0.6594
```

The traces are 3.7582 + 3.1387 = 6.8969.

Self-consistent, with LDAUU = -0.4 and LDAUJ = 0.4:

```
DAV:  23    -0.285161654500E+03   -0.17894E-05   -0.22932E-06  5264   0.386E-02    0.493E-03
DAV:  24    -0.285161654813E+03   -0.31275E-06   -0.31095E-07  4040   0.167E-02
   1 F= -.28516165E+03 E0= -.28516165E+03  d E =-.793880E-22  mag=     6.0000

spin component  1
  0.6063 -0.0334  0.0696 -0.0499 -0.0186
 -0.0334  0.5702  0.0160  0.0821 -0.0465
  0.0696  0.0160  0.6827  0.0442  0.0356
 -0.0499  0.0821  0.0442  0.6206 -0.0033
 -0.0186 -0.0465  0.0356 -0.0033  0.6665
spin component  2
  0.7377 -0.0155  0.0426 -0.0347 -0.0195
 -0.0155  0.7151  0.0095  0.0478 -0.0317
  0.0426  0.0095  0.7807  0.0252  0.0220
 -0.0347  0.0478  0.0252  0.7439 -0.0025
 -0.0195 -0.0317  0.0220 -0.0025  0.7742
```

The traces are 3.1463 + 3.7516 = 6.8979.

For shifts of ±0.4 eV, χ₀ = (7.113 − 6.607) / 0.8 = 0.63250 and χ = (6.9436 − 6.8737) / 0.8 = 0.08737 electrons per eV. So U = 1/χ − 1/χ₀ = 11.44 − 1.58 = 9.86 eV, which the rounding of the printed numbers leaves uncertain by 0.02.

The energy falls by Nα + χα²/2, so the last cycles' energies give the same quantities by another road: χ₀ = (2 × (-285.0388573) − (-287.8512686) − (-282.3277254)) / 0.4² = 0.63300, and χ = (2 × (-285.0388573) − (-287.8093122) − (-282.2825370)) / 0.4² = 0.08834. From these U = 9.74 eV.

For shifts of ±0.2 eV, χ₀ = (6.996 − 6.743) / 0.4 = 0.63250 and χ = (6.9263 − 6.8912) / 0.4 = 0.08775 electrons per eV. So U = 1/χ − 1/χ₀ = 11.40 − 1.58 = 9.81 eV, which the rounding of the printed numbers leaves uncertain by 0.04.

The energy falls by Nα + χα²/2, so the last cycles' energies give the same quantities by another road: χ₀ = (2 × (-285.0388573) − (-286.4330188) − (-283.6700087)) / 0.2² = 0.63282, and χ = (2 × (-285.0388573) − (-286.4223843) − (-283.6589912)) / 0.2² = 0.09152. From these U = 9.35 eV.

For Hund's J the two spins are counted apart. With the density held they are half the sum and half the difference of the charge and the moment.

| Run | Lowering of ↑ (eV) | Of ↓ (eV) | ↑ electrons | ↓ electrons |
| --- | --- | --- | --- | --- |
| bare | 0.4 | 0.4 | 3.5595 | 3.5535 |
| bare | -0.4 | -0.4 | 3.3085 | 3.2985 |
| bare | 0.4 | -0.4 | 3.5595 | 3.2985 |
| bare | -0.4 | 0.4 | 3.3085 | 3.5535 |
| screened | 0.4 | 0.4 | 3.4754 | 3.4682 |
| screened | -0.4 | -0.4 | 3.4411 | 3.4326 |
| screened | 0.4 | -0.4 | 3.7582 | 3.1387 |
| screened | -0.4 | 0.4 | 3.1463 | 3.7516 |

Half the sum of the two kinds of shift's slopes is the answer to ↑ alone, and half their difference that to ↓ alone. With a row for each spin that answers and a column for each that is shifted, χ₀ = [[0.3138, 0.0000], [0.0000, 0.3188]] and χ = [[0.4039, -0.3610], [-0.3608, 0.4053]]. Then f = χ⁻¹ − χ₀⁻¹ = [[8.93, 10.79], [10.79, 8.94]] eV, and J = (f↑↓ + f↓↑ − f↑↑ − f↓↓) / 4 = 0.93 eV. With no numerical error f↑↓ and f↓↑ would be equal. That formula weighs the two spins equally. Under opposite shifts they really change by a = 0.7649 and b = -0.7661 per eV, and with those weights J = −((f↑↑ − f↓↑)a + (f↑↓ − f↓↓)b) / (2(a − b)) = 0.93 eV. The latter is the one quoted, and moving the printed numbers at random by their rounding moves it by 0.001 eV.

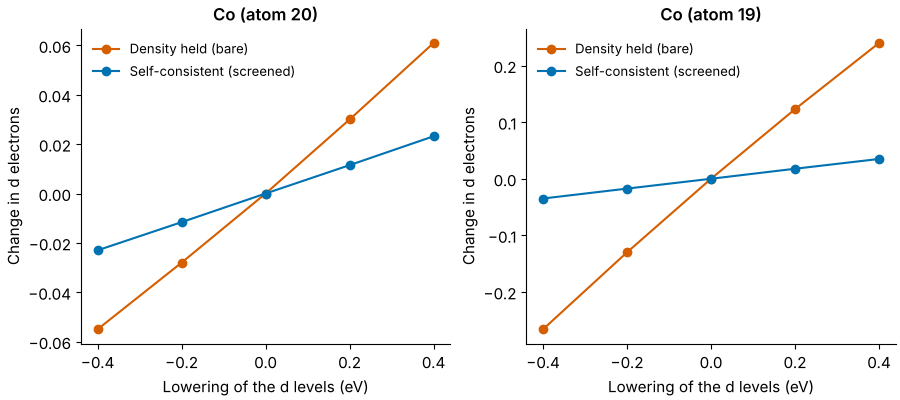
The electrons that one atom's shell gains as its levels are lowered, in the cell of 30 atoms. U is the inverse slope of the screened line less that of the bare one.

#### Results of the linear response

Co (atom 20) has U = 10.42 eV in the cell of 30 atoms, from the counts. Its errors are 0.05 eV from the printed digits, 0.05 eV from the difference between counts and energies, 0.00 eV from halving the shift (by the energies), or 0.08 eV (0.8%) in quadrature. Its J is 1.19 ± 0.16 (13%) eV, with 0.06 from the printed digits, 0.15 from the weighting of the spins.

Co (atom 19) has U = 9.86 eV in the cell of 30 atoms, from the counts. Its errors are 0.02 eV from the printed digits, 0.12 eV from the difference between counts and energies, 0.39 eV from halving the shift (by the energies), or 0.41 eV (4.2%) in quadrature. Its J is 0.93 ± 0.01 (1.1%) eV, with 0.00 from the printed digits, 0.00 from the weighting of the spins.

### The U that is adopted

All of this crystal's polymorphs share one U for each element, so that their results can be compared. It was fixed on polymorph F2, and is rounded to 0.1 eV. Co takes the U that matches HSE06's moment, since a d shell's sharing of electrons with its neighbours sets bond lengths and magnetic couplings.

| Element | U (eV) | Fixed by |
| --- | --- | --- |
| Co | 2.4 | HSE06's moment |

That U was fixed without the runs above, on state F2-1 of polymorph F2, which gave this scan.

| Functional | Co d, mean (μB) | Gap (eV) |
| --- | --- | --- |
| r²SCAN+U, U = 0 eV | 1.284 | 1.395 |
| r²SCAN+U, U = 2 eV | 1.315 | 2.309 |
| r²SCAN+U, U = 4 eV | 1.357 | 2.693 |
| r²SCAN+U, U = 6 eV | 1.365 | 2.790 |
| r²SCAN+U, U = 8 eV | 1.387 | 2.776 |
| HSE06 | 1.323 | 3.097 |

#### Matching, in state F2-1 of polymorph F2

HSE06's gap is 3.0971 eV, and the scan's gaps run from 1.3949 to 2.7896 eV. No two neighbouring runs with a gap and HSE06's spin state lie on either side of it, so the gap fixes no U.

The gap reaches half of HSE06's at U = 0 + 2 × (1.5486 − 1.3949) / (2.3088 − 1.3949) = 0.34 eV. No shell that gets a U is given a lower one, so that the crystal stays clearly an insulator, as it is in HSE06.

Co's mean moment is 1.3227 μB in HSE06, and 1.3150 and 1.3572 at U = 2 and 4 eV. So U = 2 + 2 × (1.3227 − 1.3150) / (1.3572 − 1.3150) = 2.36 eV. Atom by atom the same working gives 2.41, 1.33, 2.38, 1.00, and those that match and have at least 0.1 μB in HSE06 have a standard deviation of 0.01 eV. The moment changes by 0.0211 μB per eV there, so its last printed digit is worth 0.05 eV. In quadrature these give ± 0.05 eV (2.1%), which is numerical only.

Warnings on polymorph F2's scan
The electrons didn't settle at U = 10 eV. In polymorph F2 the spread among atoms leaves out any Co with under 0.1 μB in HSE06, which is too little to match. The error first printed for that scan had included them, and so differs. In polymorph F2 the density may not have wholly settled when the energy had: its last printed residual, rms(c), is 0.055 in HSE06 and up to 0.034 in the scan. The errors leave out what that does to the moments and gaps.

### Wall times of this state's scan and responses

```
VASP, r²SCAN+U at U = 4 eV, begun from free atoms: 30 atoms, 3×2×2 k-mesh, 5025 s with any restarts, on 16 CPU cores (AMD EPYC)
VASP, r²SCAN+U at U = 2 eV, begun from another U's orbitals: 30 atoms, 3×2×2 k-mesh, 364 s with any restarts, on 16 CPU cores (AMD EPYC)
VASP, r²SCAN+U at U = 0 eV, begun from another U's orbitals: 30 atoms, 3×2×2 k-mesh, 362 s with any restarts, on 16 CPU cores (AMD EPYC)
VASP, r²SCAN+U at U = 6 eV, begun from another U's orbitals: 30 atoms, 3×2×2 k-mesh, 332 s with any restarts, on 16 CPU cores (AMD EPYC)
VASP, r²SCAN+U at U = 8 eV, begun from another U's orbitals: 30 atoms, 3×2×2 k-mesh, 560 s with any restarts, on 16 CPU cores (AMD EPYC)
VASP, r²SCAN+U at U = 10 eV, begun from another U's orbitals: 30 atoms, 3×2×2 k-mesh, 543 s with any restarts, on 16 CPU cores (AMD EPYC)
VASP, r²SCAN's ground state, from free atoms: 30 atoms, 2×2×2 k-mesh, 2258 s with any restarts, on 16 CPU cores (AMD EPYC)
VASP, r²SCAN, with the density held, after a shift of 0 eV on atom 20: 30 atoms, 2×2×2 k-mesh, 142 s with any restarts, on 16 CPU cores (AMD EPYC)
VASP, r²SCAN, with the density held, after a shift of 0.4 eV on atom 20: 30 atoms, 2×2×2 k-mesh, 182 s with any restarts, on 16 CPU cores (AMD EPYC)
VASP, r²SCAN, with the density held, after a shift of -0.4 eV on atom 20: 30 atoms, 2×2×2 k-mesh, 183 s with any restarts, on 16 CPU cores (AMD EPYC)
VASP, r²SCAN, self-consistent, after a shift of 0.4 eV on atom 20: 30 atoms, 2×2×2 k-mesh, 394 s with any restarts, on 16 CPU cores (AMD EPYC)
VASP, r²SCAN, self-consistent, after a shift of -0.4 eV on atom 20: 30 atoms, 2×2×2 k-mesh, 262 s with any restarts, on 16 CPU cores (AMD EPYC)
VASP, r²SCAN, with the density held, after a shift of 0.2 eV on atom 20: 30 atoms, 2×2×2 k-mesh, 145 s with any restarts, on 16 CPU cores (AMD EPYC)
VASP, r²SCAN, with the density held, after a shift of -0.2 eV on atom 20: 30 atoms, 2×2×2 k-mesh, 177 s with any restarts, on 16 CPU cores (AMD EPYC)
VASP, r²SCAN, self-consistent, after a shift of 0.2 eV on atom 20: 30 atoms, 2×2×2 k-mesh, 302 s with any restarts, on 16 CPU cores (AMD EPYC)
VASP, r²SCAN, self-consistent, after a shift of -0.2 eV on atom 20: 30 atoms, 2×2×2 k-mesh, 286 s with any restarts, on 16 CPU cores (AMD EPYC)
VASP, r²SCAN, with the density held, after opposite shifts of 0.4 eV on atom 20: 30 atoms, 2×2×2 k-mesh, 116 s with any restarts, on 16 CPU cores (AMD EPYC)
VASP, r²SCAN, with the density held, after opposite shifts of -0.4 eV on atom 20: 30 atoms, 2×2×2 k-mesh, 125 s with any restarts, on 16 CPU cores (AMD EPYC)
VASP, r²SCAN, self-consistent, after opposite shifts of 0.4 eV on atom 20: 30 atoms, 2×2×2 k-mesh, 321 s with any restarts, on 16 CPU cores (AMD EPYC)
VASP, r²SCAN, self-consistent, after opposite shifts of -0.4 eV on atom 20: 30 atoms, 2×2×2 k-mesh, 338 s with any restarts, on 16 CPU cores (AMD EPYC)
VASP, r²SCAN's ground state, from free atoms: 30 atoms, 2×2×2 k-mesh, 1829 s with any restarts, on 16 CPU cores (AMD EPYC)
VASP, r²SCAN, with the density held, after a shift of 0 eV on atom 19: 30 atoms, 2×2×2 k-mesh, 159 s with any restarts, on 16 CPU cores (AMD EPYC)
VASP, r²SCAN, with the density held, after a shift of 0.4 eV on atom 19: 30 atoms, 2×2×2 k-mesh, 188 s with any restarts, on 16 CPU cores (AMD EPYC)
VASP, r²SCAN, with the density held, after a shift of -0.4 eV on atom 19: 30 atoms, 2×2×2 k-mesh, 190 s with any restarts, on 16 CPU cores (AMD EPYC)
VASP, r²SCAN, self-consistent, after a shift of 0.4 eV on atom 19: 30 atoms, 2×2×2 k-mesh, 571 s with any restarts, on 16 CPU cores (AMD EPYC)
VASP, r²SCAN, self-consistent, after a shift of -0.4 eV on atom 19: 30 atoms, 2×2×2 k-mesh, 649 s with any restarts, on 16 CPU cores (AMD EPYC)
VASP, r²SCAN, with the density held, after a shift of 0.2 eV on atom 19: 30 atoms, 2×2×2 k-mesh, 128 s with any restarts, on 16 CPU cores (AMD EPYC)
VASP, r²SCAN, with the density held, after a shift of -0.2 eV on atom 19: 30 atoms, 2×2×2 k-mesh, 127 s with any restarts, on 16 CPU cores (AMD EPYC)
VASP, r²SCAN, self-consistent, after a shift of 0.2 eV on atom 19: 30 atoms, 2×2×2 k-mesh, 446 s with any restarts, on 16 CPU cores (AMD EPYC)
VASP, r²SCAN, self-consistent, after a shift of -0.2 eV on atom 19: 30 atoms, 2×2×2 k-mesh, 496 s with any restarts, on 16 CPU cores (AMD EPYC)
VASP, r²SCAN, with the density held, after opposite shifts of 0.4 eV on atom 19: 30 atoms, 2×2×2 k-mesh, 165 s with any restarts, on 16 CPU cores (AMD EPYC)
VASP, r²SCAN, with the density held, after opposite shifts of -0.4 eV on atom 19: 30 atoms, 2×2×2 k-mesh, 152 s with any restarts, on 16 CPU cores (AMD EPYC)
VASP, r²SCAN, self-consistent, after opposite shifts of 0.4 eV on atom 19: 30 atoms, 2×2×2 k-mesh, 755 s with any restarts, on 16 CPU cores (AMD EPYC)
VASP, r²SCAN, self-consistent, after opposite shifts of -0.4 eV on atom 19: 30 atoms, 2×2×2 k-mesh, 825 s with any restarts, on 16 CPU cores (AMD EPYC)
VASP, HSE06, begun from r²SCAN+U's orbitals: 30 atoms, 3×2×2 k-mesh, 8016 s with any restarts, on 40 CPU cores (Intel(R) Xeon(R) Processor)
```

### Limits

Unless they name another polymorph or the adopted U, these notes are on polymorph S48's runs. The open shells' moments start parallel. That need not be the lowest spin order, so gaps in another order or on another k-mesh will differ. There is no spin–orbit coupling, and the atoms are held where r²SCAN+rVV10 put them. The runs leave out rVV10. A U belongs to the projectors on which it acts, here those of VASP's Co_sv_GW, and doesn't carry over to another code or another PAW file. Co's mean moment is over one atom with next to none (atom 19) and two with about 2.6 μB (atoms 20 and 21), so it is no single atom's. A first HSE06 run, on 16 cores, ran out of time, and the wall times leave it out. Only the atoms named were shifted. Any other kind of site may answer differently, which the errors leave out. A matched U is a fit to HSE06, and the linear response's is a curvature of r²SCAN's energy, so the two need not agree, and neither's error covers their difference. The response is from one cell only, whose size is untested, for Co (atom 20), Co (atom 19). In polymorph S48 the spread among atoms leaves out any Co with under 0.1 μB in HSE06, which is too little to match. In polymorph S48 the density may not have wholly settled when the energy had: its last printed residual, rms(c), is 0.032 in HSE06 and up to 0.014 in the scan. The errors leave out what that does to the moments and gaps. The adopted U was fixed earlier, on state F2-1 of polymorph F2, and can differ from this state's.

## Charges and bonding of Ga3CoCl6 in polymorph S48

It is one ordered structure, in space group P1.

Bader's analysis divides space at the surfaces across which the electron density has no gradient, so that each nucleus has a basin. The basins were found in the density of all electrons, rebuilt from the projector-augmented waves, with the weights of Yu and Trinkle in critic2. The smooth valence density was then added up in them, since a grid can't resolve the cusps at the nuclei.

The cell has 30 atoms, and these vectors in Å, which fix the axes x, y and z and all fractional coordinates: a₁ = (9.1201, 0.0009, 0.0296); a₂ = (3.9363, 8.5600, -0.0118); a₃ = (3.1450, -1.3310, 9.2800). The density is that of r²SCAN+rVV10 in VASP at 600 eV, on a 2×2×2 mesh of k-points, and is tabulated on a grid of 160×160×180 points. A Hubbard U − J of 2.4 eV on the d shell of Co is added, as calculated in VASP for polymorph F2, chosen within the range tried to match HSE06's moment there, and the structure is kept as it was relaxed, without a U and with the relaxation's own spins. The spins are in the lowest collinear order that our DFT code's r²SCAN+U found for a cell of 30 atoms, with opposed sublattices. Another method may put another order lower.

```
       N       E                     dE             d eps       ncg     rms          rms(c)
DAV:   1     0.484961802686E+04    0.48496E+04   -0.14155E+05  7656   0.253E+03
DAV:   2     0.729910216506E+03   -0.41197E+04   -0.39279E+04  8712   0.849E+02
DAV:   3    -0.158416904862E+03   -0.88833E+03   -0.83816E+03 10200   0.510E+02
DAV:   4    -0.326024492060E+03   -0.16761E+03   -0.16161E+03 11240   0.241E+02
DAV:   5    -0.350259902097E+03   -0.24235E+02   -0.23661E+02 10992   0.865E+01
DAV:   6    -0.354469311857E+03   -0.42094E+01   -0.41152E+01 11232   0.381E+01    0.440E+01
DAV:   7    -0.271169638041E+03    0.83300E+02   -0.39508E+01  9104   0.736E+01    0.322E+01
DAV:   8    -0.268465039680E+03    0.27046E+01   -0.13149E+02 11264   0.122E+02    0.350E+01
DAV:   9    -0.268329107972E+03    0.13593E+00   -0.15414E+01 10664   0.287E+01    0.187E+01
DAV:  10    -0.268335628523E+03   -0.65206E-02   -0.99532E-01 11016   0.114E+01    0.204E+01
DAV:  11    -0.268439221804E+03   -0.10359E+00   -0.35822E-01 10736   0.911E+00    0.154E+01
DAV:  12    -0.268661711510E+03   -0.22249E+00   -0.19586E-01 10928   0.486E+00    0.150E+01
DAV:  13    -0.270030093330E+03   -0.13684E+01   -0.23063E+00 10160   0.408E+01    0.954E+00
DAV:  14    -0.269617401123E+03    0.41269E+00   -0.43170E+00 11008   0.451E+01    0.752E+00
DAV:  15    -0.270404347297E+03   -0.78695E+00   -0.10758E+00 10224   0.138E+01    0.600E+00
DAV:  16    -0.270823489956E+03   -0.41914E+00   -0.61438E-01 11256   0.192E+01    0.389E+00
DAV:  17    -0.270791127532E+03    0.32362E-01   -0.35995E-01 10256   0.163E+01    0.387E+00
DAV:  18    -0.270837263832E+03   -0.46136E-01   -0.93213E-02 11232   0.439E+00    0.424E+00
DAV:  19    -0.270815233442E+03    0.22030E-01   -0.26621E-02 10976   0.293E+00    0.480E+00
DAV:  20    -0.270950590307E+03   -0.13536E+00   -0.12084E-01 10192   0.100E+01    0.305E+00
DAV:  21    -0.270986997603E+03   -0.36407E-01   -0.15587E-01 11256   0.702E+00    0.239E+00
DAV:  22    -0.270991363770E+03   -0.43662E-02   -0.25417E-02 10120   0.147E+00    0.262E+00
DAV:  23    -0.270992716160E+03   -0.13524E-02   -0.85636E-03 11040   0.567E-01    0.299E+00
DAV:  24    -0.270992613427E+03    0.10273E-03   -0.53873E-03 10816   0.166E+00    0.317E+00
DAV:  25    -0.270995732654E+03   -0.31192E-02   -0.27784E-02 10240   0.728E+00    0.365E+00
DAV:  26    -0.270993493341E+03    0.22393E-02   -0.27902E-02 11136   0.343E+00    0.529E+00
DAV:  27    -0.270990461537E+03    0.30318E-02   -0.57626E-03 11128   0.247E+00    0.581E+00
DAV:  28    -0.270990649406E+03   -0.18787E-03   -0.21060E-03 10952   0.224E-01    0.571E+00
DAV:  29    -0.270988831836E+03    0.18176E-02   -0.32753E-03 10592   0.130E+00    0.646E+00
DAV:  30    -0.270999652647E+03   -0.10821E-01   -0.12422E-02 10448   0.314E+00    0.344E+00
DAV:  31    -0.271003006107E+03   -0.33535E-02   -0.31508E-02 10456   0.280E+00    0.157E+00
DAV:  32    -0.271004073381E+03   -0.10673E-02   -0.79550E-03 10544   0.437E-01    0.157E+00
DAV:  33    -0.271004860318E+03   -0.78694E-03   -0.63528E-03 10312   0.122E+00    0.964E-01
DAV:  34    -0.271006237749E+03   -0.13774E-02   -0.43865E-03 10752   0.836E-01    0.891E-01
DAV:  35    -0.271006345570E+03   -0.10782E-03   -0.29087E-03 10912   0.111E+00    0.142E+00
DAV:  36    -0.271006838816E+03   -0.49325E-03   -0.22674E-03 10864   0.828E-01    0.187E+00
DAV:  37    -0.271007089329E+03   -0.25051E-03   -0.15042E-03 10960   0.119E+00    0.140E+00
DAV:  38    -0.271007620077E+03   -0.53075E-03   -0.14704E-03 10632   0.769E-01    0.782E-01
DAV:  39    -0.271008273603E+03   -0.65353E-03   -0.40188E-04  9936   0.459E-01    0.674E-01
DAV:  40    -0.271009093219E+03   -0.81962E-03   -0.45779E-04  9480   0.451E-01    0.862E-01
DAV:  41    -0.271009441085E+03   -0.34787E-03   -0.54419E-04  9616   0.762E-01    0.644E-01
DAV:  42    -0.271009464490E+03   -0.23406E-04   -0.16133E-04  6744   0.139E-01    0.625E-01
DAV:  43    -0.271009699404E+03   -0.23491E-03   -0.64221E-05  5904   0.249E-01    0.596E-01
DAV:  44    -0.271010964152E+03   -0.12647E-02   -0.10704E-03  9416   0.845E-01    0.645E-01
DAV:  45    -0.271011028138E+03   -0.63987E-04   -0.30780E-04  9448   0.105E-01    0.630E-01
DAV:  46    -0.271011039430E+03   -0.11291E-04   -0.86379E-06  4400   0.523E-02    0.633E-01
DAV:  47    -0.271011088417E+03   -0.48988E-04   -0.76208E-06  4384   0.876E-02    0.601E-01
DAV:  48    -0.271011666800E+03   -0.57838E-03   -0.55516E-04  8376   0.706E-01    0.573E-01
DAV:  49    -0.271011727691E+03   -0.60891E-04   -0.12984E-04  8104   0.717E-02    0.588E-01
DAV:  50    -0.271011708444E+03    0.19246E-04   -0.64790E-06  4416   0.436E-02    0.578E-01
DAV:  51    -0.271011819679E+03   -0.11123E-03   -0.95460E-06  4504   0.995E-02    0.574E-01
DAV:  52    -0.271012196680E+03   -0.37700E-03   -0.28553E-04  8296   0.540E-01    0.517E-01
DAV:  53    -0.271011672701E+03    0.52398E-03   -0.16394E-04  7096   0.392E-01    0.452E-01
DAV:  54    -0.271011666656E+03    0.60456E-05   -0.41681E-05  5552   0.485E-02
   1 F= -.27101167E+03 E0= -.27101167E+03  d E =-.248976E-22  mag=     0.0002
```

This is critic2's table, with the atoms in order of atomic number. Volumes are in bohr³, each of 0.14818 Å³. The last column has the valence electrons in each basin, and the columns cp, ncp and mult, which label the sites, aren't used. Nor are Pop and Lap, the sums of the whole density and its Laplacian, which the cusps spoil.

```
* Integrated atomic properties
# Integrable properties 1 to 4
# Id   cp   ncp   Name  Z   mult     Volume            Pop             Lap          electrons
  1    1    1      Cl   17  --   1.89889191E+02  1.76966030E+01 -7.42571147E-03  7.66447195E+00
  2    2    2      Cl   17  --   1.97796752E+02  1.74077663E+01 -5.56892063E-01  7.58129966E+00
  3    3    3      Cl   17  --   1.95849927E+02  1.83044821E+01 -2.67822762E-01  7.65791147E+00
  4    4    4      Cl   17  --   1.99022609E+02  1.76960329E+01 -8.91187696E-01  7.63514258E+00
  5    5    5      Cl   17  --   2.14191528E+02  1.76044128E+01  5.72652061E-02  7.60803660E+00
  6    6    6      Cl   17  --   2.02418880E+02  1.74994658E+01  6.13516930E-01  7.62068384E+00
  7    7    7      Cl   17  --   1.80100034E+02  1.74509657E+01 -5.26337424E-01  7.65589594E+00
  8    8    8      Cl   17  --   2.10120093E+02  1.75712254E+01  7.38061493E-01  7.63474423E+00
  9    9    9      Cl   17  --   2.23811378E+02  1.74433170E+01 -5.88494799E-01  7.59590906E+00
  10   10   10     Cl   17  --   1.91152576E+02  1.76120238E+01  3.71310698E-01  7.55001596E+00
  11   11   11     Cl   17  --   1.84439414E+02  1.76671431E+01 -8.72232368E-02  7.55876732E+00
  12   12   12     Cl   17  --   2.16286053E+02  1.80272904E+01 -5.32490775E+00  7.57405039E+00
  13   13   13     Cl   17  --   1.94912237E+02  1.78491456E+01 -1.03654030E+00  7.61648572E+00
  14   14   14     Cl   17  --   1.97936813E+02  1.76077099E+01 -7.92984150E+00  7.56509186E+00
  15   15   15     Cl   17  --   1.93801899E+02  1.74715927E+01  1.41231347E+00  7.62864263E+00
  16   16   16     Cl   17  --   1.93078460E+02  1.76370895E+01 -1.05603633E-01  7.62915540E+00
  17   17   17     Cl   17  --   1.91401956E+02  1.76793556E+01  4.13000198E-02  7.63313336E+00
  18   18   18     Cl   17  --   2.00572519E+02  1.74637570E+01 -1.49428532E+00  7.62008103E+00
  19   19   19     Co   27  --   1.01552299E+02  2.69579176E+01  8.03323284E-02  1.75710078E+01
  20   20   20     Co   27  --   7.26532142E+01  2.48281834E+01  1.30004897E+00  1.57137770E+01
  21   21   21     Co   27  --   7.08508588E+01  2.54665112E+01 -8.69450786E-01  1.57214264E+01
  22   22   22     Ga   31  --   1.67018951E+02  2.96046743E+01 -1.25184325E-01  1.22097221E+01
  23   23   23     Ga   31  --   7.23557450E+01  3.19249612E+01  9.37900325E+00  1.13654530E+01
  24   24   24     Ga   31  --   1.84579625E+02  3.06645821E+01  7.05257784E-02  1.22491530E+01
  25   25   25     Ga   31  --   1.05038025E+02  2.92749228E+01  4.23707884E+00  1.20735378E+01
  26   26   26     Ga   31  --   1.26915178E+02  2.91644417E+01 -1.03360880E-01  1.20962157E+01
  27   27   27     Ga   31  --   9.48794671E+01  3.00933183E+01  1.41471433E-01  1.19970113E+01
  28   28   28     Ga   31  --   9.42539229E+01  3.01417209E+01 -5.12990804E-01  1.19551074E+01
  29   29   29     Ga   31  --   1.14694943E+02  2.93415126E+01  1.94425815E+00  1.20501485E+01
  30   30   30     Ga   31  --   9.97979219E+01  3.03103190E+01  4.10624276E-02  1.19679194E+01
------------------------------------------------------------------------------------------------
  Sum                            4.88137247E+03  6.65462444E+02  1.10190329E-11  2.93999998E+02
```

critic2 took 16.0 s, reading the grids included, with 16 threads (Intel(R) Xeon(R) Processor @ 2.80GHz).

The basins hold 294.000 of the cell's 294 valence electrons, and fill 723.34 of its 723.34 Å³. An atom's charge is the valence count that the calculation gives it, less the electrons N in its basin. Its radius is that of a sphere of the basin's volume.

The moments are sums of VASP's spin density in soft-edged spheres round the atoms, as large as can be without overlapping (radii Co 1.01 Å). They miss the spin between the spheres, and can lie below or above VASP's projected moments.

| Site | Atoms | Fractional position | Valence | N | Charge (e) | Volume (Å³) | Radius (Å) | Moment in a sphere (μB) |
| --- | --- | --- | --- | --- | --- | --- | --- | --- |
| Ga1 | 1 | 0.657 0.714 0.459 | 13 | 12.210 | +0.790 | 24.75 | 1.81 | 0.00 |
| Ga2 | 1 | 0.819 0.417 0.799 | 13 | 11.366 | +1.634 | 10.72 | 1.37 | 0.00 |
| Ga3 | 1 | 0.505 0.219 0.621 | 13 | 12.249 | +0.751 | 27.35 | 1.87 | 0.00 |
| Ga4 | 1 | 0.047 0.058 0.874 | 13 | 12.073 | +0.927 | 15.57 | 1.55 | 0.00 |
| Ga5 | 1 | 0.234 0.058 0.127 | 13 | 12.096 | +0.904 | 18.81 | 1.65 | 0.00 |
| Ga6 | 1 | 0.365 0.787 0.873 | 13 | 11.997 | +1.003 | 14.06 | 1.50 | 0.00 |
| Ga7 | 1 | 0.176 0.757 0.217 | 13 | 11.955 | +1.045 | 13.97 | 1.49 | 0.00 |
| Ga8 | 1 | 0.992 0.778 0.007 | 13 | 12.050 | +0.950 | 17.00 | 1.59 | 0.00 |
| Ga9 | 1 | 0.850 0.092 0.229 | 13 | 11.968 | +1.032 | 14.79 | 1.52 | 0.00 |
| Co1 | 1 | 0.109 0.928 0.056 | 17 | 17.571 | -0.571 | 15.05 | 1.53 | -0.01 |
| Co2 | 1 | 0.198 0.704 0.563 | 17 | 15.714 | +1.286 | 10.77 | 1.37 | +2.64 |
| Co3 | 1 | 0.413 0.272 0.250 | 17 | 15.721 | +1.279 | 10.50 | 1.36 | -2.63 |
| Cl1 | 1 | 0.599 0.037 0.335 | 7 | 7.665 | -0.665 | 28.14 | 1.89 | -0.03 |
| Cl2 | 1 | 0.184 0.194 0.336 | 7 | 7.581 | -0.581 | 29.31 | 1.91 | -0.03 |
| Cl3 | 1 | 0.418 0.594 0.694 | 7 | 7.658 | -0.658 | 29.02 | 1.91 | +0.02 |
| Cl4 | 1 | 0.544 0.882 0.726 | 7 | 7.635 | -0.635 | 29.49 | 1.92 | 0.00 |
| Cl5 | 1 | 0.476 0.097 0.028 | 7 | 7.608 | -0.608 | 31.74 | 1.96 | -0.03 |
| Cl6 | 1 | 0.801 0.205 0.453 | 7 | 7.621 | -0.621 | 30.00 | 1.93 | 0.00 |
| Cl7 | 1 | 0.305 0.428 0.485 | 7 | 7.656 | -0.656 | 26.69 | 1.85 | 0.00 |
| Cl8 | 1 | 0.269 0.490 0.139 | 7 | 7.635 | -0.635 | 31.14 | 1.95 | -0.03 |
| Cl9 | 1 | 0.849 0.653 0.129 | 7 | 7.596 | -0.596 | 33.17 | 1.99 | 0.00 |
| Cl10 | 1 | 0.879 0.483 0.590 | 7 | 7.550 | -0.550 | 28.33 | 1.89 | 0.00 |
| Cl11 | 1 | 0.600 0.611 0.960 | 7 | 7.559 | -0.559 | 27.33 | 1.87 | 0.00 |
| Cl12 | 1 | 0.057 0.319 0.856 | 7 | 7.574 | -0.574 | 32.05 | 1.97 | 0.00 |
| Cl13 | 1 | 0.173 0.969 0.629 | 7 | 7.617 | -0.617 | 28.88 | 1.90 | +0.03 |
| Cl14 | 1 | 0.769 0.205 0.819 | 7 | 7.565 | -0.565 | 29.33 | 1.91 | 0.00 |
| Cl15 | 1 | 0.665 0.322 0.173 | 7 | 7.629 | -0.629 | 28.72 | 1.90 | -0.03 |
| Cl16 | 1 | 0.981 0.781 0.447 | 7 | 7.629 | -0.629 | 28.61 | 1.90 | +0.03 |
| Cl17 | 1 | 0.377 0.729 0.327 | 7 | 7.633 | -0.633 | 28.36 | 1.89 | +0.03 |
| Cl18 | 1 | 0.975 0.723 0.786 | 7 | 7.620 | -0.620 | 29.72 | 1.92 | +0.03 |

For an error bar the charges were found again in r²SCAN+U with lighter settings: 500 eV, a 2×1×1 mesh, a grid of 128×144×144 points and no rVV10.

```
* Integrated atomic properties
# Integrable properties 1 to 4
# Id   cp   ncp   Name  Z   mult     Volume            Pop             Lap          electrons
  1    1    1      Cl   17  --   1.90359111E+02  1.78001168E+01 -1.07304671E+00  7.66767986E+00
  2    2    2      Cl   17  --   1.97928214E+02  1.72071743E+01 -1.91323075E+00  7.58018807E+00
  3    3    3      Cl   17  --   1.96014834E+02  1.74646249E+01  5.16992492E-02  7.65655847E+00
  4    4    4      Cl   17  --   1.99181685E+02  1.72753636E+01 -1.30639469E+00  7.63555284E+00
  5    5    5      Cl   17  --   2.14108839E+02  1.99653168E+01 -9.39187363E-01  7.60695871E+00
  6    6    6      Cl   17  --   2.02148476E+02  1.73359186E+01 -1.14535562E+00  7.62001124E+00
  7    7    7      Cl   17  --   1.80330795E+02  1.77688307E+01 -9.79784673E-02  7.66083228E+00
  8    8    8      Cl   17  --   2.10821751E+02  1.75078528E+01  7.60443273E-01  7.63670118E+00
  9    9    9      Cl   17  --   2.23600649E+02  1.72716502E+01 -2.18833113E+00  7.59698238E+00
  10   10   10     Cl   17  --   1.91354571E+02  1.73294325E+01 -6.52077538E-01  7.55046131E+00
  11   11   11     Cl   17  --   1.84246698E+02  1.79344913E+01  4.49115894E+00  7.55826130E+00
  12   12   12     Cl   17  --   2.16836634E+02  1.73042450E+01 -6.08843922E+00  7.57465084E+00
  13   13   13     Cl   17  --   1.95175097E+02  1.72377498E+01  3.98932157E-01  7.62057982E+00
  14   14   14     Cl   17  --   1.97654802E+02  1.73805257E+01 -1.02599027E+01  7.56299862E+00
  15   15   15     Cl   17  --   1.94084089E+02  1.77656629E+01  7.83173571E+00  7.62963043E+00
  16   16   16     Cl   17  --   1.92672131E+02  1.73059244E+01  1.34290422E+01  7.62727684E+00
  17   17   17     Cl   17  --   1.91082871E+02  1.77741578E+01  3.02928474E+00  7.63364773E+00
  18   18   18     Cl   17  --   2.00221786E+02  1.85087546E+01 -1.10404670E+01  7.61554652E+00
  19   19   19     Co   27  --   1.00590848E+02  2.73977709E+01 -3.20702272E+00  1.75493808E+01
  20   20   20     Co   27  --   7.24058131E+01  2.47641124E+01 -2.30402800E-01  1.57081629E+01
  21   21   21     Co   27  --   7.06796961E+01  3.15661704E+01 -5.62570045E+00  1.57160713E+01
  22   22   22     Ga   31  --   1.66570030E+02  3.54850112E+01 -1.47226116E+01  1.22053904E+01
  23   23   23     Ga   31  --   7.26066285E+01  3.56557875E+01  1.52843459E+01  1.13695849E+01
  24   24   24     Ga   31  --   1.84768903E+02  2.89060256E+01 -9.14982695E-01  1.22475804E+01
  25   25   25     Ga   31  --   1.05318831E+02  2.96742296E+01  1.51974510E+00  1.20773520E+01
  26   26   26     Ga   31  --   1.27287264E+02  2.92423045E+01  4.54218059E-01  1.21063091E+01
  27   27   27     Ga   31  --   9.45853378E+01  2.87100420E+01  2.33798143E-01  1.19983086E+01
  28   28   28     Ga   31  --   9.42729450E+01  2.94264457E+01 -9.34236410E-01  1.19584154E+01
  29   29   29     Ga   31  --   1.14957450E+02  5.08018252E+01  1.43541256E+01  1.20593578E+01
  30   30   30     Ga   31  --   9.95056929E+01  3.17565892E+01  5.00838812E-01  1.19695643E+01
------------------------------------------------------------------------------------------------
  Sum                            4.88137247E+03  7.01524107E+02 -3.56153995E-11  2.93999996E+02
```

critic2 took 9.0 s, reading the grids included, with 16 threads (AMD EPYC).

Then they were found with those settings in the hybrid HSE06, with no U.

```
       N       E                     dE             d eps       ncg     rms          rms(c)
DAV:   1    -0.134249336589E+03   -0.13425E+03   -0.34713E+00  2488   0.225E+01    0.341E+00
DAV:   2    -0.134367507622E+03   -0.11817E+00   -0.11678E+00  2512   0.882E+00    0.496E+00
DAV:   3    -0.134378629765E+03   -0.11122E-01   -0.13632E-01  2560   0.396E+00    0.514E+00
DAV:   4    -0.134381482073E+03   -0.28523E-02   -0.24920E-02  2192   0.109E+00    0.439E+00
DAV:   5    -0.134383228652E+03   -0.17466E-02   -0.64011E-03  1280   0.886E-01    0.356E+00
DAV:   6    -0.134384531428E+03   -0.13028E-02   -0.36623E-03  1344   0.764E-01    0.285E+00
DAV:   7    -0.134385421361E+03   -0.88993E-03   -0.19866E-03  1104   0.571E-01    0.224E+00
DAV:   8    -0.134386195400E+03   -0.77404E-03   -0.29227E-03  1144   0.601E-01    0.177E+00
DAV:   9    -0.134386763783E+03   -0.56838E-03   -0.19093E-03   944   0.489E-01    0.138E+00
DAV:  10    -0.134387179355E+03   -0.41557E-03   -0.14559E-03   848   0.502E-01    0.107E+00
DAV:  11    -0.134387504955E+03   -0.32560E-03   -0.12857E-03   872   0.421E-01    0.870E-01
DAV:  12    -0.134387751177E+03   -0.24622E-03   -0.87406E-04   856   0.434E-01    0.729E-01
DAV:  13    -0.134387923573E+03   -0.17240E-03   -0.42442E-04   768   0.354E-01    0.562E-01
DAV:  14    -0.134388078454E+03   -0.15488E-03   -0.57892E-04   792   0.403E-01
   1 F= -.13438808E+03 E0= -.13438808E+03  d E =-.943479E-11  mag=    -0.0000
```

```
* Integrated atomic properties
# Integrable properties 1 to 4
# Id   cp   ncp   Name  Z   mult     Volume            Pop             Lap          electrons
  1    1    1      Cl   17  --   1.90717179E+02  1.78125940E+01 -1.10812522E+00  7.67997907E+00
  2    2    2      Cl   17  --   1.98146085E+02  1.72133891E+01 -2.35928814E+00  7.58634834E+00
  3    3    3      Cl   17  --   1.96401615E+02  1.74747930E+01 -7.47416694E-02  7.66656750E+00
  4    4    4      Cl   17  --   1.99743328E+02  1.72918623E+01 -1.33133523E+00  7.65200671E+00
  5    5    5      Cl   17  --   2.14476929E+02  1.99739774E+01 -1.06182262E+00  7.61590293E+00
  6    6    6      Cl   17  --   2.02620476E+02  1.73503049E+01 -1.30971022E+00  7.63431408E+00
  7    7    7      Cl   17  --   1.80238704E+02  1.77722335E+01 -1.08637167E-01  7.66416934E+00
  8    8    8      Cl   17  --   2.10990694E+02  1.75139113E+01  9.13223040E-01  7.64250023E+00
  9    9    9      Cl   17  --   2.24305322E+02  1.72849894E+01 -1.82116544E+00  7.61048344E+00
  10   10   10     Cl   17  --   1.91669931E+02  1.73388142E+01 -3.33089857E-01  7.55985707E+00
  11   11   11     Cl   17  --   1.84500475E+02  1.79440079E+01  4.13418132E+00  7.56759434E+00
  12   12   12     Cl   17  --   2.17537776E+02  1.73159737E+01 -6.27952022E+00  7.58652138E+00
  13   13   13     Cl   17  --   1.95313709E+02  1.72441931E+01  3.73839688E-01  7.62682777E+00
  14   14   14     Cl   17  --   1.98129402E+02  1.73917112E+01 -1.19244989E+01  7.57408123E+00
  15   15   15     Cl   17  --   1.94121967E+02  1.77701106E+01  6.69140298E+00  7.63415229E+00
  16   16   16     Cl   17  --   1.92762527E+02  1.73126190E+01  1.23209058E+01  7.63356872E+00
  17   17   17     Cl   17  --   1.91380338E+02  1.77822517E+01  1.85192083E+00  7.64147730E+00
  18   18   18     Cl   17  --   2.00447326E+02  1.85155844E+01 -1.38498101E+01  7.62229285E+00
  19   19   19     Co   27  --   1.05116778E+02  2.75330639E+01 -8.27456983E+00  1.76833329E+01
  20   20   20     Co   27  --   7.29642935E+01  2.47745186E+01 -6.41617092E-02  1.57170534E+01
  21   21   21     Co   27  --   7.12808100E+01  3.15765143E+01 -4.01425435E+00  1.57271555E+01
  22   22   22     Ga   31  --   1.65433905E+02  3.54534971E+01 -1.24961962E+01  1.21749130E+01
  23   23   23     Ga   31  --   7.18156645E+01  3.56346379E+01  1.78688282E+01  1.13487921E+01
  24   24   24     Ga   31  --   1.83658383E+02  2.88752928E+01 -9.09466163E-01  1.22179720E+01
  25   25   25     Ga   31  --   1.04118096E+02  2.96358344E+01  1.34534641E+00  1.20393194E+01
  26   26   26     Ga   31  --   1.25338433E+02  2.91978416E+01  5.67039964E-01  1.20622669E+01
  27   27   27     Ga   31  --   9.35042832E+01  2.86733776E+01  2.23375087E-01  1.19619031E+01
  28   28   28     Ga   31  --   9.31840171E+01  2.93888893E+01 -6.60451833E-01  1.19210867E+01
  29   29   29     Ga   31  --   1.13265949E+02  5.07585218E+01  2.12119650E+01  1.20167727E+01
  30   30   30     Ga   31  --   9.81880761E+01  3.17177332E+01  4.78816537E-01  1.19307841E+01
------------------------------------------------------------------------------------------------
  Sum                            4.88137247E+03  7.01523043E+02 -1.63802305E-12  2.93999996E+02
```

The error bar is the root of the sum of the squares of the two changes in each element's mean. It covers the settings and the choice between these two functionals, and not the choice of how to divide space.

| Element | First run (e) | Lighter settings (e) | HSE06 (e) | ± |
| --- | --- | --- | --- | --- |
| Ga | +1.004 | +1.001 | +1.036 | 0.035 |
| Co | +0.665 | +0.675 | +0.624 | 0.052 |
| Cl | -0.613 | -0.613 | -0.622 | 0.009 |

Hirshfeld's rule divides space otherwise. It shares the density at each point among the atoms in proportion to their free, neutral densities, and usually gives smaller charges. Here it was applied to the smooth valence density of the first run.

```
* Integrated atomic properties
# Integrable properties 1 to 4
# Id   cp   ncp   Name  Z   mult     Volume            Pop             Lap          electrons
  1    1    1      Cl   17  --   1.51917761E+02  1.71617948E+01 -1.05403348E+00  7.13309706E+00
  2    2    2      Cl   17  --   1.63153921E+02  1.69307524E+01 -7.32674164E-01  7.10727581E+00
  3    3    3      Cl   17  --   1.53965421E+02  1.77723480E+01 -1.02548173E+00  7.12842272E+00
  4    4    4      Cl   17  --   1.63618591E+02  1.72264852E+01 -8.95751484E-01  7.16662173E+00
  5    5    5      Cl   17  --   1.72552846E+02  1.71261333E+01 -8.13500034E-01  7.13221612E+00
  6    6    6      Cl   17  --   1.66058599E+02  1.70433130E+01 -8.12645080E-01  7.16530847E+00
  7    7    7      Cl   17  --   1.45874878E+02  1.69288098E+01 -9.38400739E-01  7.13980951E+00
  8    8    8      Cl   17  --   1.69130935E+02  1.70755042E+01 -8.68202056E-01  7.14253290E+00
  9    9    9      Cl   17  --   1.83521116E+02  1.70219939E+01 -7.04128394E-01  7.17485448E+00
  10   10   10     Cl   17  --   1.62015305E+02  1.71885042E+01 -6.26544291E-01  7.12622854E+00
  11   11   11     Cl   17  --   1.54646959E+02  1.71759437E+01 -7.85115375E-01  7.06810994E+00
  12   12   12     Cl   17  --   1.75768732E+02  1.75203957E+01 -8.51781756E-01  7.06785269E+00
  13   13   13     Cl   17  --   1.61021509E+02  1.73558316E+01 -8.59912318E-01  7.12601000E+00
  14   14   14     Cl   17  --   1.64803860E+02  1.71207362E+01 -8.01168228E-01  7.07881472E+00
  15   15   15     Cl   17  --   1.59074340E+02  1.69781318E+01 -8.29077015E-01  7.13845808E+00
  16   16   16     Cl   17  --   1.56491503E+02  1.71258717E+01 -9.21453379E-01  7.12111927E+00
  17   17   17     Cl   17  --   1.56012955E+02  1.71735561E+01 -9.07812736E-01  7.13035741E+00
  18   18   18     Cl   17  --   1.62528001E+02  1.69634928E+01 -8.58917753E-01  7.12315691E+00
  19   19   19     Co   27  --   1.06126271E+02  2.68416294E+01 -1.99710228E-01  1.74067632E+01
  20   20   20     Co   27  --   1.36602513E+02  2.59063221E+01  1.74797341E+00  1.67763825E+01
  21   21   21     Co   27  --   1.35922687E+02  2.65584452E+01  1.75024386E+00  1.67969710E+01
  22   22   22     Ga   31  --   2.31319936E+02  3.01434843E+01  1.43892787E+00  1.27463947E+01
  23   23   23     Ga   31  --   1.57365092E+02  3.32009419E+01  1.73774781E+00  1.26417213E+01
  24   24   24     Ga   31  --   2.48786457E+02  3.12065690E+01  1.36764889E+00  1.27893054E+01
  25   25   25     Ga   31  --   1.51964642E+02  2.99573380E+01  1.27226371E+00  1.27628062E+01
  26   26   26     Ga   31  --   1.81021966E+02  2.97989784E+01  1.10096482E+00  1.27390288E+01
  27   27   27     Ga   31  --   1.43831534E+02  3.08672105E+01  1.30331267E+00  1.27773500E+01
  28   28   28     Ga   31  --   1.43165700E+02  3.09517587E+01  1.34071695E+00  1.27718568E+01
  29   29   29     Ga   31  --   1.70046247E+02  3.00299718E+01  1.13550736E+00  1.27468752E+01
  30   30   30     Ga   31  --   1.53062192E+02  3.11101961E+01  1.29100288E+00  1.27742969E+01
------------------------------------------------------------------------------------------------
  Sum                            4.88137247E+03  6.65462444E+02 -6.64051036E-10  2.93999998E+02
```

critic2 took 27.7 s, reading the grids included, with 16 threads (Intel(R) Xeon(R) Processor @ 2.80GHz).

| Element | Valence | Mean N | Hirshfeld charge (e) | Bader charge (e) |
| --- | --- | --- | --- | --- |
| Ga | 13 | 12.750 | +0.250 | +1.004 |
| Co | 17 | 16.993 | +0.007 | +0.665 |
| Cl | 7 | 7.126 | -0.126 | -0.613 |

The nominal charges are oxidation states that were assumed with the composition, and not calculated, so they need not be this structure's. Against them the mean Bader charges are Ga +1.00 for +1 (100%), Co +0.66 for +3 (22%) and Cl -0.61 for -1 (61%).

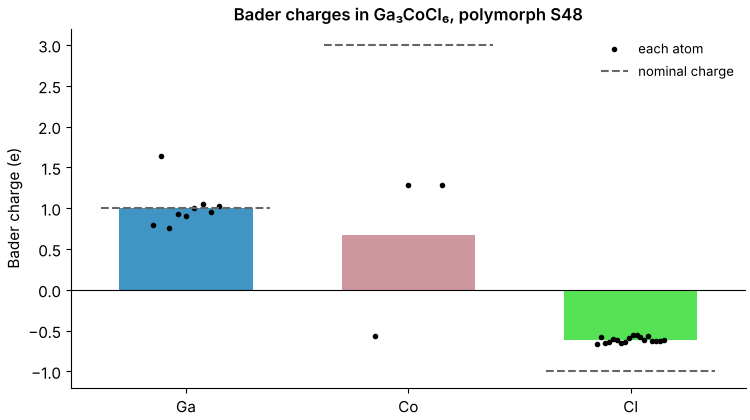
The Bader charge of each atom (dots) and each element's mean (bars), with the assumed nominal charges (dashed).

Neighbours are pairs with no third atom in the sphere that they span, and within 1.2 times either atom's nearest distance, with each distance scaled by the two covalent radii. A contact with under a fifth of the density of the densest one between the same elements is left out, as is one whose line dips twice. Along each pair's straight line the density of all electrons was interpolated, and its least value found. That lies close to the bond critical point of an unbent bond. It is low where closed shells touch, and higher where electrons are shared. Its place divides the distance into two radii.

| Pair | Distance (Å) | In the cell | Least density (e/Å³) | First radius (Å) | Second radius (Å) |
| --- | --- | --- | --- | --- | --- |
| Ga8–Co1 | 2.229 | 1 | 0.542 | 1.11 | 1.11 |
| Ga5–Co1 | 2.241 | 1 | 0.524 | 1.14 | 1.10 |
| Ga4–Co1 | 2.254 | 1 | 0.507 | 1.15 | 1.10 |
| Ga6–Co1 | 2.284 | 1 | 0.498 | 1.16 | 1.12 |
| Ga7–Co1 | 2.296 | 1 | 0.498 | 1.17 | 1.13 |
| Ga9–Co1 | 2.306 | 1 | 0.490 | 1.18 | 1.13 |
| Ga2–Cl10 | 2.126 | 1 | 0.718 | 0.96 | 1.17 |
| Ga8–Cl9 | 2.183 | 1 | 0.636 | 0.98 | 1.20 |
| Ga2–Cl11 | 2.192 | 1 | 0.626 | 0.96 | 1.23 |
| Ga2–Cl14 | 2.220 | 1 | 0.592 | 0.98 | 1.24 |
| Ga2–Cl12 | 2.235 | 1 | 0.571 | 0.98 | 1.25 |
| Ga5–Cl2 | 2.253 | 1 | 0.552 | 0.99 | 1.26 |
| Ga9–Cl6 | 2.285 | 1 | 0.514 | 1.01 | 1.28 |
| Ga5–Cl5 | 2.288 | 1 | 0.513 | 1.01 | 1.28 |
| Ga6–Cl4 | 2.289 | 1 | 0.509 | 1.01 | 1.28 |
| Ga4–Cl13 | 2.310 | 1 | 0.494 | 1.02 | 1.29 |
| Ga9–Cl15 | 2.318 | 1 | 0.479 | 1.02 | 1.30 |
| Ga8–Cl18 | 2.319 | 1 | 0.476 | 1.02 | 1.30 |
| Ga6–Cl3 | 2.336 | 1 | 0.462 | 1.03 | 1.31 |
| Ga7–Cl16 | 2.339 | 1 | 0.458 | 1.03 | 1.31 |
| Ga7–Cl17 | 2.340 | 1 | 0.456 | 1.03 | 1.31 |
| Ga7–Cl8 | 2.342 | 1 | 0.453 | 1.03 | 1.31 |
| Ga9–Cl1 | 2.461 | 1 | 0.355 | 1.08 | 1.38 |
| Ga4–Cl12 | 2.501 | 1 | 0.331 | 1.10 | 1.40 |
| Ga6–Cl11 | 2.511 | 1 | 0.312 | 1.10 | 1.41 |
| Ga4–Cl14 | 2.565 | 1 | 0.290 | 1.13 | 1.44 |
| Ga3–Cl6 | 2.624 | 1 | 0.270 | 1.18 | 1.44 |
| Ga1–Cl4 | 2.737 | 1 | 0.220 | 1.26 | 1.48 |
| Ga3–Cl7 | 2.739 | 1 | 0.216 | 1.26 | 1.48 |
| Ga1–Cl10 | 2.905 | 1 | 0.151 | 1.37 | 1.54 |
| Co2–Cl7 | 2.398 | 1 | 0.371 | 1.08 | 1.32 |
| Co3–Cl2 | 2.405 | 1 | 0.362 | 1.06 | 1.35 |
| Co3–Cl8 | 2.407 | 1 | 0.360 | 1.06 | 1.35 |
| Co3–Cl15 | 2.410 | 1 | 0.357 | 1.06 | 1.35 |
| Co2–Cl18 | 2.418 | 1 | 0.350 | 1.06 | 1.35 |
| Co3–Cl7 | 2.433 | 1 | 0.337 | 1.07 | 1.36 |
| Co2–Cl16 | 2.457 | 1 | 0.322 | 1.08 | 1.38 |
| Co2–Cl17 | 2.462 | 1 | 0.319 | 1.08 | 1.38 |
| Co2–Cl13 | 2.482 | 1 | 0.303 | 1.09 | 1.39 |
| Co3–Cl1 | 2.499 | 1 | 0.300 | 1.10 | 1.40 |
| Co3–Cl5 | 2.516 | 1 | 0.285 | 1.11 | 1.41 |
| Co2–Cl3 | 2.578 | 1 | 0.245 | 1.13 | 1.44 |

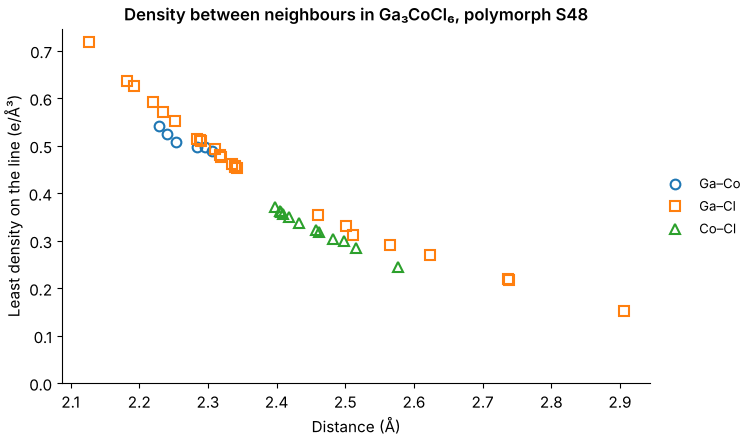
The least electron density on the straight line between each pair of neighbours, against their distance.

This is the density in e/Å³ along the densest contact of each pair of elements, against the share of the way from the first atom to the second.

| Share | Ga–Co, 2.23 Å | Ga–Cl, 2.13 Å | Co–Cl, 2.40 Å |
| --- | --- | --- | --- |
| 0.15 | 34 | 38.8 | 20.6 |
| 0.20 | 12.2 | 15 | 8.76 |
| 0.25 | 4.32 | 5.45 | 3.38 |
| 0.30 | 1.8 | 2.2 | 1.37 |
| 0.35 | 0.988 | 1.13 | 0.659 |
| 0.40 | 0.696 | 0.781 | 0.419 |
| 0.45 | 0.579 | 0.718 | 0.371 |
| 0.50 | 0.542 | 0.778 | 0.422 |
| 0.55 | 0.571 | 0.924 | 0.548 |
| 0.60 | 0.703 | 1.14 | 0.755 |
| 0.65 | 1.08 | 1.43 | 1.06 |
| 0.70 | 2.08 | 1.75 | 1.46 |
| 0.75 | 4.68 | 2.08 | 1.88 |
| 0.80 | 11.1 | 3.23 | 2.44 |
| 0.85 | 23.1 | 11.4 | 6.42 |

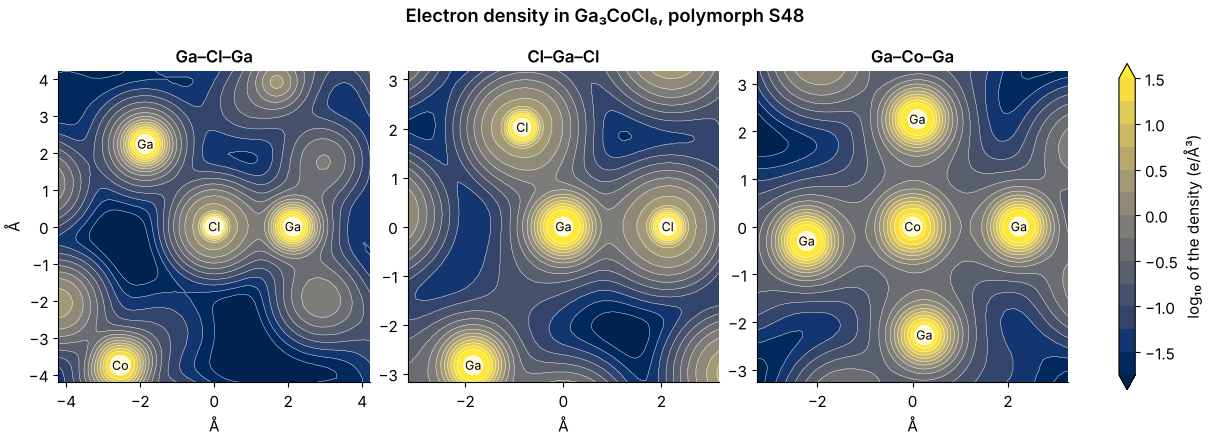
The density of all electrons in planes through Ga–Cl–Ga, Cl–Ga–Cl and Ga–Co–Ga, with contours a quarter of a decade apart. Atoms within 0.35 Å of a plane are labelled.

The electron localisation function, ELF, is near 1 where electrons pair, 0.5 in a uniform gas, and near 0 between closed shells. It was found from the smooth valence orbitals, as the mean of the two spins', on a grid of 56×56×60 points, so it is only qualitative near a nucleus, and means nothing inside the cores. These are its values along the same lines.

| Share | Ga–Co | Ga–Cl | Co–Cl |
| --- | --- | --- | --- |
| 0.25 | 0.14 | 0.09 | 0.38 |
| 0.30 | 0.23 | 0.17 | 0.21 |
| 0.35 | 0.28 | 0.20 | 0.12 |
| 0.40 | 0.33 | 0.23 | 0.09 |
| 0.45 | 0.40 | 0.38 | 0.20 |
| 0.50 | 0.40 | 0.61 | 0.44 |
| 0.55 | 0.28 | 0.77 | 0.70 |
| 0.60 | 0.18 | 0.82 | 0.83 |
| 0.65 | 0.18 | 0.82 | 0.87 |
| 0.70 | 0.26 | 0.79 | 0.87 |
| 0.75 | 0.40 | 0.71 | 0.84 |

| Pair | Mean ELF where the density is least |
| --- | --- |
| Ga–Co | 0.40 |
| Ga–Cl | 0.28 |
| Co–Cl | 0.15 |

Its maxima above 0.6 that lie over 0.45 Å from every nucleus mark bonding pairs, lone pairs, or the closed outer shell of an anion or a cation. One this close to a heavy atom can lie inside its core. In a void with almost no density the function is unreliable. Those over 0.5 Å beyond the nearest atom's covalent radius aren't listed. This is the highest beside each site.

| Nearest site | ELF | Fractional position | Distance (Å) | Next nearest | Its distance (Å) |
| --- | --- | --- | --- | --- | --- |
| Cl11 | 0.92 | 0.554 0.571 0.017 | 0.78 | Ga2 | 2.52 |
| Cl14 | 0.92 | 0.679 0.232 0.883 | 0.80 | Ga2 | 2.56 |
| Cl12 | 0.91 | 0.036 0.357 0.933 | 0.77 | Ga2 | 2.59 |
| Cl10 | 0.91 | 0.946 0.411 0.533 | 0.77 | Ga2 | 2.50 |
| Cl2 | 0.91 | 0.089 0.250 0.383 | 0.78 | Cl10 | 2.59 |
| Cl13 | 0.91 | 0.143 0.036 0.583 | 0.78 | Ga4 | 2.70 |
| Cl5 | 0.91 | 0.482 0.125 0.950 | 0.81 | Ga5 | 2.68 |
| Cl18 | 0.91 | 0.946 0.661 0.783 | 0.74 | Ga8 | 2.70 |
| Cl6 | 0.91 | 0.875 0.161 0.483 | 0.79 | Ga9 | 2.70 |
| Cl15 | 0.91 | 0.643 0.393 0.233 | 0.82 | Ga9 | 2.66 |
| Cl8 | 0.91 | 0.196 0.482 0.117 | 0.79 | Ga7 | 2.70 |
| Cl17 | 0.91 | 0.464 0.661 0.283 | 0.77 | Ga7 | 2.69 |
| Cl16 | 0.91 | 0.929 0.875 0.467 | 0.80 | Ga7 | 2.61 |
| Cl4 | 0.91 | 0.625 0.857 0.750 | 0.79 | Ga6 | 2.64 |
| Cl7 | 0.91 | 0.232 0.411 0.533 | 0.76 | Co2 | 2.66 |
| Cl9 | 0.91 | 0.821 0.607 0.083 | 0.79 | Ga8 | 2.62 |
| Cl3 | 0.90 | 0.411 0.518 0.717 | 0.77 | Ga3 | 2.66 |
| Cl1 | 0.90 | 0.589 0.964 0.317 | 0.75 | Ga1 | 2.68 |
| Ga3 | 0.79 | 0.411 0.268 0.783 | 1.52 | Cl12 | 2.89 |
| Ga1 | 0.64 | 0.679 0.571 0.400 | 1.38 | Cl17 | 2.85 |

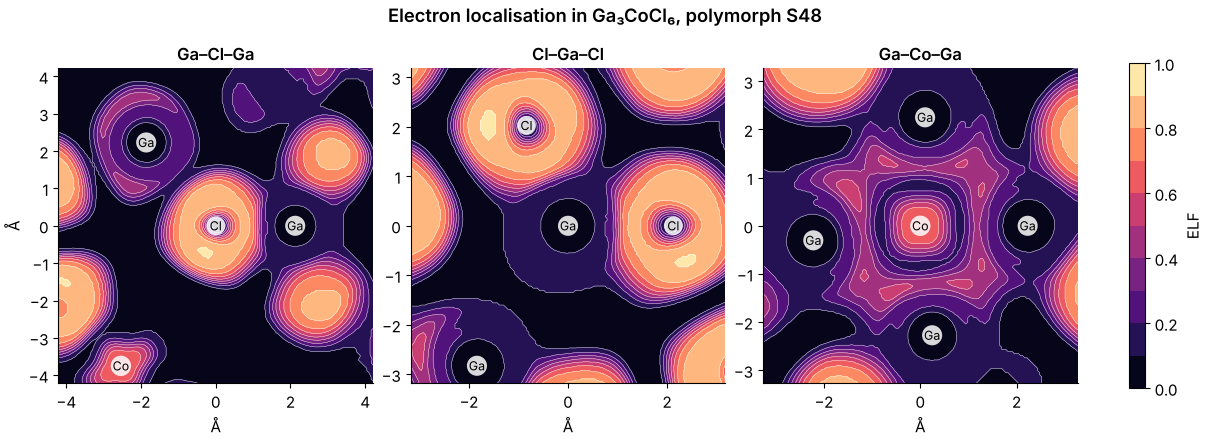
The electron localisation function of the valence electrons in planes through Ga–Cl–Ga, Cl–Ga–Cl and Ga–Co–Ga. Atoms within 0.35 Å of a plane are labelled, and values inside their cores mean nothing. Any specks or ragged edges where the density is low are numerical noise.

VASP averages an electron's electrostatic energy in the smooth density over a small sphere round each nucleus. Between atoms of one element, a lower energy tends to bind the core electrons more tightly. It isn't a core level, which also feels exchange and correlation, and the true shape of the atom's own shells inside its sphere. So calculated core levels can split by more or less. These are VASP's values in eV, with the atoms in order of atomic number.

```
 average (electrostatic) potential at core
       1-150.9263       2-150.9257       3-151.1492       4-150.7309       5-150.9059
       6-150.5376       7-150.7345       8-150.7477       9-150.5545      10-151.0650
      11-151.6800      12-151.8102      13-151.0261      14-151.6604      15-150.6835
      16-150.9632      17-150.9321      18-151.0564      19 -92.2055      20 -94.1781
      21 -93.8915      22-117.7944      23-119.4301      24-117.5967      25-118.4762
      26-118.2136      27-118.3018      28-118.1611      29-118.2351      30-118.0119
```

| Site | Energy at the core (eV) | Below the element's mean (eV) | Madelung potential of the Bader charges (V) | Of the nominal charges (V) |
| --- | --- | --- | --- | --- |
| Ga1 | -117.794 | -0.45 | -7.63 | -11.75 |
| Ga2 | -119.430 | +1.18 | -13.63 | -17.74 |
| Ga3 | -117.597 | -0.65 | -7.24 | -11.38 |
| Ga4 | -118.476 | +0.23 | -4.41 | +1.31 |
| Ga5 | -118.214 | -0.03 | -5.13 | +2.42 |
| Ga6 | -118.302 | +0.06 | -5.65 | +0.43 |
| Ga7 | -118.161 | -0.09 | -6.46 | +1.68 |
| Ga8 | -118.235 | -0.01 | -5.26 | +1.89 |
| Ga9 | -118.012 | -0.23 | -6.43 | +1.11 |
| Co1 | -92.206 | -1.22 | +14.69 | -0.50 |
| Co2 | -94.178 | +0.75 | -11.65 | -23.05 |
| Co3 | -93.891 | +0.47 | -12.00 | -23.47 |
| Cl1 | -150.926 | -0.08 | +5.93 | +10.42 |
| Cl2 | -150.926 | -0.08 | +4.54 | +9.25 |
| Cl3 | -151.149 | +0.14 | +6.60 | +9.64 |
| Cl4 | -150.731 | -0.27 | +5.10 | +5.98 |
| Cl5 | -150.906 | -0.10 | +5.29 | +9.94 |
| Cl6 | -150.538 | -0.47 | +4.40 | +5.46 |
| Cl7 | -150.734 | -0.27 | +5.25 | +10.88 |
| Cl8 | -150.748 | -0.26 | +6.01 | +11.20 |
| Cl9 | -150.554 | -0.45 | +4.41 | +5.90 |
| Cl10 | -151.065 | +0.06 | +4.26 | +1.17 |
| Cl11 | -151.680 | +0.68 | +6.17 | +5.01 |
| Cl12 | -151.810 | +0.81 | +6.55 | +5.70 |
| Cl13 | -151.026 | +0.02 | +5.84 | +9.92 |
| Cl14 | -151.660 | +0.66 | +5.92 | +4.53 |
| Cl15 | -150.684 | -0.32 | +5.90 | +10.07 |
| Cl16 | -150.963 | -0.04 | +5.48 | +9.91 |
| Cl17 | -150.932 | -0.07 | +5.59 | +10.61 |
| Cl18 | -151.056 | +0.05 | +5.71 | +9.20 |

The Madelung potentials are Ewald sums over point charges at the other nuclei. A higher one binds electrons more tightly, but it leaves out the atom's own charge and the shapes of its neighbours, so it need not follow small shifts. Their energy, E = ½ Σ qV, is -2.77 eV per atom with the Bader charges and -5.30 with the nominal ones.

## Thermal expansion and heat capacity of polymorph S48

The phonons here are calculated in the learned interatomic potential that was used for the structure search.

A harmonic crystal doesn't expand. A real one does because its frequencies change with strain, so that straining it can lower the phonons' free energy at the cost of some elastic energy. Two routes are taken. The first expands to first order about the static structure, which gives every direction. The second finds the least of the free energy over several volumes, which also gives the bulk modulus against temperature, but it keeps the static shape of the cell at each volume. Neither includes the change of frequency that the phonons' own amplitudes bring.

### Polymorph S48

The structure (P1, 30 atoms) was taken from DFT and relaxed again in the learned potential, since phonons need a structure at rest in the forces that are used. Its volume went from 24.111 to 24.187 Å³ per atom, a change of 0.3%, and the furthest that an atom moved within the cell was 0.157 Å. The conventional cell is then a = 9.135, b = 9.451 and c = 9.848 Å, with α = 89.4°, β = 71.5° and γ = 65.4°.

The force constants come from moving each of the 30 atoms of the primitive cell by ±0.02 Å along three axes, in a supercell of 1800 atoms whose shortest repeat is 37.0 Å. On a mesh of 8×8×8 wave vectors, which avoids Γ, the frequencies reach 12.99 THz and average 5.00 THz. The lowest is 0.14 THz, so none is imaginary.

The mesh's modes are spread as follows, per atom of the crystal. Each mode is divided among the elements by their shares of its kinetic energy.

| Frequency (THz) | All | Cl | Co | Ga |
| --- | --- | --- | --- | --- |
| 0.00 to 0.43 | 0.0033 | 0.0014 | 0.0004 | 0.0014 |
| 0.43 to 0.87 | 0.0430 | 0.0205 | 0.0041 | 0.0184 |
| 0.87 to 1.30 | 0.1370 | 0.0596 | 0.0076 | 0.0698 |
| 1.30 to 1.73 | 0.1951 | 0.0826 | 0.0099 | 0.1026 |
| 1.73 to 2.16 | 0.1922 | 0.0888 | 0.0100 | 0.0933 |
| 2.16 to 2.60 | 0.2076 | 0.1082 | 0.0124 | 0.0869 |
| 2.60 to 3.03 | 0.1806 | 0.1060 | 0.0179 | 0.0567 |
| 3.03 to 3.46 | 0.1885 | 0.1211 | 0.0184 | 0.0490 |
| 3.46 to 3.90 | 0.1839 | 0.1224 | 0.0167 | 0.0448 |
| 3.90 to 4.33 | 0.1612 | 0.1051 | 0.0152 | 0.0409 |
| 4.33 to 4.76 | 0.1703 | 0.1179 | 0.0141 | 0.0383 |
| 4.76 to 5.20 | 0.1397 | 0.0983 | 0.0124 | 0.0289 |
| 5.20 to 5.63 | 0.1194 | 0.0846 | 0.0101 | 0.0248 |
| 5.63 to 6.06 | 0.1135 | 0.0707 | 0.0123 | 0.0306 |
| 6.06 to 6.49 | 0.1159 | 0.0793 | 0.0148 | 0.0218 |
| 6.49 to 6.93 | 0.0980 | 0.0667 | 0.0165 | 0.0148 |
| 6.93 to 7.36 | 0.0754 | 0.0540 | 0.0111 | 0.0103 |
| 7.36 to 7.79 | 0.0749 | 0.0539 | 0.0089 | 0.0120 |
| 7.79 to 8.23 | 0.0340 | 0.0253 | 0.0015 | 0.0071 |
| 8.23 to 8.66 | 0.0876 | 0.0659 | 0.0044 | 0.0173 |
| 8.66 to 9.09 | 0.1102 | 0.0773 | 0.0077 | 0.0252 |
| 9.09 to 9.53 | 0.0355 | 0.0248 | 0.0036 | 0.0072 |
| 9.53 to 9.96 | 0.0667 | 0.0420 | 0.0088 | 0.0159 |
| 9.96 to 10.39 | 0.0857 | 0.0454 | 0.0211 | 0.0192 |
| 10.39 to 10.82 | 0.0470 | 0.0149 | 0.0203 | 0.0118 |
| 10.82 to 11.26 | 0.0401 | 0.0210 | 0.0039 | 0.0152 |
| 11.26 to 11.69 | 0.0366 | 0.0160 | 0.0066 | 0.0140 |
| 11.69 to 12.12 | 0.0240 | 0.0052 | 0.0093 | 0.0094 |
| 12.56 to 12.99 | 0.0333 | 0.0209 | 0.0001 | 0.0123 |

#### Heat capacity and entropy

With x = hν/kT, a mode adds k·x²eˣ/(eˣ − 1)² to the heat capacity, k[x/(eˣ − 1) − ln(1 − e⁻ˣ)] to the entropy, and hν/2 + kT ln(1 − e⁻ˣ) to the free energy. These are averaged over the mesh, and given per atom. The mean square frequency is 33.98 THz², which corresponds to a Debye temperature of (h/k)·√(5⟨ν²⟩/3) = 361 K.

| T (K) | Free energy (meV) | Energy (meV) | Entropy (k) | Cv (k) | Cv (J/(g K)) |
| --- | --- | --- | --- | --- | --- |
| 0 | 31.00 | 31.00 | 0.0000 | 0.0000 | 0.0000 |
| 30 | 30.79 | 31.49 | 0.2709 | 0.5419 | 0.0937 |
| 40 | 30.47 | 32.07 | 0.4640 | 0.8109 | 0.1402 |
| 50 | 29.98 | 32.88 | 0.6720 | 1.0579 | 0.1829 |
| 75 | 27.96 | 35.73 | 1.2015 | 1.5618 | 0.2701 |
| 100 | 24.83 | 39.51 | 1.7034 | 1.9249 | 0.3329 |
| 125 | 20.66 | 43.95 | 2.1623 | 2.1830 | 0.3775 |
| 150 | 15.54 | 48.86 | 2.5775 | 2.3668 | 0.4093 |
| 200 | 2.84 | 59.60 | 3.2932 | 2.5964 | 0.4490 |
| 250 | −12.66 | 71.09 | 3.8877 | 2.7245 | 0.4711 |
| 300 | −30.53 | 83.01 | 4.3917 | 2.8014 | 0.4845 |
| 350 | −50.41 | 95.19 | 4.8275 | 2.8507 | 0.4930 |
| 400 | −72.05 | 107.55 | 5.2105 | 2.8839 | 0.4987 |
| 450 | −95.25 | 120.03 | 5.5516 | 2.9073 | 0.5028 |
| 500 | −119.84 | 132.59 | 5.8589 | 2.9243 | 0.5057 |
| 600 | −172.71 | 157.90 | 6.3942 | 2.9469 | 0.5096 |
| 700 | −229.82 | 183.36 | 6.8496 | 2.9608 | 0.5120 |
| 800 | −290.59 | 208.91 | 7.2456 | 2.9698 | 0.5136 |
| 900 | −354.56 | 234.53 | 7.5958 | 2.9761 | 0.5147 |
| 1000 | −421.39 | 260.20 | 7.9096 | 2.9806 | 0.5154 |

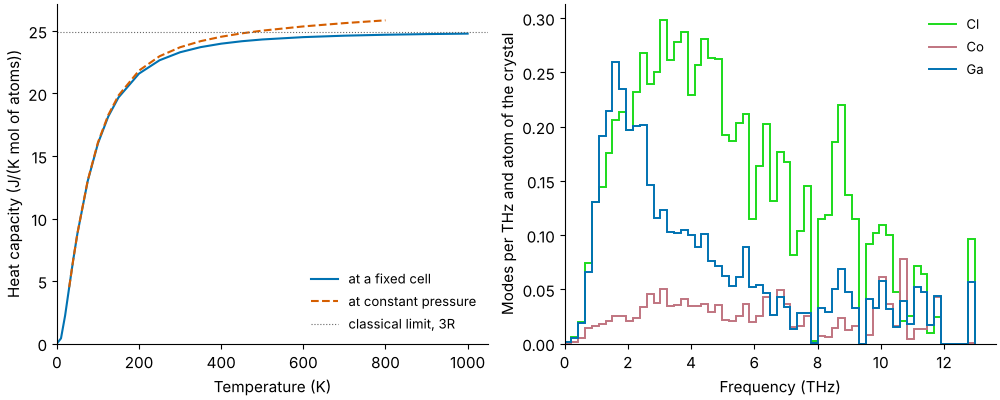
The lattice's heat capacity in S48 (left), and the density of the phonons from which it comes, divided among the elements by their shares of each mode's kinetic energy (right). The curve at constant pressure ends before the strain from warming passes 1.7% in the mean or 3% in one direction.

#### Stiffness

The cell was strained by ±0.6% in each of the six Voigt directions, with shears as engineering strains, and its atoms were relaxed each time. x, y and z are the Cartesian axes in which the conventional cell's unit vectors are a = (1.000, 0.000, 0.000), b = (0.417, 0.909, 0.000), c = (0.317, −0.133, 0.939). Stresses are in GPa, and positive in tension.

| Strain | xx | yy | zz | yz | xz | xy | Energy (meV/atom) | Largest shift (Å) |
| --- | --- | --- | --- | --- | --- | --- | --- | --- |
| +xx | 0.204 | 0.099 | 0.081 | 0.009 | 0.016 | 0.001 | 0.093 | 0.026 |
| −xx | −0.223 | −0.100 | −0.085 | −0.009 | −0.017 | −0.001 | 0.101 | 0.022 |
| +yy | 0.095 | 0.212 | 0.076 | −0.008 | 0.023 | −0.024 | 0.096 | 0.034 |
| −yy | −0.100 | −0.222 | −0.082 | 0.011 | −0.023 | 0.024 | 0.100 | 0.033 |
| +zz | 0.079 | 0.076 | 0.283 | 0.018 | 0.022 | 0.001 | 0.129 | 0.032 |
| −zz | −0.085 | −0.081 | −0.295 | −0.016 | −0.022 | −0.001 | 0.133 | 0.031 |
| +yz | 0.008 | −0.011 | 0.016 | 0.089 | 0.008 | 0.013 | 0.040 | 0.015 |
| −yz | −0.011 | 0.007 | −0.018 | −0.087 | −0.009 | −0.014 | 0.039 | 0.017 |
| +xz | 0.015 | 0.022 | 0.021 | 0.010 | 0.073 | 0.019 | 0.033 | 0.024 |
| −xz | −0.020 | −0.024 | −0.023 | −0.008 | −0.073 | −0.019 | 0.033 | 0.022 |
| +xy | 0.000 | −0.025 | 0.001 | 0.014 | 0.019 | 0.067 | 0.030 | 0.013 |
| −xy | −0.001 | 0.022 | −0.003 | −0.013 | −0.019 | −0.068 | 0.031 | 0.012 |

Each column of the stiffness is the difference between two such stresses over 0.012. So C₁₁ = (0.204 − (−0.223))/0.012 = 35.6 GPa. Making the matrix symmetric and giving it the relaxed structure's symmetry changes no entry by more than 0.2 GPa.

| C (GPa) | xx | yy | zz | yz | xz | xy |
| --- | --- | --- | --- | --- | --- | --- |
| xx | 35.6 | 16.4 | 13.7 | 1.5 | 2.8 | 0.1 |
| yy | 16.4 | 36.1 | 13.1 | −1.6 | 3.8 | −4.0 |
| zz | 13.7 | 13.1 | 48.1 | 2.9 | 3.7 | 0.2 |
| yz | 1.5 | −1.6 | 2.9 | 14.6 | 1.5 | 2.2 |
| xz | 2.8 | 3.8 | 3.7 | 1.5 | 12.2 | 3.2 |
| xy | 0.1 | −4.0 | 0.2 | 2.2 | 3.2 | 11.2 |

Its least eigenvalue is 7.3 GPa, so it resists every strain. Its inverse is the compliance S, and one over the sum of S's upper left nine entries is the static bulk modulus under even pressure, 21.2 GPa.

#### Grüneisen parameters

The force constants were calculated again in each of the twelve strained cells. A mode with eigenvector e and angular frequency ω then has γᵢ = −⟨e|∂D/∂εᵢ|e⟩/(2ω²) = −∂ln ω/∂εᵢ, where D is the dynamical matrix, and its volume parameter is the mean of γ along x, y and z. The optical modes at Γ are these. Modes within 0.005 THz share their mean. No separate long-range electric term is added to the phonons, so the splitting of longitudinal from transverse optical modes is missing at Γ and rough near it.

| Mode | THz | Mostly | γ xx | γ yy | γ zz | γ volume |
| --- | --- | --- | --- | --- | --- | --- |
| 4 | 0.79 | Cl 73% | 5.26 | −1.50 | 3.39 | 2.38 |
| 5 | 1.15 | Ga 60% | 3.95 | 1.95 | 2.58 | 2.82 |
| 6 | 1.20 | Ga 56% | −0.11 | 1.48 | 1.17 | 0.85 |
| 7 | 1.37 | Ga 56% | 3.68 | 0.15 | 0.43 | 1.42 |
| 8 | 1.38 | Ga 54% | 0.84 | 1.73 | 0.84 | 1.14 |
| 9 | 1.48 | Ga 62% | −0.08 | 0.58 | 2.27 | 0.92 |
| 10 | 1.58 | Ga 58% | 2.05 | 2.58 | 2.61 | 2.41 |
| 11 | 1.67 | Ga 73% | 3.46 | −0.71 | −0.50 | 0.75 |
| 12 | 1.76 | Ga 60% | 2.73 | 1.33 | 0.94 | 1.67 |
| 13 | 1.78 | Cl 69% | 1.17 | 1.95 | 1.31 | 1.47 |
| 14 | 1.84 | Ga 51% | 2.87 | 1.42 | 0.22 | 1.50 |
| 15 | 1.96 | Ga 47% | 1.44 | 0.69 | 0.74 | 0.96 |
| 16 | 2.01 | Ga 60% | 2.54 | 2.01 | 2.53 | 2.36 |
| 17 | 2.17 | Ga 49% | 1.51 | 0.93 | 0.59 | 1.01 |
| 18 | 2.27 | Cl 49% | 0.42 | 0.98 | 0.50 | 0.63 |
| 19 | 2.35 | Ga 52% | 1.04 | 1.08 | 1.30 | 1.14 |
| 20 | 2.38 | Cl 48% | 0.86 | 0.94 | 1.23 | 1.01 |
| 21 | 2.42 | Cl 63% | 1.57 | 1.15 | 1.20 | 1.31 |
| 22 | 2.48 | Cl 65% | 1.24 | 1.38 | 0.85 | 1.16 |
| 23 | 2.54 | Ga 53% | 1.21 | 0.94 | 0.87 | 1.01 |
| 24 | 2.68 | Cl 53% | 0.98 | 0.56 | 0.95 | 0.83 |
| 25 | 2.77 | Cl 57% | 0.99 | 0.78 | 0.52 | 0.77 |
| 26 | 2.85 | Cl 74% | 1.37 | 1.51 | 1.22 | 1.37 |
| 27 | 2.93 | Cl 63% | 1.60 | 1.25 | 1.75 | 1.53 |
| 28 | 3.00 | Cl 69% | 1.08 | 0.89 | 1.00 | 0.99 |
| 29 | 3.10 | Cl 52% | 0.82 | 1.15 | 0.89 | 0.95 |
| 30 | 3.13 | Cl 65% | 0.95 | 0.62 | 1.11 | 0.89 |
| 31 | 3.19 | Cl 63% | 1.65 | 1.04 | 1.30 | 1.33 |
| 32 | 3.25 | Cl 67% | 0.99 | 1.13 | 0.68 | 0.93 |
| 33 | 3.29 | Cl 66% | 0.84 | 0.79 | 0.55 | 0.73 |
| 34 | 3.38 | Cl 69% | 1.15 | 1.54 | 0.95 | 1.21 |
| 35 | 3.47 | Cl 53% | 0.58 | 0.68 | 0.49 | 0.58 |
| 36 | 3.50 | Cl 71% | 1.08 | 1.24 | 0.87 | 1.07 |
| 37 | 3.62 | Cl 65% | 1.07 | 0.54 | 1.28 | 0.96 |
| 38 | 3.69 | Cl 71% | 1.41 | 0.66 | 0.74 | 0.93 |
| 39 | 3.72 | Cl 60% | 1.25 | 0.70 | 0.90 | 0.95 |
| 40 | 3.87 | Cl 60% | 0.66 | 0.18 | 0.88 | 0.57 |
| 41 | 3.91 | Cl 60% | 0.50 | 0.77 | 0.93 | 0.73 |
| 42 | 3.98 | Cl 66% | 0.67 | 0.35 | 0.79 | 0.61 |
| 43 | 4.00 | Cl 76% | 0.57 | 0.83 | 0.89 | 0.76 |
| 44 | 4.25 | Cl 78% | 1.24 | 0.48 | 0.93 | 0.89 |
| 45 | 4.28 | Cl 65% | 0.97 | 0.95 | 0.62 | 0.84 |
| 46 | 4.37 | Cl 65% | 0.52 | 0.47 | 0.38 | 0.46 |
| 47 | 4.42 | Cl 74% | 1.32 | 0.36 | 0.53 | 0.74 |
| 48 | 4.50 | Cl 73% | 0.77 | 0.50 | 0.91 | 0.73 |
| 49 | 4.56 | Cl 54% | 0.59 | 0.32 | 0.65 | 0.52 |
| 50 | 4.65 | Cl 78% | 0.44 | 0.62 | 0.97 | 0.68 |
| 51 | 4.81 | Cl 71% | 0.76 | 0.90 | 0.64 | 0.77 |
| 52 | 4.89 | Cl 58% | 0.37 | 0.85 | 0.20 | 0.48 |
| 53 | 5.00 | Cl 67% | 0.50 | 0.64 | 0.83 | 0.66 |
| 54 | 5.03 | Cl 75% | 1.47 | 1.08 | 1.31 | 1.29 |
| 55 | 5.37 | Cl 73% | 0.66 | 0.46 | 0.70 | 0.60 |
| 56 | 5.38 | Cl 66% | 0.72 | 0.32 | 0.74 | 0.60 |
| 57 | 5.48 | Cl 79% | 0.41 | 1.60 | −0.02 | 0.67 |
| 58 | 5.66 | Cl 60% | 1.34 | 0.45 | 0.94 | 0.91 |
| 59 | 5.71 | Cl 65% | 1.17 | 0.77 | 0.90 | 0.95 |
| 60 | 5.78 | Cl 54% | 0.75 | 0.83 | 0.76 | 0.78 |
| 61 | 5.85 | Cl 74% | 1.05 | 0.00 | 0.39 | 0.48 |
| 62 | 6.13 | Cl 67% | 0.99 | −0.08 | 0.71 | 0.54 |
| 63 | 6.28 | Cl 66% | 1.38 | 0.64 | 0.39 | 0.80 |
| 64 | 6.42 | Cl 59% | 0.54 | 0.96 | 0.35 | 0.62 |
| 65 | 6.44 | Cl 75% | 0.59 | 0.86 | 0.49 | 0.65 |
| 66 | 6.67 | Cl 72% | 0.43 | 0.87 | 1.05 | 0.78 |
| 67 | 6.73 | Cl 78% | 0.68 | 0.91 | 0.48 | 0.69 |
| 68 | 6.86 | Cl 57% | 1.04 | 1.16 | 0.17 | 0.79 |
| 69 | 7.06 | Cl 73% | −0.05 | 0.00 | 1.29 | 0.42 |
| 70 | 7.12 | Cl 73% | 1.05 | 0.97 | 0.64 | 0.89 |
| 71 | 7.46 | Cl 65% | 0.03 | 0.37 | 1.69 | 0.70 |
| 72 | 7.58 | Cl 75% | 1.11 | 0.90 | 0.39 | 0.80 |
| 73 | 8.07 | Cl 76% | 0.90 | 0.38 | 1.39 | 0.89 |
| 74 | 8.29 | Cl 80% | 0.41 | 0.72 | 0.49 | 0.54 |
| 75 | 8.51 | Cl 80% | 0.22 | 0.61 | 0.88 | 0.57 |
| 76 | 8.60 | Cl 73% | 0.17 | 0.02 | 1.40 | 0.53 |
| 77 | 8.66 | Cl 69% | 0.62 | 0.26 | 0.26 | 0.38 |
| 78 | 8.77 | Cl 70% | 0.50 | 0.27 | 0.51 | 0.43 |
| 79 | 9.03 | Cl 68% | 0.35 | 0.51 | 0.27 | 0.38 |
| 80 | 9.20 | Cl 71% | 0.07 | 0.49 | 0.84 | 0.47 |
| 81 | 9.76 | Cl 68% | 0.37 | 0.33 | 0.36 | 0.35 |
| 82 | 9.80 | Cl 64% | 0.54 | 0.43 | 0.84 | 0.61 |
| 83 | 10.02 | Co 46% | 0.49 | 0.53 | 0.73 | 0.58 |
| 84 | 10.07 | Cl 50% | 0.47 | 0.44 | 0.39 | 0.43 |
| 85 | 10.38 | Cl 89% | 0.17 | 0.16 | 0.12 | 0.15 |
| 86 | 10.55 | Co 66% | 0.50 | 0.86 | 1.02 | 0.79 |
| 87 | 11.11 | Cl 49% | 0.43 | 0.37 | 0.54 | 0.45 |
| 88 | 11.25 | Cl 55% | 0.42 | 0.31 | 0.57 | 0.43 |
| 89 | 11.59 | Ga 40% | 0.56 | 0.16 | 0.28 | 0.33 |
| 90 | 12.88 | Cl 63% | 0.36 | 0.58 | 0.28 | 0.41 |

Over the whole mesh, with the branches numbered by frequency at each wave vector:

| Branch | Range (THz) | Mean γ | Its standard deviation | Heat capacity at 300 K (k) | Mostly |
| --- | --- | --- | --- | --- | --- |
| 1 | 0.14 to 0.94 | 1.10 | 0.75 | 0.999 | Cl 48% |
| 2 | 0.18 to 1.04 | 1.02 | 0.73 | 0.998 | Cl 46% |
| 3 | 0.35 to 1.11 | 1.50 | 0.79 | 0.998 | Cl 47% |
| 4 | 0.81 to 1.24 | 1.85 | 0.74 | 0.997 | Ga 54% |
| 5 | 1.12 to 1.31 | 1.27 | 0.77 | 0.997 | Ga 54% |
| 6 | 1.20 to 1.39 | 1.08 | 0.47 | 0.996 | Ga 52% |
| 7 | 1.28 to 1.48 | 1.25 | 0.59 | 0.996 | Ga 54% |
| 8 | 1.36 to 1.55 | 1.44 | 0.42 | 0.995 | Ga 50% |
| 9 | 1.46 to 1.61 | 1.43 | 0.43 | 0.995 | Ga 55% |
| 10 | 1.54 to 1.67 | 1.23 | 0.34 | 0.994 | Ga 54% |
| 11 | 1.61 to 1.73 | 1.22 | 0.32 | 0.994 | Ga 52% |
| 12 | 1.68 to 1.79 | 1.37 | 0.33 | 0.994 | Ga 51% |
| 13 | 1.74 to 1.87 | 1.30 | 0.32 | 0.993 | Ga 49% |
| 14 | 1.82 to 1.95 | 1.38 | 0.41 | 0.992 | Ga 49% |
| 15 | 1.88 to 2.05 | 1.31 | 0.37 | 0.992 | Ga 47% |
| 16 | 1.97 to 2.13 | 1.32 | 0.31 | 0.991 | Ga 50% |
| 17 | 2.03 to 2.20 | 1.27 | 0.34 | 0.991 | Cl 49% |
| 18 | 2.10 to 2.29 | 1.26 | 0.29 | 0.990 | Cl 49% |
| 19 | 2.19 to 2.34 | 1.12 | 0.35 | 0.989 | Cl 50% |
| 20 | 2.26 to 2.40 | 1.08 | 0.22 | 0.988 | Cl 53% |
| 21 | 2.35 to 2.46 | 1.14 | 0.19 | 0.988 | Cl 53% |
| 22 | 2.39 to 2.52 | 1.17 | 0.17 | 0.987 | Cl 54% |
| 23 | 2.47 to 2.62 | 1.08 | 0.20 | 0.986 | Cl 53% |
| 24 | 2.52 to 2.73 | 0.88 | 0.21 | 0.986 | Cl 51% |
| 25 | 2.61 to 2.77 | 0.98 | 0.21 | 0.985 | Cl 57% |
| 26 | 2.69 to 2.87 | 1.04 | 0.20 | 0.984 | Cl 58% |
| 27 | 2.74 to 2.93 | 1.08 | 0.18 | 0.983 | Cl 60% |
| 28 | 2.87 to 3.01 | 1.10 | 0.14 | 0.982 | Cl 63% |
| 29 | 2.94 to 3.10 | 1.04 | 0.15 | 0.981 | Cl 61% |
| 30 | 3.02 to 3.16 | 1.07 | 0.20 | 0.980 | Cl 63% |
| 31 | 3.08 to 3.23 | 0.96 | 0.15 | 0.979 | Cl 63% |
| 32 | 3.17 to 3.29 | 0.93 | 0.13 | 0.978 | Cl 65% |
| 33 | 3.22 to 3.36 | 0.94 | 0.14 | 0.977 | Cl 66% |
| 34 | 3.30 to 3.47 | 0.92 | 0.15 | 0.976 | Cl 65% |
| 35 | 3.39 to 3.55 | 0.94 | 0.14 | 0.975 | Cl 65% |
| 36 | 3.48 to 3.63 | 1.01 | 0.16 | 0.974 | Cl 66% |
| 37 | 3.57 to 3.68 | 0.90 | 0.17 | 0.972 | Cl 68% |
| 38 | 3.64 to 3.76 | 0.92 | 0.15 | 0.971 | Cl 69% |
| 39 | 3.72 to 3.84 | 0.84 | 0.16 | 0.970 | Cl 66% |
| 40 | 3.82 to 3.96 | 0.77 | 0.14 | 0.969 | Cl 63% |
| 41 | 3.88 to 4.02 | 0.67 | 0.13 | 0.967 | Cl 62% |
| 42 | 3.97 to 4.12 | 0.71 | 0.13 | 0.966 | Cl 65% |
| 43 | 4.01 to 4.22 | 0.72 | 0.11 | 0.964 | Cl 64% |
| 44 | 4.18 to 4.31 | 0.70 | 0.09 | 0.963 | Cl 66% |
| 45 | 4.26 to 4.38 | 0.76 | 0.12 | 0.961 | Cl 71% |
| 46 | 4.34 to 4.45 | 0.63 | 0.11 | 0.960 | Cl 66% |
| 47 | 4.40 to 4.51 | 0.65 | 0.11 | 0.959 | Cl 68% |
| 48 | 4.48 to 4.60 | 0.66 | 0.11 | 0.957 | Cl 70% |
| 49 | 4.53 to 4.74 | 0.62 | 0.10 | 0.956 | Cl 72% |
| 50 | 4.63 to 4.81 | 0.63 | 0.10 | 0.954 | Cl 71% |
| 51 | 4.73 to 4.91 | 0.76 | 0.14 | 0.952 | Cl 73% |
| 52 | 4.82 to 4.98 | 0.77 | 0.16 | 0.950 | Cl 71% |
| 53 | 4.90 to 5.08 | 0.86 | 0.18 | 0.948 | Cl 69% |
| 54 | 5.03 to 5.18 | 0.83 | 0.09 | 0.946 | Cl 69% |
| 55 | 5.17 to 5.37 | 0.71 | 0.12 | 0.943 | Cl 70% |
| 56 | 5.30 to 5.47 | 0.71 | 0.07 | 0.940 | Cl 73% |
| 57 | 5.39 to 5.61 | 0.70 | 0.09 | 0.938 | Cl 70% |
| 58 | 5.51 to 5.70 | 0.75 | 0.11 | 0.935 | Cl 68% |
| 59 | 5.62 to 5.78 | 0.82 | 0.07 | 0.934 | Cl 65% |
| 60 | 5.72 to 5.94 | 0.71 | 0.10 | 0.931 | Cl 58% |
| 61 | 5.84 to 6.06 | 0.65 | 0.10 | 0.928 | Cl 62% |
| 62 | 6.02 to 6.24 | 0.61 | 0.07 | 0.923 | Cl 66% |
| 63 | 6.18 to 6.36 | 0.67 | 0.05 | 0.920 | Cl 68% |
| 64 | 6.31 to 6.44 | 0.75 | 0.06 | 0.917 | Cl 68% |
| 65 | 6.43 to 6.53 | 0.64 | 0.06 | 0.915 | Cl 74% |
| 66 | 6.64 to 6.77 | 0.76 | 0.03 | 0.910 | Cl 70% |
| 67 | 6.73 to 6.86 | 0.70 | 0.07 | 0.907 | Cl 66% |
| 68 | 6.85 to 7.06 | 0.66 | 0.09 | 0.904 | Cl 65% |
| 69 | 7.05 to 7.11 | 0.48 | 0.04 | 0.900 | Cl 72% |
| 70 | 7.13 to 7.49 | 0.88 | 0.08 | 0.894 | Cl 74% |
| 71 | 7.45 to 7.68 | 0.72 | 0.05 | 0.887 | Cl 70% |
| 72 | 7.58 to 7.81 | 0.70 | 0.04 | 0.883 | Cl 74% |
| 73 | 8.06 to 8.22 | 0.89 | 0.06 | 0.870 | Cl 75% |
| 74 | 8.27 to 8.44 | 0.60 | 0.03 | 0.864 | Cl 77% |
| 75 | 8.49 to 8.62 | 0.52 | 0.03 | 0.858 | Cl 76% |
| 76 | 8.61 to 8.71 | 0.44 | 0.06 | 0.854 | Cl 72% |
| 77 | 8.66 to 8.76 | 0.39 | 0.05 | 0.853 | Cl 70% |
| 78 | 8.76 to 9.00 | 0.46 | 0.08 | 0.848 | Cl 71% |
| 79 | 8.94 to 9.12 | 0.40 | 0.05 | 0.843 | Cl 69% |
| 80 | 9.17 to 9.29 | 0.51 | 0.04 | 0.837 | Cl 70% |
| 81 | 9.70 to 9.76 | 0.49 | 0.04 | 0.821 | Cl 65% |
| 82 | 9.78 to 9.85 | 0.44 | 0.04 | 0.818 | Cl 61% |
| 83 | 9.98 to 10.07 | 0.38 | 0.08 | 0.811 | Cl 57% |
| 84 | 10.06 to 10.35 | 0.62 | 0.10 | 0.805 | Co 42% |
| 85 | 10.37 to 10.50 | 0.21 | 0.09 | 0.798 | Cl 78% |
| 86 | 10.56 to 10.85 | 0.73 | 0.06 | 0.788 | Co 57% |
| 87 | 10.96 to 11.22 | 0.40 | 0.03 | 0.775 | Cl 53% |
| 88 | 11.22 to 11.38 | 0.44 | 0.03 | 0.767 | Cl 52% |
| 89 | 11.59 to 11.88 | 0.37 | 0.03 | 0.752 | Ga 39% |
| 90 | 12.88 to 12.99 | 0.40 | 0.00 | 0.709 | Cl 63% |

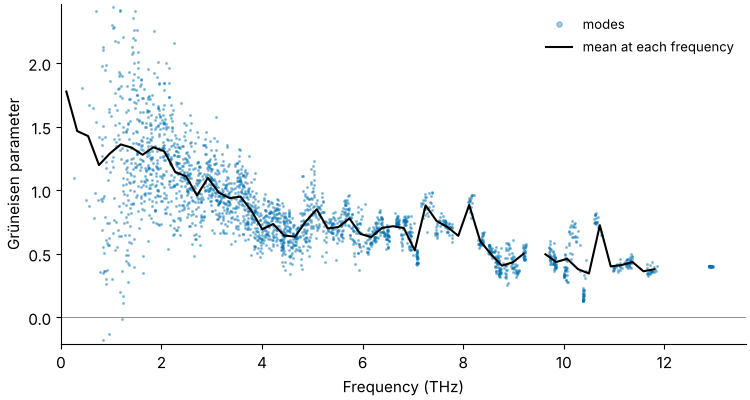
The volume Grüneisen parameters of 2,500 modes of S48 picked at random from the mesh, of which 16 lie outside the plot. A positive one softens as the crystal swells. Modes with a negative one hold 0.2% of the heat capacity at 300 K.

#### Expansion to first order

Warming at a fixed cell builds up a thermal pressure, positive in compression, whose slope with temperature is Σ c·γᵢ/V over the modes, where c is a mode's heat capacity. Letting the cell yield turns that into α = S·Σ c·γ/V. At 300 K, Cv = 2.8014 k per atom and V = 24.187 Å³ per atom, so Cv/V = 1.5991 MPa/K.

| Direction | γ, weighted by heat capacity | Thermal pressure's slope (MPa/K) | α (10⁻⁶/K) |
| --- | --- | --- | --- |
| xx | 1.009 | 1.613 | 33.98 |
| yy | 0.760 | 1.216 | 11.44 |
| zz | 0.843 | 1.349 | 15.18 |
| yz | −0.025 | −0.040 | −8.69 |
| xz | 0.168 | 0.269 | 7.40 |
| xy | −0.029 | −0.046 | −1.00 |

The first three add up to a volume coefficient of 60.6×10⁻⁶/K, and the shears are engineering strains. The tensor's principal values are 8.5, 17.4, 34.8×10⁻⁶/K. Zero-point motion alone swells the static cell by 0.62% in volume. The heat capacity at constant pressure adds T·V·α·C·α, which is 0.0481 k per atom at 300 K.

| T (K) | γ = αBV/Cv | α along a (10⁻⁶/K) | along b | along c | α volume | Volume over the static one (%) | Cp (J/(K mol of atoms)) |
| --- | --- | --- | --- | --- | --- | --- | --- |
| 30 | 1.129 | 12.26 | 3.20 | 6.45 | 16.47 | 0.634 | 4.509 |
| 40 | 1.070 | 16.27 | 4.94 | 8.72 | 23.35 | 0.654 | 6.751 |
| 50 | 1.022 | 19.42 | 6.42 | 10.52 | 29.11 | 0.680 | 8.813 |
| 75 | 0.942 | 24.80 | 9.13 | 13.72 | 39.60 | 0.767 | 13.031 |
| 100 | 0.894 | 27.98 | 10.92 | 15.80 | 46.33 | 0.875 | 16.085 |
| 125 | 0.864 | 29.96 | 12.15 | 17.19 | 50.79 | 0.997 | 18.270 |
| 150 | 0.845 | 31.25 | 13.00 | 18.16 | 53.82 | 1.128 | 19.839 |
| 200 | 0.822 | 32.74 | 14.05 | 19.33 | 57.47 | 1.407 | 21.829 |
| 250 | 0.810 | 33.53 | 14.63 | 19.96 | 59.44 | 1.700 | 22.974 |
| 300 | 0.804 | 33.98 | 14.98 | 20.34 | 60.61 | 2.000 | 23.693 |
| 350 | 0.799 | 34.27 | 15.21 | 20.58 | 61.35 | 2.305 | 24.180 |
| 400 | 0.797 | 34.46 | 15.36 | 20.74 | 61.85 | 2.613 | 24.533 |
| 450 | 0.795 | 34.60 | 15.46 | 20.85 | 62.20 | 2.924 | 24.803 |
| 500 | 0.793 | 34.69 | 15.54 | 20.93 | 62.45 | 3.235 | 25.020 |
| 600 | 0.791 | 34.82 | 15.64 | 21.04 | 62.78 | 3.862 | 25.357 |
| 700 | 0.790 | 34.90 | 15.70 | 21.11 | 62.99 | 4.490 | 25.621 |
| 800 | 0.789 | 34.95 | 15.74 | 21.15 | 63.12 | 5.121 | 25.845 |

Under 30 K the mesh is too coarse for the few modes that count. By 900 K the strain from warming has passed 1.7% in the mean or 3% in one direction, and a theory of first order gives no value.

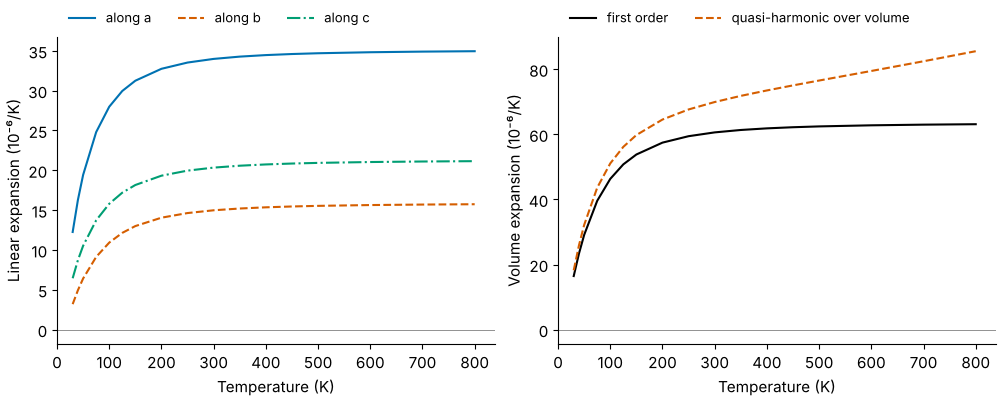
The coefficients of thermal expansion of S48, along the conventional cell's axes to first order (left) and of its volume (right). The first-order curves end before the strain from warming passes 1.7% in the mean or 3% in one direction. The quasi-harmonic curve ends where its least free energy leaves the volumes in the fit, or at 1,000 K.

#### The quasi-harmonic approximation over volume

At each of these volumes the cell's shape and the atoms were relaxed in the static potential, and the phonons were calculated again. Energies are in meV per atom, the static one being measured from the static minimum.

| Change (%) | Volume (Å³/atom) | Static energy | Static pressure (GPa) | Lowest mode (THz) | Mean (THz) | Phonons' free energy at 0 K | 300 K | 600 K | 900 K | In the fit |
| --- | --- | --- | --- | --- | --- | --- | --- | --- | --- | --- |
| −3.5 | 23.341 | 2.13 | 0.843 | 0.14 | 5.122 | 31.77 | −28.05 | −167.93 | −347.44 | yes |
| −2.0 | 23.704 | 0.67 | 0.455 | 0.15 | 5.064 | 31.41 | −29.26 | −170.26 | −350.92 | yes |
| −1.0 | 23.946 | 0.16 | 0.219 | 0.14 | 5.031 | 31.21 | −29.85 | −171.40 | −352.61 | yes |
| 0.0 | 24.187 | 0.00 | 0.000 | 0.14 | 4.997 | 31.00 | −30.53 | −172.70 | −354.56 | yes |
| 1.0 | 24.429 | 0.15 | −0.203 | 0.14 | 4.965 | 30.80 | −31.20 | −174.01 | −356.51 | yes |
| 2.0 | 24.671 | 0.61 | −0.395 | 0.14 | 4.935 | 30.61 | −31.80 | −175.17 | −358.23 | yes |
| 3.5 | 25.034 | 1.81 | −0.659 | 0.14 | 4.890 | 30.33 | −32.78 | −177.07 | −361.07 | yes |
| 5.0 | 25.397 | 3.57 | −0.897 | 0.14 | 4.845 | 30.06 | −33.83 | −179.11 | −364.11 | yes |
| 7.0 | 25.881 | 6.71 | −1.172 | 0.13 | 4.793 | 29.73 | −35.07 | −181.53 | −367.72 | yes |
| 9.5 | 26.485 | 10.70 | −1.247 | 0.11 | 4.778 | 29.64 | −35.73 | −182.85 | −369.70 | no |

Modes that are imaginary or under 0.1 THz are left out of the sums, and take their entropy with them. So the fit uses the longest run of volumes round the static one in which a real lowest mode keeps a third of its frequency, the share that is left out changes by under 0.05%, the cell relaxed, and the results lie on smooth curves.

The static energy is fitted by a third-order Birch–Murnaghan curve, which gives the calculated pressures within 0.01 GPa, and the phonons' free energy by a parabola, which misses it at 300 K by at most 0.101 meV per atom. Their sum F is least at the equilibrium volume. There B = V·∂²F/∂V², α = (∂s/∂V)/B with s the entropy, and Cp = Cv + T·V·B·α².

| T (K) | Volume (Å³/atom) | B (GPa) | α volume (10⁻⁶/K) | The same to first order | Cp (J/(K mol of atoms)) |
| --- | --- | --- | --- | --- | --- |
| 0 | 24.3435 | 20.9 | 0.0 | 0.0 | 0.000 |
| 50 | 24.3612 | 20.7 | 32.2 | 29.1 | 8.871 |
| 75 | 24.3841 | 20.6 | 43.6 | 39.6 | 13.092 |
| 100 | 24.4133 | 20.4 | 51.1 | 46.3 | 16.146 |
| 125 | 24.4463 | 20.3 | 56.2 | 50.8 | 18.328 |
| 150 | 24.4819 | 20.1 | 59.8 | 53.8 | 19.894 |
| 200 | 24.5581 | 19.8 | 64.6 | 57.5 | 21.880 |
| 250 | 24.6400 | 19.4 | 67.7 | 59.4 | 23.024 |
| 300 | 24.7244 | 19.1 | 69.9 | 60.6 | 23.746 |
| 350 | 24.8127 | 18.7 | 71.8 | 61.4 | 24.240 |
| 400 | 24.9028 | 18.4 | 73.5 | 61.8 | 24.603 |
| 450 | 24.9955 | 18.0 | 75.1 | 62.2 | 24.886 |
| 500 | 25.0901 | 17.7 | 76.5 | 62.4 | 25.121 |
| 600 | 25.2870 | 17.0 | 79.5 | 62.8 | 25.503 |
| 700 | 25.4927 | 16.3 | 82.5 | 63.0 | 25.826 |
| 800 | 25.7073 | 15.6 | 85.6 | 63.1 | 26.124 |

By 900 K the least free energy has left the volumes in the fit, and no value is given.

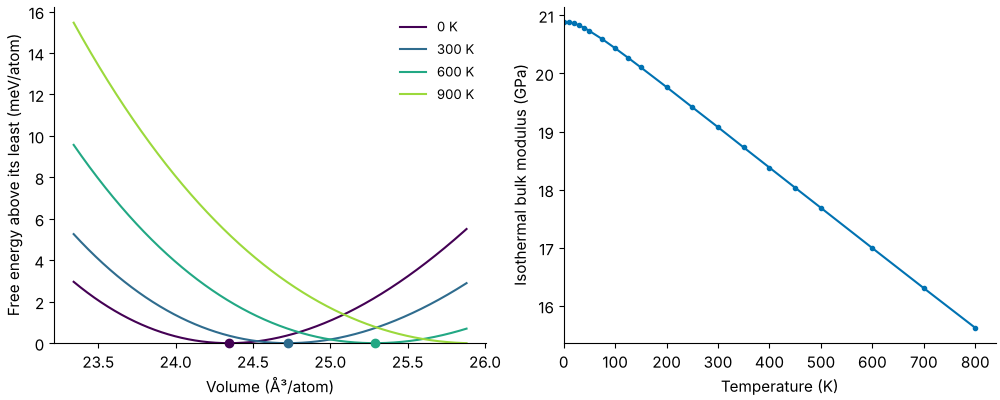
The fitted quasi-harmonic free energy of S48 against volume, each curve measured from its own lowest value, with a dot on each minimum that lies inside the range (left). The bulk modulus is the curvature at the minimum (right).

#### Error bars

The first-order calculation was repeated with a supercell of 720 atoms, a mesh of 6×6×6 and strains of ±1.0%. Its lowest mode is 0.06 THz. At 300 K the two runs give the following.

| Run | α along a (10⁻⁶/K) | along b | along c | α volume | γ = αBV/Cv | Static B (GPa) | Cp (J/(K mol of atoms)) | Entropy (J/(K mol of atoms)) |
| --- | --- | --- | --- | --- | --- | --- | --- | --- |
| Main | 33.98 | 14.98 | 20.34 | 60.61 | 0.80 | 21.20 | 23.69 | 36.51 |
| Repeated | 28.05 | 12.80 | 19.83 | 56.07 | 0.74 | 21.16 | 23.63 | 36.51 |

The fit over volume was repeated without an outer volume.

| Fit | B (GPa) | α volume (10⁻⁶/K) |
| --- | --- | --- |
| All volumes | 19.07 | 69.94 |
| Without the smallest | 18.55 | 71.01 |
| Without the largest | 19.22 | 69.04 |

| Value | Source | Arithmetic | Change |
| --- | --- | --- | --- |
| Volume expansion, first order (10⁻⁶/K) | supercell, mesh and strain | 56.07 − 60.61 | −4.54 |
| Volume expansion, first order (10⁻⁶/K) | the two theories | 69.94 − 60.61 | 9.33 |
| Volume expansion, quasi-harmonic over volume (10⁻⁶/K) | the two theories | 60.61 − 69.94 | −9.33 |
| Volume expansion, quasi-harmonic over volume (10⁻⁶/K) | the fit's range | 71.01 − 69.94 | 1.07 |
| Grüneisen parameter, αBV/Cv | supercell, mesh and strain | 0.74 − 0.80 | −0.06 |
| Grüneisen parameter, αBV/Cv | the two theories | 9.33 × 0.0133, which is BV/Cv in 10⁶ K | 0.12 |
| Cp (J/(K mol of atoms)) | supercell, mesh and strain | 23.63 − 23.69 | −0.06 |
| Cp (J/(K mol of atoms)) | the expansion's bar | 2 × 10.38/60.61 × 0.40, which is Cp − Cv | 0.14 |
| Vibrational entropy (J/(K mol of atoms)) | supercell, mesh and strain | 36.51 − 36.51 | 0.00 |
| Static bulk modulus (GPa) | supercell, mesh and strain | 21.16 − 21.20 | −0.04 |
| Bulk modulus, quasi-harmonic over volume (GPa) | the fit's range | 18.55 − 19.07 | −0.52 |

A value's bar is the root of the sum of the squares of its changes, and at least one in the last place that is printed.

### The polymorph's values

| At 300 K | Value | Error bar | The bar covers |
| --- | --- | --- | --- |
| Volume expansion, first order (10⁻⁶/K) | 60.6 | ±10.4 | supercell, mesh and strain; the two theories |
| Volume expansion, quasi-harmonic over volume (10⁻⁶/K) | 69.9 | ±9.4 | the two theories; the fit's range |
| Grüneisen parameter, αBV/Cv | 0.80 | ±0.13 | supercell, mesh and strain; the two theories |
| Cp (J/(K mol of atoms)) | 23.69 | ±0.15 | supercell, mesh and strain; the expansion's bar |
| Vibrational entropy (J/(K mol of atoms)) | 36.51 | ±0.01 | supercell, mesh and strain |
| Static bulk modulus (GPa) | 21.2 | ±0.1 | supercell, mesh and strain |
| Bulk modulus, quasi-harmonic over volume (GPa) | 19.1 | ±0.5 | the fit's range |
| Cp (J/(g K)) | 0.493 | ±0.003 | supercell, mesh and strain; the expansion's bar |
| Debye temperature of the hot limit, from the mean square frequency (K) | 361 | not calculated | nothing |

The linear expansion of S48 at 300 K, to first order and in 10⁻⁶/K, is:

| Run | Along a | Along b | Along c | Least principal value | Middle | Greatest |
| --- | --- | --- | --- | --- | --- | --- |
| Main | 34.0 | 15.0 | 20.3 | 8.5 | 17.4 | 34.8 |
| Repeated with other settings | 28.1 | 12.8 | 19.8 | 10.5 | 16.3 | 29.2 |

As a test, six supercells were drawn from the harmonic phonons' own distribution of displacements, with zero-point motion. This is the rms force that the harmonic constants miss in them, as a share of the whole, at the first of 100, 300 and 600 K where it passes 40%. The test's supercell is smaller than the phonons', and has harmonic constants of its own. A large share need not shift an element's mean frequency much.

| T (K) | All atoms of S48 | Cl | Co | Ga |
| --- | --- | --- | --- | --- |
| 600 | 44% | 45% | 40% | 43% |

No bar covers anharmonicity beyond the quasi-harmonic level or the functional's error. The potential has no spins, so magnetic order, its heat capacity and its coupling to the lattice are left out. In S48 44% of the rms force at 600 K isn't harmonic, so its values at that temperature and above are rough. No separate long-range electric term is added to the phonons, so the splitting of longitudinal from transverse optical modes is missing at Γ and rough near it. Values above room temperature assume that the phase survives.

## Inelastic neutron scattering of polymorph S48

The phonons here are calculated in the learned interatomic potential that was used for the structure search.

A neutron that creates a phonon loses that phonon's energy, so the scattering at each momentum transfer Q maps the spectrum. For one mode of angular frequency ω and eigenvector e, the strength is |Σ b·exp(−Q·U·Q/2)·(Q·e)/√m|²·(n + 1)·ħ/(2ω). Σ runs over the primitive cell's N atoms, b is the natural element's coherent scattering length in pymatgen's table, U the atom's mean square displacement, m its mass and n the mode's occupation. The dynamical matrix is taken at Q with the atoms' positions in its phases, so e already holds the phase factor through which the atoms interfere. S(Q, E) is the sum of the strengths in an energy bin, averaged over the directions of Q, and divided by N and by the bin's width. Modes under 0.1 THz are left out.

### Polymorph S48

The phonons are the learned potential's, from a supercell of 1800 atoms. In each of 40 shells of Q, 0.25 1/Å thick, 100 vectors were drawn at random. The table gives S(Q, E) in thousandths of fm² per meV and atom, averaged over ranges of Q in 1/Å. Empty rows are skipped. Below the optical modes the scattering comes from few of the vectors, and is the least sure. Warming fills the low modes, but its thermal factor also weakens every one-phonon line, so the warm spectrum can lie under the cold one at high energies.

| Energy (meV) | 20 K, Q 0 to 2 | 20 K, Q 2 to 4 | 20 K, Q 4 to 6 | 20 K, Q 6 to 8 | 20 K, Q 8 to 10 | 300 K, Q 2 to 10 |
| --- | --- | --- | --- | --- | --- | --- |
| 0.0 to 1.4 | 0.9 | 12.4 | 44.2 | 59.9 | 90.2 | 261.1 |
| 1.4 to 2.8 | 2.9 | 59.6 | 194.4 | 257.9 | 426.5 | 788.4 |
| 2.8 to 4.2 | 12.1 | 164.8 | 418.5 | 749.2 | 1071.8 | 1404.9 |
| 4.2 to 5.6 | 16.2 | 179.9 | 429.3 | 769.6 | 1042.1 | 1055.5 |
| 5.6 to 7.0 | 17.6 | 175.2 | 411.9 | 719.4 | 990.1 | 806.2 |
| 7.0 to 8.4 | 17.0 | 148.0 | 357.9 | 620.2 | 874.8 | 633.4 |
| 8.4 to 9.8 | 13.6 | 127.7 | 314.1 | 546.8 | 778.6 | 519.0 |
| 9.8 to 11.2 | 13.0 | 117.1 | 277.9 | 491.7 | 712.6 | 427.1 |
| 11.2 to 12.6 | 12.2 | 103.1 | 244.1 | 419.0 | 633.0 | 337.0 |
| 12.6 to 14.0 | 12.4 | 98.4 | 231.3 | 411.9 | 591.0 | 301.2 |
| 14.0 to 15.4 | 11.5 | 85.3 | 216.5 | 364.3 | 532.2 | 250.5 |
| 15.4 to 16.8 | 9.5 | 70.4 | 176.7 | 307.3 | 424.4 | 195.1 |
| 16.8 to 18.2 | 8.0 | 62.6 | 151.0 | 258.9 | 384.6 | 164.8 |
| 18.2 to 19.6 | 8.8 | 61.5 | 162.0 | 292.8 | 435.6 | 173.0 |
| 19.6 to 20.9 | 7.5 | 54.3 | 127.9 | 218.9 | 330.9 | 130.6 |
| 20.9 to 22.3 | 5.0 | 35.8 | 87.4 | 158.8 | 239.4 | 89.9 |
| 22.3 to 23.7 | 6.3 | 42.2 | 106.4 | 186.9 | 290.2 | 106.2 |
| 23.7 to 25.1 | 3.4 | 24.3 | 60.0 | 105.6 | 152.1 | 59.0 |
| 25.1 to 26.5 | 5.2 | 29.5 | 75.3 | 138.5 | 202.8 | 74.4 |
| 26.5 to 27.9 | 4.2 | 22.0 | 58.6 | 103.3 | 148.4 | 53.8 |
| 27.9 to 29.3 | 4.8 | 26.7 | 69.0 | 122.0 | 177.7 | 62.5 |
| 29.3 to 30.7 | 2.0 | 9.9 | 26.5 | 48.7 | 69.4 | 24.4 |
| 30.7 to 32.1 | 3.4 | 16.7 | 47.0 | 82.4 | 115.7 | 40.5 |
| 32.1 to 33.5 | 0.6 | 3.6 | 8.7 | 13.8 | 22.0 | 7.3 |
| 33.5 to 34.9 | 3.5 | 15.7 | 42.2 | 82.5 | 110.8 | 37.8 |
| 34.9 to 36.3 | 5.0 | 24.5 | 68.0 | 121.6 | 168.8 | 54.3 |
| 36.3 to 37.7 | 3.1 | 14.3 | 40.2 | 72.4 | 102.2 | 31.6 |
| 37.7 to 39.1 | 1.5 | 7.0 | 20.1 | 37.7 | 53.5 | 16.4 |
| 39.1 to 40.5 | 1.5 | 7.2 | 20.7 | 35.5 | 50.9 | 15.3 |
| 40.5 to 41.9 | 2.3 | 11.7 | 32.8 | 57.5 | 80.9 | 23.4 |
| 41.9 to 43.3 | 2.1 | 9.3 | 25.2 | 48.1 | 67.9 | 18.7 |
| 43.3 to 44.7 | 0.5 | 1.9 | 6.1 | 11.1 | 15.1 | 4.9 |
| 44.7 to 46.1 | 1.1 | 4.5 | 12.2 | 23.2 | 31.5 | 9.0 |
| 46.1 to 47.5 | 1.4 | 5.5 | 16.5 | 27.7 | 37.1 | 11.2 |
| 47.5 to 48.9 | 0.6 | 1.9 | 7.1 | 11.7 | 17.4 | 4.8 |
| 48.9 to 50.3 | 0.1 | 0.3 | 0.7 | 1.3 | 1.7 | 0.5 |
| 53.1 to 54.5 | 1.0 | 4.4 | 14.6 | 23.7 | 36.4 | 8.7 |

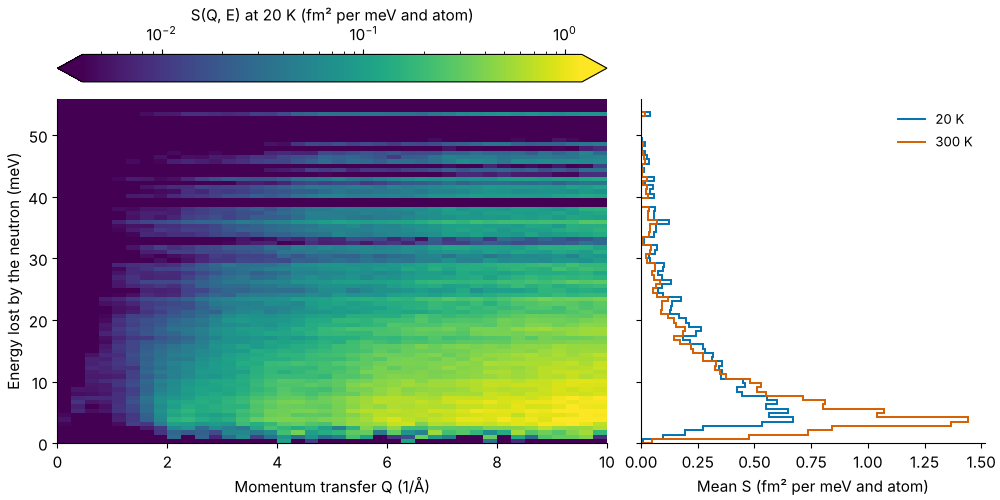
The coherent one-phonon scattering by a powder of S48 at 20 K (left, on a logarithmic scale), and its mean over Q from 2 to 10 1/Å at two temperatures (right). The speckle comes from sampling 100 vectors in each shell of Q.

These are the peaks of the mean spectrum at 20 K. A peak is a bin, 0.70 meV wide, that stands over three combined standard errors above the dip between it and any higher one. The search starts after the first bin that lies wholly above 0.1 THz, and at most the ten highest are listed.

| Energy (meV) | THz | S (fm² per meV and atom) | Standard error of S over ten batches of directions |
| --- | --- | --- | --- |
| 3.8 | 0.93 | 0.6696 | ±0.0124 |
| 5.2 | 1.27 | 0.6471 | ±0.0116 |
| 6.6 | 1.60 | 0.5992 | ±0.0072 |
| 9.4 | 2.28 | 0.4592 | ±0.0063 |
| 18.5 | 4.47 | 0.2630 | ±0.0053 |
| 23.4 | 5.66 | 0.1751 | ±0.0022 |
| 26.2 | 6.33 | 0.1297 | ±0.0022 |
| 29.0 | 7.01 | 0.0999 | ±0.0014 |
| 31.8 | 7.68 | 0.0699 | ±0.0012 |
| 36.0 | 8.70 | 0.1250 | ±0.0019 |

### Limits

As a test, six supercells were drawn from the harmonic phonons' own distribution of displacements, with zero-point motion. This is the rms force that the harmonic constants miss in them, as a share of the whole, at the first of 100, 300 and 600 K where it passes 40%. The test's supercell is smaller than the phonons', and has harmonic constants of its own. A large share need not shift an element's mean frequency much.

| T (K) | All atoms of S48 | Cl | Co | Ga |
| --- | --- | --- | --- | --- |
| 600 | 44% | 45% | 40% | 43% |

The bars cover the sampling alone. Incoherent scattering, absorption, scattering by several phonons and the modes' widths are left out, as is which Q and E an instrument can reach. In S48 44% of the rms force at 600 K isn't harmonic, so its values at that temperature and above are rough. No separate long-range electric term is added to the phonons, so the splitting of longitudinal from transverse optical modes is missing at Γ and rough near it. The potential has no spins, and magnetic scattering is left out.

## Powder patterns and thermal motion of polymorph S48

DFT here is VASP in r²SCAN+rVV10.

The phonons here are calculated in the learned interatomic potential that was used for the structure search.

A powder pattern is how a laboratory would recognise the phase. The lines' places follow from the cell by Bragg's law, λ = 2d sin θ, and their strengths from the structure factor F = Σ f·exp(−2π² g·U·g)·exp(2πi g·r), summed over the atoms. Here g is the reciprocal vector of length 1/d, r an atom's place, U its tensor of mean square displacements, and f its scattering strength. For X-rays f starts at the atomic number and falls with sin θ/λ, and for neutrons it's a fixed length, which doesn't grow with the atomic number. Both come from standard tables for neutral, natural atoms. The wavelength is set to λ = 1.5406 Å (copper Kα₁) throughout.

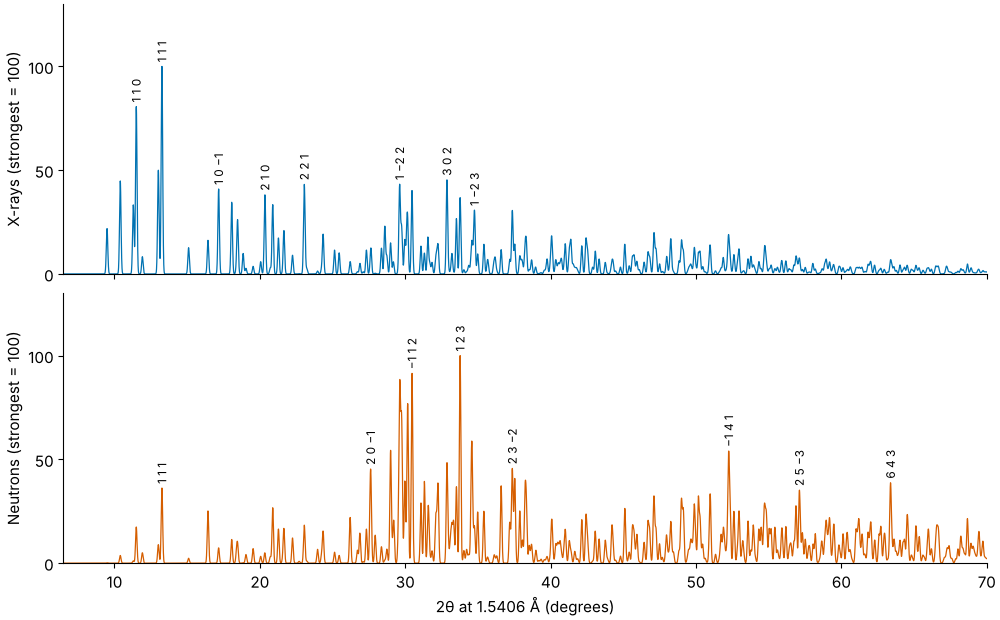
The calculated powder pattern of S48, for X-rays (top) and neutrons (bottom). Lines are given a full width of 0.12°, and some strong peaks are labelled, in the conventional cell of S48, by the reflection that adds the most at their top.

### Polymorph S48

DFT's static cell, in P1, has a = 9.120, b = 9.422 and c = 9.888 Å, with α = 89.5°, β = 71.3° and γ = 65.3°. The thermal strain comes from the learned potential's phonons in twelve strained cells. To first order it is the elastic compliance times Σ E·γ/V, where E is a mode's energy with its zero-point part, γ its Grüneisen tensor and V the volume. At 300 K that gives 1.09%, 0.51% and 0.67% along a, b and c. The cell then has a = 9.220, b = 9.469 and c = 9.955 Å, with α = 89.4°, β = 71.1° and γ = 65.2°, which is 2.0% larger in volume. The fractional coordinates are left as DFT's.

#### Thermal motion

An atom of mass m has U = Σ E·e·e*/(m·ω²), averaged over the mesh's wave vectors and summed over the branches, where E is a mode's energy with its zero-point part and e the atom's part of its eigenvector. These come from the learned potential's harmonic phonons, on a mesh of 8×8×8. A finite mesh misses a little of the longest waves' motion. At 300 K the distinct sites have the following, in Å², with B = 8π²U for the mean.

| Element and Wyckoff letter | x | y | z | Least U | Middle | Greatest | Mean U | B |
| --- | --- | --- | --- | --- | --- | --- | --- | --- |
| Cl a | 0.5990 | 0.0365 | 0.3352 | 0.0169 | 0.0181 | 0.0375 | 0.0242 | 1.91 |
| Cl a | 0.1839 | 0.1939 | 0.3362 | 0.0129 | 0.0153 | 0.0638 | 0.0307 | 2.42 |
| Cl a | 0.4177 | 0.5941 | 0.6939 | 0.0127 | 0.0186 | 0.0325 | 0.0213 | 1.68 |
| Cl a | 0.5438 | 0.8818 | 0.7256 | 0.0175 | 0.0229 | 0.0451 | 0.0285 | 2.25 |
| Cl a | 0.4756 | 0.0975 | 0.0282 | 0.0153 | 0.0159 | 0.0684 | 0.0332 | 2.62 |
| Cl a | 0.8006 | 0.2048 | 0.4526 | 0.0143 | 0.0235 | 0.0616 | 0.0331 | 2.61 |
| Cl a | 0.3052 | 0.4276 | 0.4855 | 0.0124 | 0.0206 | 0.0280 | 0.0204 | 1.61 |
| Cl a | 0.2689 | 0.4902 | 0.1388 | 0.0154 | 0.0183 | 0.0422 | 0.0253 | 2.00 |
| Cl a | 0.8492 | 0.6530 | 0.1290 | 0.0163 | 0.0217 | 0.0530 | 0.0303 | 2.39 |
| Cl a | 0.8790 | 0.4833 | 0.5895 | 0.0180 | 0.0248 | 0.0330 | 0.0252 | 1.99 |
| Cl a | 0.6000 | 0.6107 | 0.9602 | 0.0144 | 0.0174 | 0.0389 | 0.0236 | 1.86 |
| Cl a | 0.0571 | 0.3193 | 0.8563 | 0.0165 | 0.0199 | 0.0376 | 0.0247 | 1.95 |
| Cl a | 0.1733 | 0.9686 | 0.6292 | 0.0133 | 0.0190 | 0.0416 | 0.0246 | 1.94 |
| Cl a | 0.7692 | 0.2053 | 0.8186 | 0.0193 | 0.0239 | 0.0308 | 0.0247 | 1.95 |
| Cl a | 0.6645 | 0.3217 | 0.1725 | 0.0155 | 0.0182 | 0.0317 | 0.0218 | 1.72 |
| Cl a | 0.9808 | 0.7807 | 0.4468 | 0.0141 | 0.0174 | 0.0346 | 0.0220 | 1.74 |
| Cl a | 0.3774 | 0.7294 | 0.3268 | 0.0142 | 0.0173 | 0.0284 | 0.0200 | 1.58 |
| Cl a | 0.9748 | 0.7234 | 0.7860 | 0.0122 | 0.0190 | 0.0493 | 0.0268 | 2.12 |
| Co a | 0.1088 | 0.9278 | 0.0555 | 0.0079 | 0.0101 | 0.0110 | 0.0097 | 0.76 |
| Co a | 0.1983 | 0.7038 | 0.5633 | 0.0115 | 0.0185 | 0.0208 | 0.0169 | 1.34 |
| Co a | 0.4135 | 0.2722 | 0.2500 | 0.0129 | 0.0161 | 0.0199 | 0.0163 | 1.29 |
| Ga a | 0.6569 | 0.7138 | 0.4588 | 0.0352 | 0.0401 | 0.0537 | 0.0430 | 3.40 |
| Ga a | 0.8187 | 0.4175 | 0.7994 | 0.0139 | 0.0191 | 0.0282 | 0.0204 | 1.61 |
| Ga a | 0.5048 | 0.2190 | 0.6210 | 0.0288 | 0.0377 | 0.0590 | 0.0419 | 3.30 |
| Ga a | 0.0469 | 0.0584 | 0.8741 | 0.0105 | 0.0164 | 0.0269 | 0.0179 | 1.42 |
| Ga a | 0.2340 | 0.0583 | 0.1270 | 0.0100 | 0.0192 | 0.0221 | 0.0171 | 1.35 |
| Ga a | 0.3646 | 0.7874 | 0.8728 | 0.0100 | 0.0176 | 0.0204 | 0.0160 | 1.26 |
| Ga a | 0.1765 | 0.7573 | 0.2171 | 0.0102 | 0.0176 | 0.0185 | 0.0154 | 1.22 |
| Ga a | 0.9918 | 0.7777 | 0.0073 | 0.0105 | 0.0169 | 0.0230 | 0.0168 | 1.33 |
| Ga a | 0.8497 | 0.0923 | 0.2292 | 0.0104 | 0.0169 | 0.0225 | 0.0166 | 1.31 |

| T (K) | Mean U of Cl | Mean U of Co | Mean U of Ga |
| --- | --- | --- | --- |
| 0 | 0.0041 | 0.0022 | 0.0028 |
| 100 | 0.0094 | 0.0053 | 0.0081 |
| 200 | 0.0174 | 0.0097 | 0.0154 |
| 300 | 0.0256 | 0.0143 | 0.0228 |
| 400 | 0.0339 | 0.0189 | 0.0303 |
| 600 | 0.0506 | 0.0283 | 0.0453 |
| 900 | 0.0757 | 0.0423 | 0.0679 |

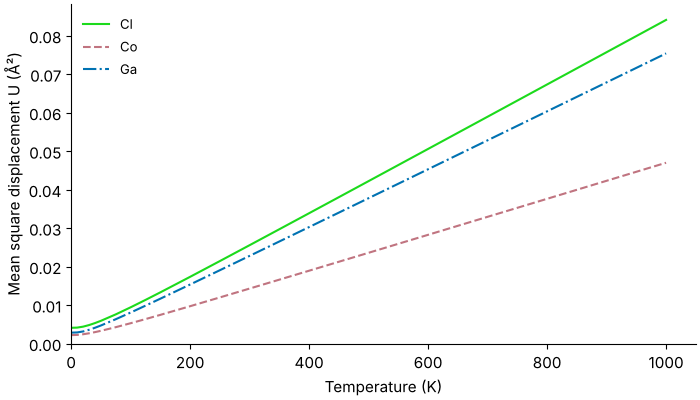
The harmonic mean square displacement along one direction in S48, averaged over directions and over each element's atoms. What remains at 0 K is zero-point motion.

#### The strongest X-ray line, worked through

For 1 1 1, d = 6.6701 Å, so 2θ = 13.26° and sin θ/λ = 0.0750 per Å. Each element's sum is over its atoms in the calculated cell of 30, and holds their phases and thermal factors.

| Element | f (electrons) | Sum, real part | Imaginary part |
| --- | --- | --- | --- |
| Cl | 15.95 | 0.424 | −0.073 |
| Co | 25.62 | 0.778 | 0.368 |
| Ga | 29.59 | 3.197 | 1.371 |

Adding f times each sum gives |F| = 130.8 electrons. The line's strength is |F|² times the number of equivalent reflections, 2, times the Lorentz and polarisation factor (1 + cos²2θ)/(sin²θ·cos θ) = 147.0. Neutrons have the same form without the factor 1 + cos²2θ.

#### Lines

From 2θ = 3.1° to 70°, 545 distinct reflections reach 1% of the strongest for X-rays or for neutrons. These are the 150 strongest. Reflections that overlap are listed apart.

| h k l | d (Å) | 2θ (°) | Equivalents | X-ray F (electrons) | X-ray strength (strongest = 100) | Neutron F (fm) | Neutron strength (strongest = 100) |
| --- | --- | --- | --- | --- | --- | --- | --- |
| 0 0 1 | 9.3134 | 9.49 | 2 | 43.6 | 21.8 | 1.6 | 0.2 |
| 0 1 0 | 8.5001 | 10.40 | 2 | 68.4 | 44.8 | 7.8 | 3.7 |
| 1 0 0 | 7.8284 | 11.29 | 2 | 64.0 | 33.2 | 4.6 | 1.1 |
| 1 1 0 | 7.6890 | 11.50 | 2 | 101.6 | 80.6 | 18.7 | 17.4 |
| 1 0 1 | 7.4199 | 11.92 | 2 | 33.8 | 8.3 | 10.4 | 5.0 |
| 0 1 −1 | 6.7959 | 13.02 | 2 | 90.7 | 50.0 | 15.1 | 8.9 |
| 1 1 1 | 6.6701 | 13.26 | 2 | 130.8 | 100.0 | 31.0 | 36.2 |
| 0 1 1 | 5.8635 | 15.10 | 2 | 53.0 | 12.6 | 9.0 | 2.4 |
| 1 1 −1 | 5.3909 | 16.43 | 2 | 65.4 | 16.2 | 31.9 | 25.1 |
| 1 0 −1 | 5.1620 | 17.16 | 2 | 108.8 | 40.9 | 18.0 | 7.4 |
| 1 −1 1 | 4.9070 | 18.06 | 2 | 105.3 | 34.5 | 23.6 | 11.4 |
| 1 −1 0 | 4.8001 | 18.47 | 2 | 91.3 | 24.8 | 20.3 | 8.1 |
| 1 2 0 | 4.7040 | 18.85 | 2 | 58.8 | 9.8 | 3.5 | 0.2 |
| 0 1 −2 | 4.3634 | 20.34 | 2 | 76.9 | 14.4 | 16.0 | 4.1 |
| 2 1 0 | 4.3592 | 20.36 | 2 | 100.1 | 24.4 | 7.5 | 0.9 |
| 0 2 0 | 4.2501 | 20.88 | 2 | 120.2 | 33.3 | 41.6 | 26.7 |
| 2 0 1 | 4.1727 | 21.28 | 2 | 88.3 | 17.3 | 33.2 | 16.4 |
| 0 2 −1 | 4.1011 | 21.65 | 2 | 98.7 | 20.9 | 33.9 | 16.5 |
| 1 −1 2 | 3.9931 | 22.25 | 2 | 66.7 | 9.0 | 29.8 | 12.1 |
| 2 2 1 | 3.8560 | 23.05 | 2 | 124.9 | 29.3 | 30.3 | 11.7 |
| 0 1 2 | 3.8522 | 23.07 | 2 | 79.9 | 12.0 | 22.2 | 6.3 |
| 1 1 −2 | 3.6524 | 24.35 | 2 | 106.3 | 18.9 | 36.2 | 15.0 |
| 2 1 −1 | 3.5399 | 25.14 | 2 | 85.6 | 11.5 | 22.1 | 5.3 |
| 1 0 −2 | 3.4965 | 25.45 | 2 | 81.6 | 10.2 | 18.8 | 3.7 |
| 0 2 −2 | 3.3979 | 26.21 | 2 | 56.5 | 4.6 | 43.7 | 19.0 |
| 1 0 3 | 3.3145 | 26.88 | 2 | 39.5 | 2.1 | 39.0 | 14.4 |
| 2 −1 1 | 3.2609 | 27.33 | 2 | 93.6 | 11.5 | 42.3 | 16.4 |
| 1 2 −2 | 3.2307 | 27.59 | 2 | 36.6 | 1.7 | 50.4 | 22.9 |
| 2 0 −1 | 3.2247 | 27.64 | 2 | 94.6 | 11.5 | 56.6 | 28.8 |
| 1 −2 0 | 3.1917 | 27.93 | 2 | 16.4 | 0.3 | 39.1 | 13.5 |
| 1 3 0 | 3.1442 | 28.36 | 2 | 101.1 | 12.4 | 30.4 | 7.9 |
| 1 1 3 | 3.1193 | 28.59 | 2 | 138.3 | 22.8 | 13.0 | 1.4 |
| 0 0 3 | 3.1045 | 28.73 | 2 | 84.7 | 8.5 | 28.4 | 6.7 |
| 2 −1 0 | 3.0773 | 28.99 | 2 | 86.4 | 8.6 | 76.0 | 47.4 |
| 3 1 1 | 3.0547 | 29.21 | 2 | 10.4 | 0.1 | 48.2 | 18.8 |
| 2 1 3 | 3.0229 | 29.53 | 2 | 30.2 | 1.0 | 37.8 | 11.3 |
| 1 −2 2 | 3.0144 | 29.61 | 2 | 190.7 | 40.2 | 89.5 | 63.2 |
| 2 3 0 | 3.0100 | 29.66 | 2 | 48.0 | 2.5 | 57.2 | 25.7 |
| 2 0 3 | 3.0024 | 29.73 | 2 | 109.4 | 13.1 | 66.2 | 34.3 |
| 1 3 −1 | 2.9986 | 29.77 | 2 | 97.7 | 10.5 | 67.8 | 35.9 |
| 3 2 1 | 2.9791 | 29.97 | 2 | 122.3 | 16.1 | 71.4 | 39.3 |
| 2 3 1 | 2.9658 | 30.11 | 2 | 125.4 | 16.8 | 31.0 | 7.3 |
| 1 3 1 | 2.9598 | 30.17 | 2 | 133.8 | 19.0 | 98.1 | 73.2 |
| −1 1 2 | 2.9321 | 30.46 | 2 | 172.6 | 31.0 | 77.7 | 45.1 |
| 0 2 2 | 2.9318 | 30.47 | 2 | 66.0 | 4.5 | 54.1 | 21.9 |
| 3 1 2 | 2.9308 | 30.48 | 2 | 67.6 | 4.8 | 57.8 | 25.0 |
| 3 1 0 | 2.8752 | 31.08 | 2 | 115.9 | 13.4 | 63.4 | 29.0 |
| 3 2 0 | 2.8541 | 31.32 | 2 | 101.2 | 10.0 | 74.5 | 39.4 |
| 0 3 0 | 2.8334 | 31.55 | 2 | 130.5 | 16.4 | 40.7 | 11.6 |
| 0 3 −1 | 2.8291 | 31.60 | 2 | 44.0 | 1.9 | 52.3 | 19.1 |
| 0 1 3 | 2.7869 | 32.09 | 2 | 77.0 | 5.5 | 52.1 | 18.4 |
| 3 0 1 | 2.7806 | 32.17 | 2 | 87.5 | 7.1 | 42.0 | 11.9 |
| 2 1 −2 | 2.7731 | 32.25 | 2 | 99.0 | 9.0 | 71.1 | 34.0 |
| 3 0 2 | 2.7229 | 32.87 | 2 | 225.4 | 44.9 | 84.9 | 46.7 |
| 2 2 3 | 2.7154 | 32.96 | 2 | 52.2 | 2.4 | 35.9 | 8.3 |
| 0 2 −3 | 2.7035 | 33.11 | 2 | 34.8 | 1.1 | 42.7 | 11.7 |
| 2 2 −2 | 2.6954 | 33.21 | 2 | 105.8 | 9.7 | 51.1 | 16.6 |
| 1 1 −3 | 2.6863 | 33.33 | 2 | 26.6 | 0.6 | 55.0 | 19.1 |
| 2 −1 3 | 2.6716 | 33.52 | 2 | 141.3 | 16.9 | 58.8 | 21.6 |
| −2 1 1 | 2.6706 | 33.53 | 2 | 91.8 | 7.1 | 43.5 | 11.9 |
| 1 2 3 | 2.6518 | 33.77 | 2 | 210.0 | 36.8 | 127.3 | 100.0 |
| 0 3 −2 | 2.5961 | 34.52 | 2 | 72.1 | 4.1 | 41.4 | 10.1 |
| 3 1 3 | 2.5930 | 34.56 | 2 | 87.3 | 6.0 | 74.9 | 33.2 |
| 1 0 −3 | 2.5896 | 34.61 | 2 | 110.7 | 9.7 | 66.7 | 26.2 |
| 2 0 −2 | 2.5810 | 34.73 | 2 | 107.9 | 9.1 | 19.5 | 2.2 |
| 1 3 2 | 2.5803 | 34.74 | 2 | 104.2 | 8.5 | 39.0 | 8.9 |
| 1 −2 3 | 2.5770 | 34.78 | 2 | 147.3 | 17.0 | 37.6 | 8.3 |
| 3 3 0 | 2.5630 | 34.98 | 2 | 111.6 | 9.6 | 65.3 | 24.6 |
| 1 2 −3 | 2.5343 | 35.39 | 2 | 53.8 | 2.2 | 37.8 | 8.1 |
| 3 2 −1 | 2.5326 | 35.41 | 2 | 128.0 | 12.3 | 55.7 | 17.5 |
| 2 −2 2 | 2.4535 | 36.60 | 2 | 129.5 | 11.7 | 83.7 | 37.2 |
| 1 −3 1 | 2.4161 | 37.18 | 2 | 101.0 | 6.9 | 60.3 | 18.8 |
| 2 3 −2 | 2.4048 | 37.36 | 2 | 210.9 | 29.7 | 90.2 | 41.6 |
| 1 −1 4 | 2.3955 | 37.51 | 2 | 83.2 | 4.6 | 44.1 | 9.9 |
| 2 1 4 | 2.3940 | 37.54 | 2 | 121.8 | 9.8 | 77.9 | 30.9 |
| 1 1 4 | 2.3735 | 37.88 | 2 | 113.1 | 8.3 | 70.7 | 25.0 |
| 3 −1 1 | 2.3623 | 38.06 | 2 | 80.7 | 4.2 | 46.0 | 10.5 |
| 2 4 0 | 2.3520 | 38.24 | 2 | 89.4 | 5.1 | 58.6 | 16.9 |
| 3 −1 2 | 2.3504 | 38.26 | 2 | 74.1 | 3.5 | 44.9 | 9.9 |
| 3 3 −1 | 2.3462 | 38.33 | 2 | 130.9 | 10.8 | 66.9 | 21.9 |
| 0 1 −4 | 2.3349 | 38.53 | 2 | 56.9 | 2.0 | 41.5 | 8.3 |
| 2 −1 4 | 2.2489 | 40.06 | 2 | 156.1 | 13.9 | 56.7 | 14.5 |
| 3 −1 0 | 2.2337 | 40.35 | 2 | 89.9 | 4.6 | 43.6 | 8.5 |
| 2 1 −3 | 2.2177 | 40.65 | 2 | 83.2 | 3.8 | 46.6 | 9.6 |
| 3 4 1 | 2.1994 | 41.00 | 2 | 154.9 | 13.0 | 54.9 | 13.0 |
| 4 1 3 | 2.1288 | 42.43 | 2 | 83.3 | 3.5 | 47.6 | 9.2 |
| 4 0 2 | 2.0864 | 43.33 | 2 | 122.4 | 7.2 | 54.4 | 11.6 |
| 1 2 −4 | 2.0470 | 44.21 | 2 | 102.3 | 4.8 | 61.7 | 14.5 |
| 0 4 1 | 2.0087 | 45.10 | 2 | 154.0 | 10.4 | 78.7 | 22.7 |
| −1 2 3 | 1.9870 | 45.62 | 2 | 126.1 | 6.8 | 54.9 | 10.8 |
| 2 −3 2 | 1.9827 | 45.72 | 2 | 110.7 | 5.2 | 48.2 | 8.3 |
| 1 −1 5 | 1.9440 | 46.69 | 2 | 145.8 | 8.6 | 68.5 | 16.2 |
| 4 3 −1 | 1.9395 | 46.80 | 2 | 110.9 | 5.0 | 62.8 | 13.6 |
| 4 4 2 | 1.9280 | 47.10 | 2 | 179.1 | 12.8 | 81.8 | 22.8 |
| 3 4 3 | 1.9224 | 47.24 | 2 | 136.3 | 7.3 | 53.7 | 9.7 |
| 1 −3 4 | 1.8840 | 48.27 | 2 | 167.0 | 10.5 | 64.4 | 13.6 |
| 3 0 5 | 1.8575 | 49.00 | 2 | 184.7 | 12.4 | 83.3 | 22.1 |
| 4 −1 1 | 1.8350 | 49.64 | 2 | 89.2 | 2.8 | 53.0 | 8.7 |
| 2 1 −4 | 1.8267 | 49.88 | 2 | 178.1 | 11.1 | 90.8 | 25.5 |
| 4 4 3 | 1.8173 | 50.16 | 2 | 163.5 | 9.2 | 97.4 | 29.1 |
| 1 4 3 | 1.8134 | 50.27 | 2 | 165.6 | 9.4 | 73.1 | 16.3 |
| −3 1 2 | 1.7901 | 50.98 | 2 | 157.0 | 8.2 | 83.1 | 20.6 |
| 5 1 2 | 1.7895 | 50.99 | 2 | 96.5 | 3.1 | 53.4 | 8.5 |
| 5 1 1 | 1.7612 | 51.87 | 2 | 146.1 | 6.8 | 70.9 | 14.6 |
| 2 5 2 | 1.7585 | 51.96 | 2 | 49.8 | 0.8 | 52.5 | 8.0 |
| 5 3 3 | 1.7519 | 52.17 | 2 | 108.2 | 3.7 | 52.0 | 7.8 |
| 2 5 −2 | 1.7500 | 52.23 | 2 | 184.6 | 10.7 | 87.8 | 22.1 |
| −1 4 1 | 1.7492 | 52.25 | 2 | 140.4 | 6.2 | 96.3 | 26.5 |
| 4 −1 0 | 1.7464 | 52.35 | 2 | 84.4 | 2.2 | 54.0 | 8.3 |
| 5 2 0 | 1.7385 | 52.60 | 2 | 167.3 | 8.7 | 93.2 | 24.6 |
| 4 1 5 | 1.7275 | 52.96 | 2 | 156.0 | 7.4 | 80.7 | 18.2 |
| 4 2 5 | 1.7094 | 53.57 | 2 | 116.9 | 4.1 | 57.1 | 8.9 |
| 1 2 −5 | 1.7034 | 53.77 | 2 | 169.4 | 8.4 | 47.2 | 6.1 |
| 0 4 −4 | 1.6990 | 53.92 | 2 | 95.7 | 2.7 | 66.4 | 12.0 |
| −1 2 4 | 1.6877 | 54.31 | 2 | 108.6 | 3.4 | 62.6 | 10.5 |
| 1 0 −5 | 1.6832 | 54.47 | 2 | 91.3 | 2.4 | 72.1 | 13.9 |
| 5 1 0 | 1.6770 | 54.69 | 2 | 98.1 | 2.7 | 60.2 | 9.6 |
| 3 4 −3 | 1.6767 | 54.70 | 2 | 114.5 | 3.7 | 53.8 | 7.7 |
| 3 −3 2 | 1.6752 | 54.75 | 2 | 166.6 | 7.8 | 68.7 | 12.5 |
| 5 0 2 | 1.6731 | 54.83 | 2 | 93.3 | 2.5 | 64.1 | 10.9 |
| 4 4 4 | 1.6675 | 55.03 | 2 | 84.7 | 2.0 | 74.0 | 14.4 |
| 3 5 −2 | 1.6638 | 55.16 | 2 | 107.7 | 3.2 | 60.6 | 9.6 |
| 1 −3 5 | 1.6560 | 55.44 | 2 | 76.2 | 1.6 | 56.2 | 8.2 |
| 2 −4 2 | 1.6433 | 55.91 | 2 | 127.1 | 4.4 | 69.9 | 12.5 |
| 1 −1 6 | 1.6264 | 56.54 | 2 | 79.4 | 1.7 | 55.3 | 7.7 |
| 2 5 3 | 1.6217 | 56.72 | 2 | 114.1 | 3.4 | 58.4 | 8.6 |
| 2 −1 6 | 1.6177 | 56.87 | 2 | 144.6 | 5.4 | 86.5 | 18.7 |
| 2 5 −3 | 1.6117 | 57.10 | 2 | 149.3 | 5.7 | 106.6 | 28.2 |
| 1 4 4 | 1.6013 | 57.51 | 2 | 106.7 | 2.9 | 65.2 | 10.4 |
| 1 3 5 | 1.5877 | 58.05 | 2 | 120.3 | 3.6 | 61.1 | 9.0 |
| −1 1 5 | 1.5839 | 58.20 | 2 | 77.6 | 1.5 | 69.8 | 11.7 |
| 3 1 −4 | 1.5680 | 58.85 | 2 | 73.9 | 1.3 | 57.0 | 7.7 |
| 1 −2 6 | 1.5608 | 59.15 | 2 | 84.1 | 1.7 | 58.2 | 8.0 |
| 2 2 6 | 1.5596 | 59.19 | 2 | 131.8 | 4.1 | 74.0 | 12.8 |
| 5 5 0 | 1.5378 | 60.12 | 2 | 93.2 | 2.0 | 69.7 | 11.1 |
| 1 6 −1 | 1.5179 | 60.99 | 2 | 104.6 | 2.4 | 79.9 | 14.3 |
| 4 6 1 | 1.5134 | 61.19 | 2 | 58.6 | 0.8 | 63.4 | 9.0 |
| 2 3 −5 | 1.5081 | 61.43 | 2 | 34.4 | 0.3 | 60.3 | 8.1 |
| 6 2 1 | 1.4995 | 61.82 | 2 | 74.4 | 1.2 | 65.5 | 9.4 |
| 1 −5 3 | 1.4949 | 62.03 | 2 | 107.5 | 2.5 | 66.2 | 9.6 |
| 1 −4 5 | 1.4805 | 62.70 | 2 | 53.4 | 0.6 | 67.8 | 9.9 |
| 2 5 4 | 1.4741 | 63.01 | 2 | 48.1 | 0.5 | 60.5 | 7.8 |
| −2 3 3 | 1.4671 | 63.34 | 2 | 81.3 | 1.3 | 61.9 | 8.1 |
| 6 4 3 | 1.4663 | 63.38 | 2 | 141.7 | 4.1 | 109.7 | 25.5 |
| 5 4 −2 | 1.4468 | 64.34 | 2 | 101.3 | 2.0 | 60.9 | 7.7 |
| −4 2 1 | 1.4433 | 64.52 | 2 | 127.7 | 3.2 | 89.4 | 16.5 |
| 4 0 −3 | 1.4418 | 64.59 | 2 | 76.6 | 1.1 | 72.2 | 10.8 |
| 4 −1 6 | 1.4311 | 65.13 | 2 | 97.3 | 1.8 | 65.2 | 8.7 |
| 2 4 −5 | 1.4264 | 65.37 | 2 | 69.6 | 0.9 | 64.0 | 8.3 |
| 0 4 −6 | 1.3517 | 69.48 | 2 | 76.7 | 1.0 | 66.7 | 8.3 |

### Limits

As a test, six supercells were drawn from the harmonic phonons' own distribution of displacements, with zero-point motion. This is the rms force that the harmonic constants miss in them, as a share of the whole, at the first of 100, 300 and 600 K where it passes 40%. The test's supercell is smaller than the phonons', and has harmonic constants of its own. A large share need not shift an element's mean frequency much.

| T (K) | All atoms of S48 | Cl | Co | Ga |
| --- | --- | --- | --- | --- |
| 600 | 44% | 45% | 40% | 43% |

Texture, absorption, anomalous scattering and diffuse scattering are left out. The neutron pattern is the nuclei's alone, with no magnetic lines. In S48 44% of the rms force at 600 K isn't harmonic, so its values at that temperature and above are rough. No separate long-range electric term is added to the phonons, so the splitting of longitudinal from transverse optical modes is missing at Γ and rough near it. Fluorescence from Co would raise the background at this wavelength (copper Kα₁).

## Local structure and the atoms' vibrations of polymorph S48

The phonons here are calculated in the learned interatomic potential that was used for the structure search.

Total scattering and X-ray absorption fine structure see distances between atoms, blurred by vibration. Neighbours tend to move together, so the blur is less than their separate motions would give. For two atoms joined by the unit vector d, the mean square relative displacement is σ² = d·U₁·d + d·U₂·d − 2⟨(d·u₁)(d·u₂)⟩, where U is an atom's own mean square displacement and the last term is summed over all the phonons with their phases.

### Polymorph S48

The phonons are the learned potential's, from a supercell of 1800 atoms and a mesh of 8×8×8 wave vectors. Distances are those of its static structure, with no thermal expansion.

#### Near contacts

Each row is a set of contacts that symmetry makes equal, in the first shell of its two elements. Two elements are listed if their shortest distance is within 1.25 times the larger of their nearest-neighbour distances. A shell ends at the widest gap in their distances that begins within 1.35 times the shortest. σ² is in Å². The last column is the share of the two atoms' separate motion at 300 K that their moving together removes.

| Pair | Length (Å) | In the primitive cell | σ² at 20 K | σ² at 100 K | σ² at 200 K | σ² at 300 K | σ² at 450 K | σ² at 600 K | Correlation |
| --- | --- | --- | --- | --- | --- | --- | --- | --- | --- |
| Co–Cl | 2.412 | 1 | 0.0036 | 0.0042 | 0.0061 | 0.0085 | 0.0122 | 0.0161 | 74% |
| Co–Cl | 2.419 | 1 | 0.0035 | 0.0040 | 0.0058 | 0.0080 | 0.0114 | 0.0150 | 76% |
| Co–Cl | 2.423 | 1 | 0.0034 | 0.0039 | 0.0056 | 0.0077 | 0.0110 | 0.0144 | 76% |
| Co–Cl | 2.425 | 1 | 0.0037 | 0.0044 | 0.0064 | 0.0090 | 0.0129 | 0.0170 | 74% |
| Co–Cl | 2.437 | 1 | 0.0037 | 0.0043 | 0.0064 | 0.0089 | 0.0128 | 0.0169 | 74% |
| Co–Cl | 2.438 | 1 | 0.0037 | 0.0043 | 0.0064 | 0.0089 | 0.0128 | 0.0169 | 70% |
| Co–Cl | 2.463 | 1 | 0.0040 | 0.0049 | 0.0074 | 0.0104 | 0.0150 | 0.0198 | 69% |
| Co–Cl | 2.465 | 1 | 0.0039 | 0.0048 | 0.0072 | 0.0101 | 0.0146 | 0.0193 | 70% |
| Co–Cl | 2.491 | 1 | 0.0043 | 0.0055 | 0.0087 | 0.0123 | 0.0179 | 0.0236 | 67% |
| Co–Cl | 2.498 | 1 | 0.0043 | 0.0056 | 0.0087 | 0.0124 | 0.0181 | 0.0239 | 66% |
| Co–Cl | 2.531 | 1 | 0.0044 | 0.0058 | 0.0092 | 0.0130 | 0.0190 | 0.0251 | 58% |
| Co–Cl | 2.539 | 1 | 0.0048 | 0.0066 | 0.0107 | 0.0153 | 0.0225 | 0.0298 | 55% |
| Ga–Cl | 2.114 | 1 | 0.0017 | 0.0017 | 0.0019 | 0.0023 | 0.0030 | 0.0038 | 94% |
| Ga–Cl | 2.183 | 1 | 0.0020 | 0.0021 | 0.0025 | 0.0031 | 0.0042 | 0.0054 | 90% |
| Ga–Cl | 2.188 | 1 | 0.0020 | 0.0021 | 0.0025 | 0.0032 | 0.0043 | 0.0055 | 90% |
| Ga–Cl | 2.214 | 1 | 0.0022 | 0.0024 | 0.0030 | 0.0039 | 0.0055 | 0.0071 | 91% |
| Ga–Cl | 2.229 | 1 | 0.0023 | 0.0024 | 0.0030 | 0.0039 | 0.0054 | 0.0069 | 90% |
| Ga–Cl | 2.244 | 1 | 0.0022 | 0.0023 | 0.0029 | 0.0037 | 0.0051 | 0.0065 | 86% |
| Ga–Cl | 2.267 | 1 | 0.0025 | 0.0026 | 0.0034 | 0.0044 | 0.0061 | 0.0079 | 85% |
| Ga–Cl | 2.268 | 1 | 0.0025 | 0.0027 | 0.0035 | 0.0046 | 0.0065 | 0.0084 | 87% |
| Ga–Cl | 2.285 | 1 | 0.0025 | 0.0027 | 0.0035 | 0.0047 | 0.0065 | 0.0085 | 85% |
| Ga–Cl | 2.294 | 1 | 0.0026 | 0.0028 | 0.0038 | 0.0050 | 0.0071 | 0.0092 | 82% |
| Ga–Cl | 2.302 | 1 | 0.0026 | 0.0028 | 0.0037 | 0.0049 | 0.0069 | 0.0090 | 81% |
| Ga–Cl | 2.311 | 1 | 0.0026 | 0.0028 | 0.0037 | 0.0049 | 0.0069 | 0.0090 | 85% |
| Ga–Cl | 2.322 | 1 | 0.0027 | 0.0030 | 0.0040 | 0.0054 | 0.0076 | 0.0099 | 82% |
| Ga–Cl | 2.324 | 1 | 0.0028 | 0.0030 | 0.0041 | 0.0055 | 0.0078 | 0.0101 | 84% |
| Ga–Cl | 2.333 | 1 | 0.0028 | 0.0032 | 0.0044 | 0.0059 | 0.0084 | 0.0110 | 77% |
| Ga–Cl | 2.342 | 1 | 0.0029 | 0.0033 | 0.0045 | 0.0061 | 0.0086 | 0.0113 | 79% |
| Ga–Cl | 2.438 | 1 | 0.0038 | 0.0050 | 0.0078 | 0.0110 | 0.0160 | 0.0211 | 70% |
| Ga–Cl | 2.495 | 1 | 0.0042 | 0.0057 | 0.0092 | 0.0131 | 0.0191 | 0.0253 | 64% |
| Ga–Cl | 2.530 | 1 | 0.0042 | 0.0056 | 0.0090 | 0.0128 | 0.0187 | 0.0247 | 62% |
| Ga–Cl | 2.569 | 1 | 0.0056 | 0.0091 | 0.0160 | 0.0233 | 0.0344 | 0.0457 | 48% |
| Ga–Cl | 2.667 | 1 | 0.0048 | 0.0067 | 0.0111 | 0.0159 | 0.0234 | 0.0310 | 72% |
| Ga–Cl | 2.787 | 1 | 0.0057 | 0.0094 | 0.0164 | 0.0239 | 0.0354 | 0.0469 | 58% |
| Ga–Cl | 2.840 | 1 | 0.0063 | 0.0108 | 0.0192 | 0.0281 | 0.0417 | 0.0554 | 54% |
| Ga–Co | 2.243 | 1 | 0.0016 | 0.0018 | 0.0022 | 0.0029 | 0.0040 | 0.0052 | 86% |
| Ga–Co | 2.258 | 1 | 0.0017 | 0.0018 | 0.0023 | 0.0031 | 0.0043 | 0.0055 | 85% |
| Ga–Co | 2.264 | 1 | 0.0018 | 0.0019 | 0.0024 | 0.0032 | 0.0045 | 0.0058 | 84% |
| Ga–Co | 2.298 | 1 | 0.0018 | 0.0020 | 0.0026 | 0.0035 | 0.0049 | 0.0063 | 83% |
| Ga–Co | 2.306 | 1 | 0.0018 | 0.0020 | 0.0026 | 0.0034 | 0.0048 | 0.0062 | 83% |
| Ga–Co | 2.324 | 1 | 0.0019 | 0.0021 | 0.0027 | 0.0036 | 0.0051 | 0.0067 | 82% |

Where a shell is narrow, a measurement sees its thermal σ² and the static variance of its lengths added together. By kind, and split at any gap of over 0.2 Å, these are:

| Pair | Contacts in the primitive cell | Mean length (Å) | Static variance (Å²) | Thermal σ² at 20 K (Å²) | At 300 K | Range of lengths (Å) | Range of σ² at 300 K |
| --- | --- | --- | --- | --- | --- | --- | --- |
| Co–Cl | 12 | 2.462 | 0.0018 | 0.0039 | 0.0104 | 2.412 to 2.539 | 0.0077 to 0.0153 |
| Ga–Cl | 23 | 2.372 | 0.0353 | 0.0032 | 0.0087 | 2.114 to 2.840 | 0.0023 to 0.0281 |
| Ga–Co | 6 | 2.282 | 0.0008 | 0.0018 | 0.0033 | 2.243 to 2.324 | 0.0029 to 0.0036 |

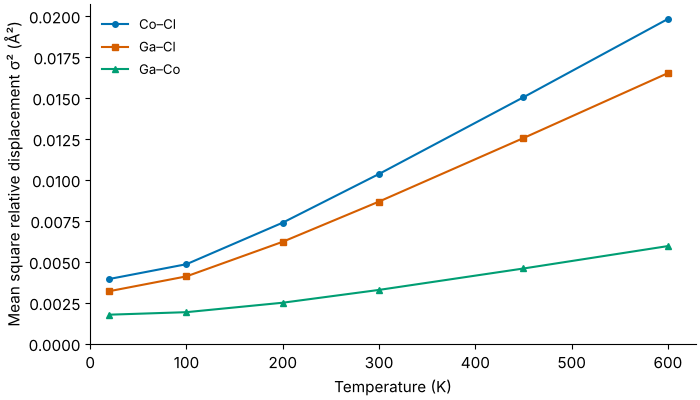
The mean σ² of each kind of near contact in S48. A stiff bond has a small value that rises slowly.

#### Pair distribution

Every pair within 13.5 Å adds a Gaussian of variance σ² at its distance. With ρᵢⱼ(r) the pairs of two elements per Å and per atom, each counted from both of its atoms, ρ the atoms per Å³ and w an element's weight, G(r) = Σ wᵢ·wⱼ·ρᵢⱼ(r)/(⟨w⟩²·r) − 4πr·ρ. Here ρ = 1/24.187. For X-rays w is taken as the atomic number, and for neutrons it is the natural element's scattering length in pymatgen's table. At 300 K, in 1/Å²:

| r (Å) | X-rays | neutrons |
| --- | --- | --- |
| 1.20 | −0.62 | −0.62 |
| 1.30 | −0.68 | −0.68 |
| 1.40 | −0.73 | −0.73 |
| 1.50 | −0.78 | −0.78 |
| 1.60 | −0.83 | −0.83 |
| 1.70 | −0.88 | −0.88 |
| 1.80 | −0.94 | −0.94 |
| 1.90 | −0.99 | −0.99 |
| 2.00 | −1.02 | −1.02 |
| 2.10 | −0.52 | −0.55 |
| 2.20 | 1.53 | 0.71 |
| 2.30 | 3.05 | 1.29 |
| 2.40 | 1.12 | 0.18 |
| 2.50 | 0.18 | −0.45 |
| 2.60 | −0.52 | −0.79 |
| 2.70 | −0.93 | −1.01 |
| 2.80 | −1.03 | −1.08 |
| 2.90 | −0.88 | −1.03 |
| 3.00 | −0.58 | −0.83 |
| 3.10 | −0.14 | −0.29 |
| 3.20 | 0.46 | 0.70 |
| 3.30 | 0.90 | 1.65 |
| 3.40 | 1.01 | 2.09 |
| 3.50 | 0.84 | 2.07 |
| 3.60 | 0.35 | 1.60 |
| 3.70 | −0.16 | 0.88 |
| 3.80 | −0.32 | 0.32 |
| 3.90 | −0.11 | 0.07 |
| 4.00 | 0.31 | 0.02 |
| 4.10 | 0.51 | −0.03 |
| 4.20 | 0.20 | −0.23 |
| 4.30 | −0.22 | −0.45 |
| 4.40 | −0.35 | −0.56 |
| 4.50 | −0.22 | −0.55 |
| 4.60 | −0.35 | −0.63 |
| 4.70 | −0.65 | −0.72 |
| 4.80 | −0.73 | −0.65 |
| 4.90 | −0.67 | −0.55 |
| 5.00 | −0.59 | −0.57 |
| 5.10 | −0.47 | −0.57 |
| 5.20 | −0.17 | −0.43 |
| 5.30 | 0.19 | −0.22 |
| 5.40 | 0.34 | −0.10 |
| 5.50 | 0.22 | −0.11 |
| 5.60 | −0.02 | −0.14 |
| 5.70 | −0.19 | −0.09 |
| 5.80 | −0.21 | 0.08 |
| 5.90 | −0.06 | 0.35 |
| 6.00 | 0.24 | 0.66 |
| 6.10 | 0.63 | 0.93 |
| 6.20 | 0.83 | 0.98 |
| 6.30 | 0.61 | 0.70 |
| 6.40 | 0.19 | 0.28 |
| 6.50 | −0.09 | 0.00 |
| 6.60 | −0.18 | −0.10 |
| 6.70 | −0.22 | −0.12 |
| 6.80 | −0.27 | −0.08 |
| 6.90 | −0.23 | 0.04 |
| 7.00 | −0.09 | 0.16 |
| 7.10 | 0.05 | 0.20 |
| 7.20 | 0.14 | 0.17 |
| 7.30 | 0.17 | 0.10 |
| 7.40 | 0.10 | 0.01 |
| 7.50 | −0.06 | −0.10 |
| 7.60 | −0.20 | −0.20 |
| 7.70 | −0.26 | −0.25 |
| 7.80 | −0.28 | −0.31 |
| 7.90 | −0.31 | −0.37 |
| 8.00 | −0.34 | −0.42 |

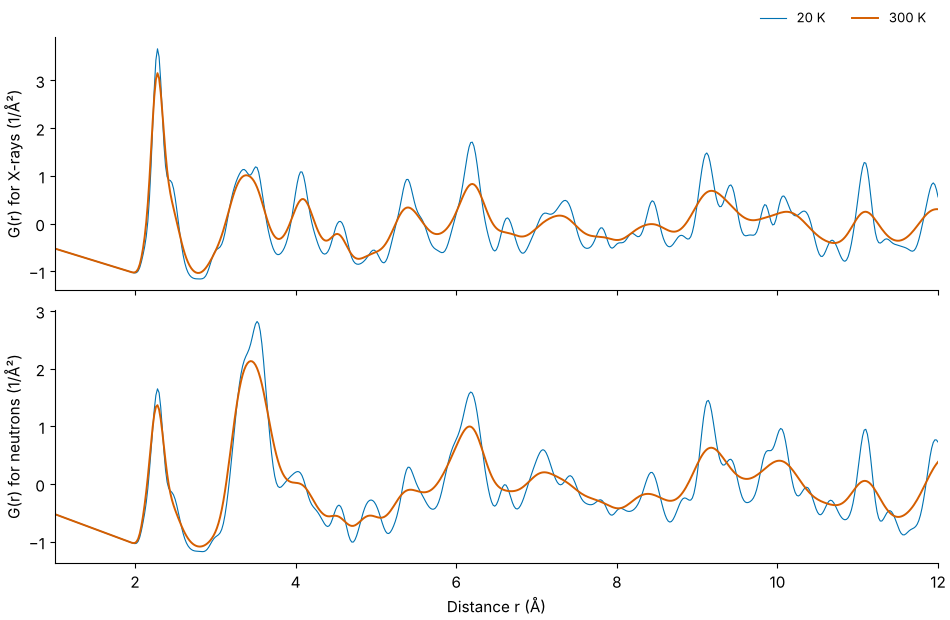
The reduced pair distribution function of S48 at 20 and 300 K, weighted for X-rays and for neutrons. The peaks' widths come from harmonic vibration alone, with no instrument's blur.

#### Kinetic energies and isotopes

An atom's kinetic energy K is half of its share of every mode's energy, and its mean force constant is its mass times its mean square angular frequency. K exceeds the classical 3kT/2 by an amount that, when hot, goes as the force constant over the mass, so among one element's sites the stiffest draws the heavy isotopes most. Modes too soft to count elsewhere are given their classical energy here. For a nominal isotope one unit heavier than the element's mean mass m, whether or not it has one, ln β = (K/kT − 3/2)/(m + 1), to first order in the mass. For the first site below at 300 K that is (40.904/25.852 − 1.5)/(35.45 + 1) = 2.26×10⁻³. Between two phases at equilibrium the difference of their 1000 ln β is the vibrational part of the fractionation, per thousand. In the heaviest elements the nucleus's size matters more.

| Element | Atoms | Nearest neighbour (Å) | K at 20 K (meV) | K at 300 K | K at 600 K | Force constant (N/m) | 1000 ln β at 300 K | At 600 K |
| --- | --- | --- | --- | --- | --- | --- | --- | --- |
| Cl | 1 | 2.438 | 14.723 | 40.904 | 78.632 | 61 | 2.26 | 0.57 |
| Cl | 1 | 2.244 | 17.280 | 42.130 | 79.273 | 97 | 3.56 | 0.91 |
| Cl | 1 | 2.333 | 15.298 | 41.158 | 78.765 | 68 | 2.53 | 0.64 |
| Cl | 1 | 2.268 | 14.511 | 41.052 | 78.713 | 65 | 2.41 | 0.61 |
| Cl | 1 | 2.285 | 15.531 | 41.440 | 78.913 | 77 | 2.82 | 0.72 |
| Cl | 1 | 2.267 | 15.208 | 41.338 | 78.861 | 74 | 2.72 | 0.69 |
| Cl | 1 | 2.412 | 15.609 | 41.179 | 78.774 | 69 | 2.55 | 0.65 |
| Cl | 1 | 2.324 | 16.021 | 41.421 | 78.900 | 76 | 2.80 | 0.71 |
| Cl | 1 | 2.188 | 15.049 | 41.495 | 78.952 | 79 | 2.88 | 0.74 |
| Cl | 1 | 2.114 | 17.304 | 42.492 | 79.486 | 110 | 3.94 | 1.02 |
| Cl | 1 | 2.183 | 17.697 | 42.209 | 79.317 | 100 | 3.64 | 0.93 |
| Cl | 1 | 2.229 | 16.707 | 41.843 | 79.125 | 89 | 3.25 | 0.83 |
| Cl | 1 | 2.294 | 16.260 | 41.508 | 78.946 | 79 | 2.90 | 0.74 |
| Cl | 1 | 2.214 | 17.327 | 42.044 | 79.230 | 95 | 3.47 | 0.89 |
| Cl | 1 | 2.311 | 17.065 | 41.732 | 79.060 | 85 | 3.13 | 0.80 |
| Cl | 1 | 2.322 | 16.280 | 41.446 | 78.912 | 77 | 2.83 | 0.72 |
| Cl | 1 | 2.342 | 15.813 | 41.274 | 78.823 | 72 | 2.65 | 0.67 |
| Cl | 1 | 2.302 | 15.705 | 41.436 | 78.910 | 77 | 2.82 | 0.72 |
| Co | 1 | 2.243 | 28.037 | 45.934 | 81.254 | 350 | 4.62 | 1.19 |
| Co | 1 | 2.412 | 13.843 | 40.710 | 78.534 | 92 | 1.25 | 0.32 |
| Co | 1 | 2.419 | 14.351 | 40.857 | 78.609 | 99 | 1.34 | 0.34 |
| Ga | 1 | 2.840 | 6.038 | 39.141 | 77.738 | 20 | 0.20 | 0.05 |
| Ga | 1 | 2.114 | 18.112 | 42.947 | 79.719 | 242 | 2.28 | 0.59 |
| Ga | 1 | 2.667 | 6.558 | 39.234 | 77.785 | 25 | 0.25 | 0.06 |
| Ga | 1 | 2.264 | 13.966 | 40.987 | 78.682 | 125 | 1.21 | 0.31 |
| Ga | 1 | 2.244 | 15.129 | 41.478 | 78.940 | 154 | 1.48 | 0.38 |
| Ga | 1 | 2.268 | 15.052 | 41.266 | 78.825 | 141 | 1.36 | 0.35 |
| Ga | 1 | 2.306 | 15.644 | 41.402 | 78.893 | 149 | 1.44 | 0.37 |
| Ga | 1 | 2.188 | 15.598 | 41.678 | 79.047 | 166 | 1.59 | 0.41 |
| Ga | 1 | 2.267 | 15.376 | 41.378 | 78.882 | 148 | 1.42 | 0.36 |

### Limits

As a test, six supercells were drawn from the harmonic phonons' own distribution of displacements, with zero-point motion. This is the rms force that the harmonic constants miss in them, as a share of the whole, at the first of 100, 300 and 600 K where it passes 40%. The test's supercell is smaller than the phonons', and has harmonic constants of its own. A large share need not shift an element's mean frequency much.

| T (K) | All atoms of S48 | Cl | Co | Ga |
| --- | --- | --- | --- | --- |
| 600 | 44% | 45% | 40% | 43% |

The motion is harmonic, so the peaks are symmetric. These values have no error bar of their own. The potential has no spins, so magnetic order, its heat capacity and its coupling to the lattice are left out. In S48 44% of the rms force at 600 K isn't harmonic, so its values at that temperature and above are rough. No separate long-range electric term is added to the phonons, so the splitting of longitudinal from transverse optical modes is missing at Γ and rough near it. The Ga–Cl shell has no clear end, as the next distance after 2.840 Å is 2.969 Å.

## Optical properties of Ga3CoCl6 in polymorph S48

It is one ordered structure, in space group P1.

#### Set-up

The cell has 30 atoms, and these vectors in Å, which fix the axes x, y and z and all fractional coordinates: a₁ = (9.1201, 0.0009, 0.0296); a₂ = (3.9363, 8.5600, -0.0118); a₃ = (3.1450, -1.3310, 9.2800). The ground state is that of r²SCAN+rVV10 in VASP, at 600 eV on a 2×2×2 mesh, with 294 valence electrons. A Hubbard U − J of 2.4 eV on the d shell of Co is added, as calculated in VASP for polymorph F2, chosen within the range tried to match HSE06's moment there, and the structure is kept as it was relaxed, without a U and with the relaxation's own spins. The spins are in the lowest collinear order that our DFT code's r²SCAN+U found for a cell of 30 atoms, with opposed sublattices. Another method may put another order lower.

```
       N       E                     dE             d eps       ncg     rms          rms(c)
DAV:   1    -0.271019281453E+03   -0.27102E+03   -0.24008E-03 10065   0.452E-01    0.102E-01
DAV:   2    -0.271019287730E+03   -0.62773E-05   -0.11340E-04  4800   0.684E-02    0.104E-01
DAV:   3    -0.271019291147E+03   -0.34172E-05   -0.42636E-05  4980   0.597E-02    0.119E-01
DAV:   4    -0.271019294860E+03   -0.37130E-05   -0.17275E-05  4830   0.631E-02    0.123E-01
DAV:   5    -0.271019313940E+03   -0.19080E-04   -0.10144E-05  4650   0.437E-02
   1 F= -.27101931E+03 E0= -.27101931E+03  d E =-.316139E-32  mag=    -0.0000
```

Its density was then held while many empty bands were found on other meshes. ε₂ is the sum of the squared dipoles of all the vertical transitions at each energy, broadened by Gaussians of 0.1 eV, since tetrahedra need too much memory in so large a cell. This treats electrons and holes as independent, so it has no excitons, no local fields and no transitions that need a phonon. These are the optical run's main settings.

```
ENCUT = 600
NBANDS = 355
ISMEAR = 0
SIGMA = 0.1
ISPIN = 2
LDAU = True
LDAUL = -1 2 -1
LDAUU = 0.0 2.4 0.0
METAGGA = R2SCAN
LUSE_VDW = True
BPARAM = 11.95
CPARAM = 0.0093
ICHARG = 11
LOPTICS = True
OMEGAMAX = 120
NEDOS = 12001
CSHIFT = 1e-06
```

#### Convergence

On the 2×2×2 mesh VASP's real part begins with the static tensor:

```
  frequency dependent      REAL DIELECTRIC FUNCTION (independent particle, no local field effects) density-density
     E(ev)        X           Y           Z
    0.000000    4.351036    4.245758    4.490864
```

On the 3×3×3 mesh VASP's real part begins with the static tensor:

```
  frequency dependent      REAL DIELECTRIC FUNCTION (independent particle, no local field effects) density-density
     E(ev)        X           Y           Z
    0.000000    4.340837    4.240771    4.489253
```

| Mesh | Distinct points | Bands | Complete to (eV) | Least direct gap (eV) | ε₁(0) along x | Along y | Along z | Mean |
| --- | --- | --- | --- | --- | --- | --- | --- | --- |
| 2×2×2 | 8 | 360 | 22.96 | 2.548 | 4.351 | 4.245 | 4.490 | 4.362 |
| 3×3×3 | 14 | 360 | 22.9 | 2.555 | 4.340 | 4.240 | 4.489 | 4.356 |

A run is complete up to its top band's lowest level, measured from the valence top. VASP rounds the number of bands up to suit its processors, so two meshes can have unlike numbers. The finer mesh is the one used from here on. As a check, the static limit was also summed directly from the dipoles at the mesh's points, as ε = 1 + (8π e²/V) Σ w r²/ΔE, where r² is the squared dipole as a mean over x, y and z, with e² = 14.400 eV Å, V = 723.34 Å³ and w each point's weight with its spins. That gives 4.356, against 4.357 from VASP. Up to 20 eV, where both runs are complete, this sum is 4.299 on the coarser mesh and 4.294 on the finer. The table shows how this sum and the oscillator strengths build up with the transitions' energy.

| Up to (eV) | ε₁(0) so far | Electrons' worth of strength |
| --- | --- | --- |
| 3 | 1.017 | 0.07 |
| 4 | 1.376 | 2.47 |
| 5 | 1.760 | 6.60 |
| 6 | 2.257 | 14.49 |
| 7 | 2.643 | 23.01 |
| 8 | 2.950 | 32.04 |
| 9 | 3.191 | 41.14 |
| 10 | 3.410 | 51.51 |
| 12 | 3.796 | 75.88 |
| 14 | 4.044 | 97.63 |
| 16 | 4.173 | 112.60 |
| 18 | 4.245 | 123.38 |
| 20 | 4.294 | 132.55 |
| 22 | 4.322 | 138.99 |
| 24 | 4.338 | 143.46 |
| 26 | 4.346 | 145.97 |
| 28 | 4.349 | 147.14 |
| 30 | 4.350 | 147.83 |
| all | 4.356 | 154.33 |

A complete set of bands would give about the cell's 294 electrons, so 140 are missing, all in transitions above 22.9 eV. One electron's strength at the energy ΔE adds (4π e² ħ²/mV)/ΔE² = 1.91 eV²/ΔE² to the static permittivity. So the permittivity here is too low, by up to about 140 × 1.91/22.9² = 0.51, and by less as far as those transitions lie higher. With frozen cores the strengths can add up to more than the electrons, so that is no strict bound.

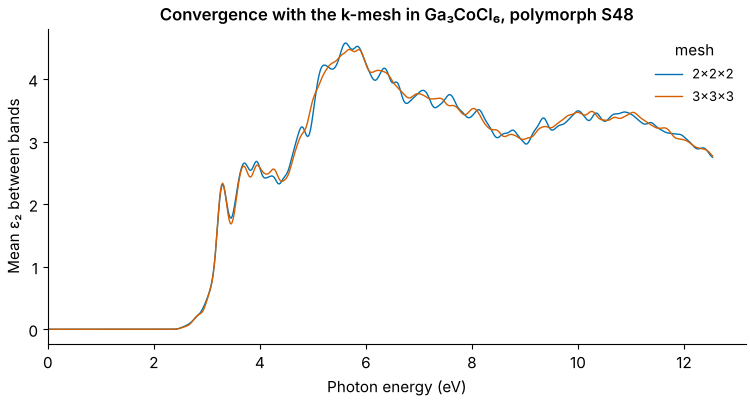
The mean ε₂ of transitions between bands on each k-mesh, as calculated, with no shift and no further smoothing.

#### The gap

The band edges were sought on the finer mesh and in a further run at the held density, at Γ and at the points where the band edges lay without a U. These are VASP's levels in eV round the gap, where the edges and the least direct gap lie.

```
 spin component 2
 k-point     5 :      -0.3333    0.3333    0.0000
  band No.  band energies     occupation
    146       1.5436      1.00000
    147       1.7925      1.00000
    148       4.3607      0.00000
    149       4.7723      0.00000
 spin component 2
 k-point     1 :      -0.3333   -0.3333    0.3333
  band No.  band energies     occupation
    146       1.6285      1.00000
    147       1.7737      1.00000
    148       4.3290      0.00000
    149       4.8302      0.00000
```

So r²SCAN+rVV10+U has the valence top at (-0.333, 0.333, 0), spin 2 and the conduction bottom at (-0.333, -0.333, 0.333), spin 2, and its gap is 4.3290 − 1.7925 = 2.536 eV. The least direct gap is 2.555 eV, at (-0.333, -0.333, 0.333), spin 2.

A semilocal functional tends to make gaps too narrow, so the levels were calculated again in the hybrid HSE06, with no U. A gap needs fewer k-points than a spectrum does. It was run at 500 eV on a 2×2×2 mesh, with the points where the band edges lie with and without a U added at no weight where the mesh lacks them. r²SCAN+U was run first with the same settings and no rVV10, to give the starting orbitals and a gap to compare with.

```
 spin component 1
 k-point     1 :       0.0000    0.0000    0.0000
  band No.  band energies     occupation
    146       1.5303      1.00000
    147       1.6722      1.00000
    148       4.5893      0.00000
    149       4.8645      0.00000
 k-point     2 :       0.5000    0.0000    0.0000
  band No.  band energies     occupation
    146       1.5182      1.00000
    147       1.7357      1.00000
    148       4.5775      0.00000
    149       4.8676      0.00000
 k-point     3 :       0.0000    0.5000    0.0000
  band No.  band energies     occupation
    146       1.5265      1.00000
    147       1.7470      1.00000
    148       4.5556      0.00000
    149       4.8295      0.00000
 k-point     4 :       0.5000    0.5000    0.0000
  band No.  band energies     occupation
    146       1.5332      1.00000
    147       1.7572      1.00000
    148       4.6053      0.00000
    149       4.7885      0.00000
 k-point     5 :       0.0000    0.0000    0.5000
  band No.  band energies     occupation
    146       1.5428      1.00000
    147       1.7475      1.00000
    148       4.5618      0.00000
    149       4.8269      0.00000
 k-point     6 :       0.5000    0.0000    0.5000
  band No.  band energies     occupation
    146       1.5397      1.00000
    147       1.6871      1.00000
    148       4.5635      0.00000
    149       4.8979      0.00000
 k-point     7 :       0.0000    0.5000    0.5000
  band No.  band energies     occupation
    146       1.5041      1.00000
    147       1.7556      1.00000
    148       4.5508      0.00000
    149       4.8043      0.00000
 k-point     8 :       0.5000    0.5000    0.5000
  band No.  band energies     occupation
    146       1.5574      1.00000
    147       1.7235      1.00000
    148       4.5905      0.00000
    149       4.8456      0.00000
 spin component 2
 k-point     1 :       0.0000    0.0000    0.0000
  band No.  band energies     occupation
    146       1.5848      1.00000
    147       1.6812      1.00000
    148       4.3754      0.00000
    149       4.8109      0.00000
 k-point     2 :       0.5000    0.0000    0.0000
  band No.  band energies     occupation
    146       1.5296      1.00000
    147       1.8059      1.00000
    148       4.3739      0.00000
    149       4.7713      0.00000
 k-point     3 :       0.0000    0.5000    0.0000
  band No.  band energies     occupation
    146       1.5317      1.00000
    147       1.7856      1.00000
    148       4.3681      0.00000
    149       4.7790      0.00000
 k-point     4 :       0.5000    0.5000    0.0000
  band No.  band energies     occupation
    146       1.5646      1.00000
    147       1.8245      1.00000
    148       4.3721      0.00000
    149       4.7852      0.00000
 k-point     5 :       0.0000    0.0000    0.5000
  band No.  band energies     occupation
    146       1.5756      1.00000
    147       1.7634      1.00000
    148       4.3548      0.00000
    149       4.8291      0.00000
 k-point     6 :       0.5000    0.0000    0.5000
  band No.  band energies     occupation
    146       1.5507      1.00000
    147       1.7354      1.00000
    148       4.3586      0.00000
    149       4.8343      0.00000
 k-point     7 :       0.0000    0.5000    0.5000
  band No.  band energies     occupation
    146       1.5797      1.00000
    147       1.7690      1.00000
    148       4.3632      0.00000
    149       4.8101      0.00000
 k-point     8 :       0.5000    0.5000    0.5000
  band No.  band energies     occupation
    146       1.6449      1.00000
    147       1.7634      1.00000
    148       4.3551      0.00000
    149       4.8711      0.00000
```

Its gap is 4.3548 − 1.8245 = 2.530 eV, and its least direct gap among these few points 2.548 eV. The hybrid then took these settings and cycles.

```
ENCUT = 500
NELMIN = 16
NBANDS = 168
AMIX = 0.25
ISPIN = 2
GGA = PE
LHFCALC = True
HFSCREEN = 0.20787
PRECFOCK = Fast
IMIX = 1
BMIX = 0.92
```

```
       N       E                     dE             d eps       ncg     rms          rms(c)
DAV:   1    -0.134002214598E+03   -0.13400E+03   -0.35492E+00  9968   0.230E+01    0.341E+00
DAV:   2    -0.134118106651E+03   -0.11589E+00   -0.11606E+00  9992   0.920E+00    0.495E+00
DAV:   3    -0.134128071457E+03   -0.99648E-02   -0.14273E-01 10288   0.440E+00    0.511E+00
DAV:   4    -0.134130861557E+03   -0.27901E-02   -0.25804E-02  8352   0.129E+00    0.438E+00
DAV:   5    -0.134132716538E+03   -0.18550E-02   -0.88040E-03  5800   0.952E-01    0.358E+00
DAV:   6    -0.134134075075E+03   -0.13585E-02   -0.38595E-03  5064   0.778E-01    0.284E+00
DAV:   7    -0.134134999174E+03   -0.92410E-03   -0.22468E-03  4392   0.643E-01    0.222E+00
DAV:   8    -0.134135813200E+03   -0.81403E-03   -0.33171E-03  4888   0.576E-01    0.182E+00
DAV:   9    -0.134136357287E+03   -0.54409E-03   -0.15157E-03  3536   0.487E-01    0.141E+00
DAV:  10    -0.134136734988E+03   -0.37770E-03   -0.11628E-03  3368   0.484E-01    0.110E+00
DAV:  11    -0.134137008040E+03   -0.27305E-03   -0.87622E-04  3272   0.410E-01    0.867E-01
DAV:  12    -0.134137228357E+03   -0.22032E-03   -0.82975E-04  3328   0.431E-01    0.696E-01
DAV:  13    -0.134137402461E+03   -0.17410E-03   -0.67104E-04  3224   0.381E-01    0.564E-01
DAV:  14    -0.134137550074E+03   -0.14761E-03   -0.62399E-04  3232   0.391E-01    0.459E-01
DAV:  15    -0.134137672962E+03   -0.12289E-03   -0.53589E-04  3176   0.345E-01    0.363E-01
DAV:  16    -0.134137784878E+03   -0.11192E-03   -0.54246E-04  3176   0.367E-01
   1 F= -.13413778E+03 E0= -.13413778E+03  d E =-.106205E-30  mag=    -0.0000
```

These are its levels at every point that was run.

```
 spin component 1
 k-point     1 :       0.0000    0.0000    0.0000
  band No.  band energies     occupation
    146       1.1727      1.00000
    147       1.3729      1.00000
    148       5.0177      0.00000
    149       5.2127      0.00000
 k-point     2 :       0.5000    0.0000    0.0000
  band No.  band energies     occupation
    146       1.1719      1.00000
    147       1.4411      1.00000
    148       4.9956      0.00000
    149       5.2177      0.00000
 k-point     3 :       0.0000    0.5000    0.0000
  band No.  band energies     occupation
    146       1.1710      1.00000
    147       1.4442      1.00000
    148       4.9711      0.00000
    149       5.1767      0.00000
 k-point     4 :       0.5000    0.5000    0.0000
  band No.  band energies     occupation
    146       1.2017      1.00000
    147       1.4555      1.00000
    148       5.0418      0.00000
    149       5.1236      0.00000
 k-point     5 :       0.0000    0.0000    0.5000
  band No.  band energies     occupation
    146       1.2092      1.00000
    147       1.4418      1.00000
    148       4.9793      0.00000
    149       5.1775      0.00000
 k-point     6 :       0.5000    0.0000    0.5000
  band No.  band energies     occupation
    146       1.2016      1.00000
    147       1.3676      1.00000
    148       4.9819      0.00000
    149       5.2556      0.00000
 k-point     7 :       0.0000    0.5000    0.5000
  band No.  band energies     occupation
    146       1.1434      1.00000
    147       1.4466      1.00000
    148       4.9624      0.00000
    149       5.1590      0.00000
 k-point     8 :       0.5000    0.5000    0.5000
  band No.  band energies     occupation
    146       1.2190      1.00000
    147       1.4107      1.00000
    148       5.0227      0.00000
    149       5.1944      0.00000
 spin component 2
 k-point     1 :       0.0000    0.0000    0.0000
  band No.  band energies     occupation
    146       1.2469      1.00000
    147       1.3825      1.00000
    148       4.7958      0.00000
    149       5.1657      0.00000
 k-point     2 :       0.5000    0.0000    0.0000
  band No.  band energies     occupation
    146       1.1761      1.00000
    147       1.5030      1.00000
    148       4.7947      0.00000
    149       5.1081      0.00000
 k-point     3 :       0.0000    0.5000    0.0000
  band No.  band energies     occupation
    146       1.1806      1.00000
    147       1.4828      1.00000
    148       4.7857      0.00000
    149       5.1262      0.00000
 k-point     4 :       0.5000    0.5000    0.0000
  band No.  band energies     occupation
    146       1.2266      1.00000
    147       1.5209      1.00000
    148       4.7916      0.00000
    149       5.1288      0.00000
 k-point     5 :       0.0000    0.0000    0.5000
  band No.  band energies     occupation
    146       1.2530      1.00000
    147       1.4556      1.00000
    148       4.7666      0.00000
    149       5.1854      0.00000
 k-point     6 :       0.5000    0.0000    0.5000
  band No.  band energies     occupation
    146       1.2098      1.00000
    147       1.4166      1.00000
    148       4.7715      0.00000
    149       5.1751      0.00000
 k-point     7 :       0.0000    0.5000    0.5000
  band No.  band energies     occupation
    146       1.2276      1.00000
    147       1.4591      1.00000
    148       4.7734      0.00000
    149       5.1628      0.00000
 k-point     8 :       0.5000    0.5000    0.5000
  band No.  band energies     occupation
    146       1.3249      1.00000
    147       1.4455      1.00000
    148       4.7653      0.00000
    149       5.2248      0.00000
```

The valence top lies at (0.5, 0.5, 0) in spin 2 and the conduction bottom at (0.5, 0.5, 0.5) in spin 2, so the gap is 4.7653 − 1.5209 = 3.244 eV. Among these points the least direct gap is 3.271 eV, at (0.5, 0.5, 0). At the same settings the hybrid thus changes the gap by +0.714 eV. Those settings, with no rVV10, a lower cutoff and fewer points, take the gap from r²SCAN+rVV10+U's 2.536 to 2.530 eV, which no error bar here covers. Against the gap of the spectrum's own bands, HSE06's lies 3.2444 − 2.5365 = 0.7079 eV higher. Moving all their empty levels up by that puts their least direct gap at 2.555 + 0.708 = 3.26 eV.

These are the gaps within each spin, from the levels of those two runs.

| Spin | r²SCAN+U (eV) | HSE06 (eV) | Change |
| --- | --- | --- | --- |
| 1 | 2.794 | 3.507 | +0.713 |
| 2 | 2.530 | 3.244 | +0.714 |

For an error bar both were run again on a 2×1×1 mesh. First r²SCAN+U, then HSE06:

```
 spin component 2
 k-point     4 :       0.5000    0.5000    0.0000
  band No.  band energies     occupation
    146       1.5615      1.00000
    147       1.8225      1.00000
    148       4.3690      0.00000
    149       4.7894      0.00000
 spin component 2
 k-point     5 :       0.5000    0.5000    0.5000
  band No.  band energies     occupation
    146       1.6489      1.00000
    147       1.7618      1.00000
    148       4.3392      0.00000
    149       4.8898      0.00000
```

```
 spin component 2
 k-point     4 :       0.5000    0.5000    0.0000
  band No.  band energies     occupation
    146       1.2260      1.00000
    147       1.5228      1.00000
    148       4.7933      0.00000
    149       5.1356      0.00000
 spin component 2
 k-point     5 :       0.5000    0.5000    0.5000
  band No.  band energies     occupation
    146       1.3461      1.00000
    147       1.4587      1.00000
    148       4.7468      0.00000
    149       5.2381      0.00000
```

Here the gaps are 4.3392 − 1.8225 = 2.517 eV and 4.7468 − 1.5228 = 3.224 eV, so the hybrid's change is +0.707 eV. HSE06's gaps on the two meshes differ by |3.2444 − 3.2240| = 0.0204 eV.

r²SCAN+U was also run with spinors and spin–orbit coupling, self-consistently on a 2×2×2 mesh with the points where the band edges lie with and without a U added, and with the spins along z. Without the coupling it gave edges that are already printed above. These are the edges with it, where each level holds one electron.

```
 k-point     4 :       0.5000    0.5000    0.0000
  band No.  band energies     occupation
    291       1.5353      1.00000
    292       1.5657      1.00000
    293       1.7581      1.00000
    294       1.8250      1.00000
    295       4.3638      0.00000
    296       4.6120      0.00000
    297       4.7842      0.00000
    298       4.7876      0.00000
 k-point     8 :       0.5000    0.5000    0.5000
  band No.  band energies     occupation
    291       1.5611      1.00000
    292       1.6478      1.00000
    293       1.7241      1.00000
    294       1.7637      1.00000
    295       4.3437      0.00000
    296       4.5983      0.00000
    297       4.8453      0.00000
    298       4.8733      0.00000
```

The gap goes from 4.3548 − 1.8245 = 2.530 eV to 4.3437 − 1.8250 = 2.519 eV, a change of -0.012 eV. Added to HSE06's gap, that gives 3.23 eV. The spectrum below leaves the coupling out.

#### Which transitions are allowed

A transition's oscillator strength along an axis is f = ΔE |r|² / (ħ²/2m), with r the dipole between its two states, read from VASP's file WAVEDER. It is added up over degenerate levels, for one spin. ħ²/2m is 3.810 eV Å². Here and below, physical constants are CODATA's. V1 is the highest filled band and C1 the lowest empty one. Here a transition counts as allowed if f reaches 0.05 along some axis, as forbidden if it stays under 0.001, and as weak in between. These are the lowest at the points of the further run, among those from at most the 11 highest filled bands to at most the 7 lowest empty ones, with r²SCAN+rVV10+U's own energies.

At (-0.333, -0.333, 0.333):

| ΔE (eV) | Spin | From | To | r² along x, y, z (Å²) | f along x | f along y | f along z | Kind |
| --- | --- | --- | --- | --- | --- | --- | --- | --- |
| 2.555 | 2 | V1 (Ga s 46% and Cl p 38%) | C1 (Co d 92%) | 0.0102, 0.0013, 0.0306 | 0.0069 | 0.0008 | 0.0205 | weak |
| 2.700 | 2 | V2 (Cl p 35%, Ga s 32% and Co d 22%) | C1 (Co d 92%) | 0.0174, 0.0113, 0.1085 | 0.0123 | 0.0080 | 0.0769 | allowed |
| 2.848 | 1 | V1 (Ga s 48% and Cl p 37%) | C1 (Co d 92%) | 0.0479, 0.0200, 0.0201 | 0.0358 | 0.0149 | 0.0150 | weak |
| 2.898 | 2 | V3 (Co d 32%, Ga s 30% and Cl p 28%) | C1 (Co d 92%) | 0.0015, 0.0154, 0.0222 | 0.0011 | 0.0117 | 0.0169 | weak |
| 2.969 | 2 | V4 (Co d 69% and Cl p 15%) | C1 (Co d 92%) | 0.0079, 0.0182, 0.0014 | 0.0062 | 0.0141 | 0.0011 | weak |
| 3.041 | 1 | V2 (Ga s 33%, Cl p 32% and Co d 25%) | C1 (Co d 92%) | 0.0075, 0.0042, 0.0618 | 0.0060 | 0.0034 | 0.0493 | weak |
| 3.056 | 2 | V1 (Ga s 46% and Cl p 38%) | C2 (Ga s 46%, Co d 37% and Cl p 12%) | 0.0762, 0.0339, 0.0479 | 0.0611 | 0.0272 | 0.0384 | allowed |
| 3.067 | 1 | V1 (Ga s 48% and Cl p 37%) | C2 (Ga s 48%, Co d 35% and Cl p 12%) | 0.0645, 0.0406, 0.0366 | 0.0519 | 0.0327 | 0.0295 | allowed |
| 3.081 | 2 | V5 (Co d 88%) | C1 (Co d 92%) | 0.0005, 0.0014, 0.0047 | 0.0004 | 0.0011 | 0.0038 | weak |
| 3.117 | 2 | V6 (Co d 79% and Cl p 11%) | C1 (Co d 92%) | 0.0003, 0.0000, 0.0068 | 0.0003 | 0.0000 | 0.0056 | weak |
| 3.146 | 1 | V3 (Co d 32%, Ga s 29% and Cl p 28%) | C1 (Co d 92%) | 0.0215, 0.0042, 0.0312 | 0.0178 | 0.0035 | 0.0258 | weak |
| 3.166 | 2 | V7 (Co d 47%, Cl p 30% and Ga s 14%) | C1 (Co d 92%) | 0.0022, 0.0354, 0.0142 | 0.0019 | 0.0294 | 0.0118 | weak |

At (0, 0, 0.5):

| ΔE (eV) | Spin | From | To | r² along x, y, z (Å²) | f along x | f along y | f along z | Kind |
| --- | --- | --- | --- | --- | --- | --- | --- | --- |
| 2.578 | 2 | V1 (Ga s 45% and Cl p 38%) | C1 (Co d 92%) | 0.0199, 0.0003, 0.0094 | 0.0135 | 0.0002 | 0.0064 | weak |
| 2.766 | 2 | V2 (Co d 34%, Cl p 28% and Ga s 25%) | C1 (Co d 92%) | 0.0001, 0.0000, 0.0534 | 0.0001 | 0.0000 | 0.0388 | weak |
| 2.809 | 1 | V1 (Ga s 46% and Cl p 38%) | C1 (Co d 89%) | 0.1140, 0.0100, 0.0013 | 0.0840 | 0.0073 | 0.0009 | allowed |
| 2.836 | 2 | V3 (Cl p 41%, Ga s 37% and Co d 15%) | C1 (Co d 92%) | 0.0001, 0.0001, 0.0319 | 0.0001 | 0.0001 | 0.0238 | weak |
| 2.994 | 2 | V4 (Co d 87%) | C1 (Co d 92%) | 0.0001, 0.0011, 0.0030 | 0.0001 | 0.0009 | 0.0024 | weak |
| 3.017 | 1 | V2 (Co d 36%, Ga s 27% and Cl p 25%) | C1 (Co d 89%) | 0.0653, 0.0008, 0.0005 | 0.0517 | 0.0006 | 0.0004 | allowed |
| 3.067 | 1 | V1 (Ga s 46% and Cl p 38%) | C2 (Ga s 52%, Co d 30% and Cl p 13%) | 0.2161, 0.0604, 0.0080 | 0.1740 | 0.0486 | 0.0065 | allowed |
| 3.068 | 2 | V1 (Ga s 45% and Cl p 38%) | C2 (Ga s 47%, Co d 36% and Cl p 12%) | 0.1532, 0.0381, 0.0002 | 0.1234 | 0.0307 | 0.0001 | allowed |
| 3.074 | 2 | V5 (Co d 85%) | C1 (Co d 92%) | 0.0019, 0.0004, 0.0012 | 0.0015 | 0.0004 | 0.0009 | weak |
| 3.087 | 2 | V6 (Co d 79% and Cl p 11%) | C1 (Co d 92%) | 0.0000, 0.0014, 0.0295 | 0.0000 | 0.0011 | 0.0239 | weak |
| 3.113 | 1 | V3 (Cl p 33%, Ga s 33% and Co d 27%) | C1 (Co d 89%) | 0.0253, 0.0036, 0.0067 | 0.0207 | 0.0030 | 0.0055 | weak |
| 3.189 | 1 | V4 (Co d 86%) | C1 (Co d 89%) | 0.0005, 0.0006, 0.0083 | 0.0004 | 0.0005 | 0.0070 | weak |

At Γ:

| ΔE (eV) | Spin | From | To | r² along x, y, z (Å²) | f along x | f along y | f along z | Kind |
| --- | --- | --- | --- | --- | --- | --- | --- | --- |
| 2.699 | 2 | V1 (Ga s 46% and Cl p 39%) | C1 (Co d 96%) | 0.0082, 0.0083, 0.0014 | 0.0058 | 0.0059 | 0.0010 | weak |
| 2.798 | 2 | V2 (Cl p 36%, Co d 26% and Ga s 24%) | C1 (Co d 96%) | 0.0061, 0.0032, 0.0003 | 0.0045 | 0.0024 | 0.0002 | weak |
| 2.916 | 1 | V1 (Ga s 46% and Cl p 39%) | C1 (Co d 92%) | 0.1359, 0.0163, 0.0004 | 0.1040 | 0.0125 | 0.0003 | allowed |
| 2.971 | 2 | V3 (Co d 71%, Cl p 13% and Ga s 11%) | C1 (Co d 96%) | 0.0007, 0.0001, 0.0071 | 0.0006 | 0.0001 | 0.0055 | weak |
| 3.028 | 2 | V4 (Cl p 40%, Ga s 38% and Co d 14%) | C1 (Co d 96%) | 0.0067, 0.0004, 0.0029 | 0.0053 | 0.0003 | 0.0023 | weak |
| 3.059 | 1 | V2 (Co d 38%, Cl p 28% and Ga s 24%) | C1 (Co d 92%) | 0.0166, 0.0068, 0.0082 | 0.0134 | 0.0055 | 0.0066 | weak |
| 3.112 | 2 | V5 (Co d 84%) | C1 (Co d 96%) | 0.0000, 0.0007, 0.0019 | 0.0000 | 0.0006 | 0.0016 | weak |
| 3.125 | 2 | V1 (Ga s 46% and Cl p 39%) | C2 (Ga s 45%, Co d 38% and Cl p 13%) | 0.0159, 0.0196, 0.1067 | 0.0130 | 0.0161 | 0.0875 | allowed |
| 3.129 | 2 | V6 (Co d 86%) | C1 (Co d 96%) | 0.0005, 0.0004, 0.0012 | 0.0004 | 0.0003 | 0.0010 | forbidden |
| 3.173 | 1 | V3 (Co d 72%, Cl p 12% and Ga s 11%) | C1 (Co d 92%) | 0.0000, 0.0002, 0.0222 | 0.0000 | 0.0002 | 0.0185 | weak |
| 3.183 | 1 | V1 (Ga s 46% and Cl p 39%) | C2 (Ga s 52%, Co d 29% and Cl p 13%) | 0.0193, 0.0081, 0.1249 | 0.0161 | 0.0068 | 0.1044 | allowed |
| 3.185 | 2 | V7 (Co d 55%, Cl p 21% and Ga s 13%) | C1 (Co d 96%) | 0.0002, 0.0011, 0.0000 | 0.0002 | 0.0009 | 0.0000 | forbidden |

The lowest transition, at (-0.333, -0.333, 0.333), goes from Ga s 46% and Cl p 38% to Co d 92%. It is weak, with f = 0.021 along z. The lowest allowed one at the points listed lies 0.145 eV higher, at (-0.333, -0.333, 0.333).

#### The spectrum

These are rows of VASP's imaginary part, every 0.1 eV and then every 0.5, on the 3×3×3 mesh, from just under the gap, before any shift.

```
  frequency dependent IMAGINARY DIELECTRIC FUNCTION (independent particle, no local field effects) density-density
     E(ev)      X         Y         Z
    2.300000    0.000009    0.000005    0.000039
    2.400000    0.000699    0.000444    0.003006
    2.500000    0.008741    0.006911    0.034508
    2.600000    0.024526    0.024323    0.083183
    2.700000    0.091036    0.068918    0.138806
    2.800000    0.309512    0.138352    0.178624
    2.900000    0.299885    0.129040    0.353429
    3.000000    0.322080    0.174727    0.859184
    3.100000    0.624628    0.406951    1.269876
    3.200000    1.426948    0.993999    2.550411
    3.300000    2.037860    1.401562    3.570321
    3.400000    1.799727    1.202858    2.529800
    3.500000    2.075957    1.468472    1.787308
    3.600000    2.974953    2.218673    1.904698
    3.700000    3.356258    2.539619    1.922228
    3.800000    2.776502    2.608838    1.941237
    3.900000    2.408113    3.095503    2.196381
    4.000000    2.435012    3.053566    2.237147
    4.100000    2.406725    2.981920    2.070735
    4.200000    2.772681    2.859405    1.984793
    4.300000    3.171947    2.566947    1.862936
    4.400000    2.859141    2.656234    1.589926
    4.500000    2.840082    2.846789    1.578598
    4.600000    3.035632    3.027124    1.895334
    4.700000    3.081039    3.399228    2.287724
    4.800000    2.921142    3.743557    2.708574
    4.900000    2.955182    3.521870    3.443645
    5.000000    3.453054    3.568367    3.984668
    5.100000    3.724454    3.659853    4.215306
    5.200000    3.800797    3.569940    4.836357
    5.300000    4.160013    3.545843    4.960107
    5.400000    4.386169    3.760856    4.713229
    5.500000    4.097983    4.112806    4.834038
    5.600000    3.849931    3.877825    5.489019
    5.700000    3.947578    3.550892    5.945331
    5.800000    3.738104    3.364846    6.234393
    5.900000    3.742708    3.491528    6.169474
    6.000000    3.625462    3.526176    5.570414
    6.100000    3.593697    3.358727    5.332680
    6.200000    3.694518    3.320523    5.380837
    6.300000    3.606208    3.514073    5.277129
    6.400000    3.561969    3.699704    5.011278
    6.500000    3.625415    3.666409    4.623733
    6.600000    3.730395    3.609975    4.238329
    6.700000    3.747839    3.531683    4.020321
    6.800000    3.790257    3.444670    3.880437
    6.900000    3.954804    3.371810    3.920894
    7.000000    4.097430    3.278397    3.921978
    7.100000    4.063391    3.250857    3.889369
    7.200000    3.822421    3.278720    3.952987
    7.300000    3.760220    3.428491    3.860531
    7.400000    3.806793    3.621234    3.659104
    7.500000    3.684561    3.612824    3.581851
    7.600000    3.501533    3.584799    3.631127
    7.700000    3.445423    3.571930    3.668802
    7.800000    3.331205    3.560352    3.509392
    7.900000    3.212638    3.625181    3.481641
    8.000000    3.281430    3.731161    3.560277
    8.100000    3.394870    3.630253    3.455910
    8.200000    3.304573    3.439663    3.299141
    8.300000    3.203496    3.259393    3.247101
    8.400000    3.099112    3.227504    3.255649
    8.500000    2.932541    3.172343    3.382034
    8.600000    2.803583    3.077870    3.353095
    8.700000    2.902521    3.064420    3.370769
    8.800000    2.948792    2.990718    3.368779
    8.900000    2.867088    2.976210    3.325253
    9.000000    2.834764    3.028353    3.276177
    9.100000    2.845654    3.010788    3.333854
    9.200000    2.944660    3.123675    3.346965
    9.300000    3.147858    3.289956    3.234520
    9.400000    3.271752    3.345168    3.121338
    9.500000    3.208503    3.335134    3.118190
    9.600000    3.245284    3.452745    3.146228
    9.700000    3.438967    3.492864    3.096393
    9.800000    3.671614    3.548221    3.032177
    9.900000    3.802058    3.483455    3.043625
   10.000000    3.804908    3.474300    3.123195
   10.100000    3.699617    3.418287    3.180404
   10.200000    3.696879    3.437354    3.211947
   10.300000    3.648123    3.430983    3.317922
   10.400000    3.541915    3.329663    3.264269
   10.500000    3.564602    3.306817    3.176357
   10.600000    3.540825    3.398788    3.120899
   10.700000    3.576404    3.502054    3.087115
   10.800000    3.473591    3.526739    3.115878
   10.900000    3.442716    3.536199    3.241925
   11.000000    3.532340    3.517951    3.337204
   11.100000    3.522095    3.469627    3.357170
   11.200000    3.371009    3.418940    3.331487
   11.300000    3.373051    3.274776    3.278990
   11.400000    3.362631    3.163728    3.256023
   11.500000    3.296087    3.110888    3.236266
   11.600000    3.340730    3.050450    3.261206
   11.700000    3.333209    2.951058    3.297307
   11.800000    3.171850    2.902601    3.193311
   11.900000    3.078171    2.925235    3.129728
   12.000000    3.069273    2.921400    3.090242
   12.100000    3.060452    2.859169    3.047842
   12.200000    2.994579    2.783287    3.012776
   12.300000    2.966100    2.769406    2.946399
   12.400000    2.912237    2.831013    2.873201
   12.500000    2.818777    2.798737    2.810335
   13.000000    2.503270    2.478773    2.487354
   13.500000    2.267373    2.302973    2.181475
   14.000000    1.983916    2.082499    1.941919
   14.500000    1.666988    1.774975    1.592073
   15.000000    1.504401    1.534566    1.430469
   15.500000    1.294605    1.343188    1.217871
   16.000000    1.118380    1.192310    1.065221
   16.500000    1.012844    1.087955    0.947771
   17.000000    0.880634    0.969168    0.937140
   17.500000    0.859872    0.879941    0.855284
   18.000000    0.857426    0.861540    0.817208
   18.500000    0.826535    0.891076    0.786478
   19.000000    0.720139    0.746094    0.699061
   19.500000    0.643620    0.673504    0.618075
   20.000000    0.572610    0.589549    0.557808
   20.500000    0.520367    0.523669    0.494121
   21.000000    0.448747    0.446382    0.414492
   21.500000    0.424538    0.408900    0.413290
   22.000000    0.375547    0.385530    0.378590
   22.500000    0.339728    0.328226    0.321777
```

Every transition under 30 eV was moved up by the 0.708 eV that brings the gap to HSE06's, with its dipole kept, and ε₁ was found again. That takes the mean static permittivity from 4.36 to 4.04, with principal values from 3.93 to 4.17.

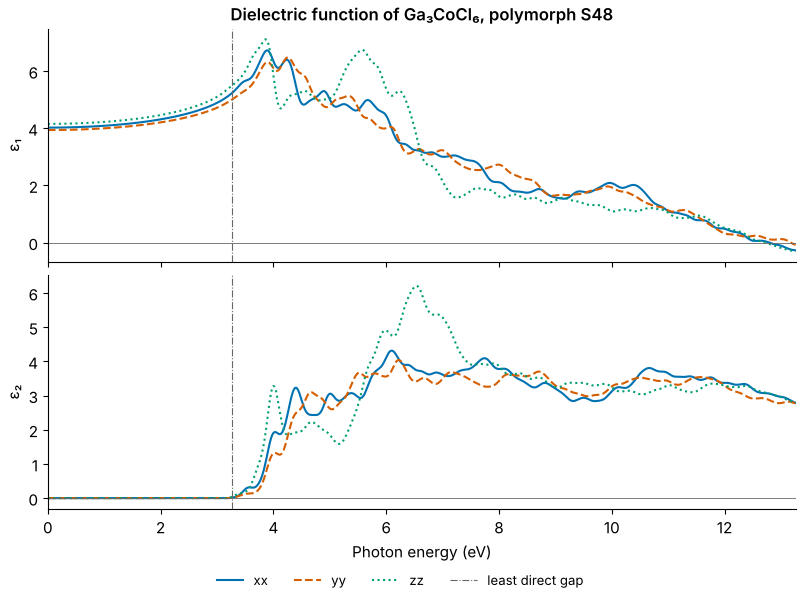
The real (top) and imaginary (bottom) diagonal parts of the dielectric tensor from independent transitions in r²SCAN+rVV10+U, moved up by 0.71 eV to HSE06's gap, smoothed by 0.05 eV.

The table gives the tensor that results, in the axes above, each value as a mean over 0.02 eV. The complex index is n + ik = √ε, the absorption coefficient is α = 4πk/λ, and the reflectance face on is |(√ε − 1)/(√ε + 1)|². In the table n, k and α are those of the mean of the tensor's diagonal, and R is the mean over its three principal polarisations.

| Energy (eV) | ε₁ xx | ε₁ yy | ε₁ zz | ε₁ xy | ε₁ xz | ε₁ yz | ε₂ xx | ε₂ yy | ε₂ zz | ε₂ xy | ε₂ xz | ε₂ yz | n | k | α (1/µm) | R (%) |
| --- | --- | --- | --- | --- | --- | --- | --- | --- | --- | --- | --- | --- | --- | --- | --- | --- |
| 0.0 | 4.02 | 3.94 | 4.15 | 0.02 | 0.04 | -0.04 | 0.00 | 0.00 | 0.00 | 0.00 | 0.00 | 0.00 | 2.009 | 0.000 | 0.00 | 11.2 |
| 0.5 | 4.04 | 3.95 | 4.17 | 0.02 | 0.04 | -0.04 | 0.00 | 0.00 | 0.00 | 0.00 | 0.00 | 0.00 | 2.013 | 0.000 | 0.00 | 11.3 |
| 1.0 | 4.09 | 4.00 | 4.22 | 0.01 | 0.04 | -0.04 | 0.00 | 0.00 | 0.00 | 0.00 | 0.00 | 0.00 | 2.025 | 0.000 | 0.00 | 11.5 |
| 1.5 | 4.17 | 4.08 | 4.31 | 0.01 | 0.05 | -0.04 | 0.00 | 0.00 | 0.00 | 0.00 | 0.00 | 0.00 | 2.047 | 0.000 | 0.00 | 11.8 |
| 2.0 | 4.31 | 4.20 | 4.46 | 0.01 | 0.05 | -0.05 | 0.00 | 0.00 | 0.00 | 0.00 | 0.00 | 0.00 | 2.080 | 0.000 | 0.00 | 12.3 |
| 2.3 | 4.43 | 4.31 | 4.59 | 0.00 | 0.06 | -0.06 | 0.00 | 0.00 | 0.00 | 0.00 | 0.00 | 0.00 | 2.108 | 0.000 | 0.00 | 12.7 |
| 2.4 | 4.47 | 4.35 | 4.64 | 0.00 | 0.06 | -0.06 | 0.00 | 0.00 | 0.00 | 0.00 | 0.00 | 0.00 | 2.119 | 0.000 | 0.00 | 12.9 |
| 2.5 | 4.53 | 4.40 | 4.69 | -0.01 | 0.06 | -0.06 | 0.00 | 0.00 | 0.00 | 0.00 | 0.00 | 0.00 | 2.131 | 0.000 | 0.00 | 13.0 |
| 2.6 | 4.58 | 4.45 | 4.75 | -0.01 | 0.07 | -0.07 | 0.00 | 0.00 | 0.00 | 0.00 | 0.00 | 0.00 | 2.144 | 0.000 | 0.00 | 13.2 |
| 2.7 | 4.64 | 4.51 | 4.82 | -0.02 | 0.07 | -0.07 | 0.00 | 0.00 | 0.00 | 0.00 | 0.00 | 0.00 | 2.158 | 0.000 | 0.00 | 13.4 |
| 2.8 | 4.72 | 4.57 | 4.90 | -0.02 | 0.08 | -0.08 | 0.00 | 0.00 | 0.00 | 0.00 | 0.00 | 0.00 | 2.174 | 0.000 | 0.00 | 13.7 |
| 2.9 | 4.79 | 4.64 | 4.99 | -0.03 | 0.08 | -0.08 | 0.00 | 0.00 | 0.00 | 0.00 | 0.00 | 0.00 | 2.193 | 0.000 | 0.00 | 13.9 |
| 3.0 | 4.89 | 4.72 | 5.10 | -0.04 | 0.09 | -0.09 | 0.00 | 0.00 | 0.00 | 0.00 | 0.00 | 0.00 | 2.213 | 0.000 | 0.00 | 14.3 |
| 3.1 | 4.99 | 4.81 | 5.23 | -0.06 | 0.10 | -0.10 | 0.00 | 0.00 | 0.00 | 0.00 | 0.00 | 0.00 | 2.238 | 0.000 | 0.00 | 14.6 |
| 3.2 | 5.13 | 4.92 | 5.39 | -0.08 | 0.11 | -0.11 | 0.00 | 0.00 | 0.00 | 0.00 | 0.00 | 0.00 | 2.268 | 0.000 | 0.00 | 15.0 |
| 3.3 | 5.28 | 5.05 | 5.54 | -0.12 | 0.15 | -0.16 | 0.02 | 0.02 | 0.08 | -0.01 | 0.00 | 0.01 | 2.300 | 0.009 | 0.32 | 15.5 |
| 3.4 | 5.51 | 5.19 | 5.73 | -0.17 | 0.16 | -0.19 | 0.08 | 0.07 | 0.14 | -0.04 | 0.04 | -0.05 | 2.341 | 0.020 | 0.69 | 16.1 |
| 3.5 | 5.68 | 5.32 | 5.97 | -0.19 | 0.15 | -0.17 | 0.29 | 0.13 | 0.17 | -0.13 | 0.05 | -0.07 | 2.378 | 0.041 | 1.46 | 16.6 |
| 3.6 | 5.71 | 5.46 | 6.40 | -0.15 | 0.16 | -0.20 | 0.32 | 0.13 | 0.33 | -0.13 | 0.06 | -0.06 | 2.421 | 0.053 | 1.95 | 17.2 |
| 3.7 | 6.07 | 5.75 | 6.72 | -0.26 | 0.20 | -0.26 | 0.31 | 0.17 | 0.83 | -0.12 | 0.02 | -0.06 | 2.488 | 0.088 | 3.30 | 18.2 |
| 3.8 | 6.51 | 6.14 | 6.95 | -0.45 | 0.41 | -0.47 | 0.60 | 0.38 | 1.24 | -0.29 | 0.08 | -0.14 | 2.559 | 0.144 | 5.55 | 19.3 |
| 3.9 | 6.84 | 6.39 | 7.26 | -0.49 | 0.47 | -0.54 | 1.35 | 0.94 | 2.41 | -0.82 | 0.57 | -0.69 | 2.631 | 0.298 | 11.77 | 20.8 |
| 4.0 | 6.31 | 6.07 | 5.83 | 0.20 | -0.18 | 0.17 | 2.03 | 1.40 | 3.56 | -1.23 | 0.77 | -0.96 | 2.507 | 0.464 | 18.83 | 20.7 |
| 4.1 | 6.03 | 5.97 | 4.55 | 0.84 | -0.46 | 0.53 | 1.82 | 1.22 | 2.64 | -0.85 | 0.36 | -0.48 | 2.382 | 0.397 | 16.49 | 18.6 |
| 4.2 | 6.42 | 6.45 | 4.86 | 0.99 | -0.50 | 0.38 | 2.02 | 1.42 | 1.81 | -0.31 | 0.04 | -0.19 | 2.457 | 0.357 | 15.18 | 18.6 |
| 4.3 | 6.36 | 6.48 | 5.18 | 0.81 | -0.34 | 0.30 | 2.87 | 2.16 | 1.87 | 0.06 | -0.33 | -0.30 | 2.493 | 0.461 | 20.10 | 19.6 |
| 4.4 | 5.45 | 6.05 | 5.19 | 0.60 | 0.13 | 0.58 | 3.37 | 2.53 | 1.93 | 0.20 | -0.47 | -0.28 | 2.420 | 0.539 | 24.05 | 19.3 |
| 4.5 | 4.75 | 5.90 | 5.27 | 0.45 | 0.51 | 0.71 | 2.85 | 2.59 | 1.93 | 0.18 | -0.15 | 0.10 | 2.362 | 0.520 | 23.73 | 18.4 |
| 4.6 | 4.90 | 5.75 | 5.32 | 0.48 | 0.47 | 0.46 | 2.43 | 3.05 | 2.16 | 0.28 | 0.27 | 0.45 | 2.369 | 0.538 | 25.07 | 18.4 |
| 4.7 | 5.03 | 5.14 | 5.06 | 0.23 | 0.27 | 0.12 | 2.44 | 3.10 | 2.25 | 0.47 | 0.44 | 0.46 | 2.322 | 0.559 | 26.62 | 18.1 |
| 4.8 | 5.13 | 4.97 | 4.96 | -0.11 | 0.05 | -0.13 | 2.41 | 2.97 | 2.09 | 0.32 | 0.56 | 0.31 | 2.305 | 0.540 | 26.29 | 17.9 |
| 4.9 | 5.39 | 4.73 | 5.01 | -0.18 | -0.20 | -0.09 | 2.71 | 2.86 | 1.98 | -0.04 | 0.45 | 0.03 | 2.311 | 0.544 | 27.03 | 18.0 |
| 5.0 | 4.98 | 4.77 | 5.02 | 0.03 | -0.24 | 0.07 | 3.16 | 2.58 | 1.87 | -0.30 | 0.31 | -0.01 | 2.287 | 0.555 | 28.11 | 17.8 |
| 5.1 | 4.70 | 5.03 | 5.22 | 0.28 | -0.28 | 0.21 | 2.88 | 2.64 | 1.61 | -0.28 | 0.21 | 0.06 | 2.292 | 0.518 | 26.78 | 17.7 |
| 5.2 | 4.84 | 5.03 | 5.71 | 0.43 | -0.18 | 0.22 | 2.83 | 2.83 | 1.57 | -0.33 | 0.10 | 0.21 | 2.336 | 0.516 | 27.18 | 18.3 |
| 5.3 | 4.84 | 5.15 | 6.17 | 0.83 | -0.09 | 0.20 | 3.03 | 2.99 | 1.86 | -0.18 | 0.26 | 0.35 | 2.385 | 0.550 | 29.54 | 19.2 |
| 5.4 | 4.66 | 5.11 | 6.43 | 0.91 | -0.30 | 0.01 | 3.09 | 3.38 | 2.26 | 0.37 | 0.35 | 0.55 | 2.401 | 0.607 | 33.20 | 19.8 |
| 5.5 | 4.59 | 4.72 | 6.65 | 0.53 | -0.46 | -0.24 | 2.94 | 3.73 | 2.68 | 0.72 | 0.24 | 0.49 | 2.396 | 0.650 | 36.25 | 20.0 |
| 5.6 | 4.92 | 4.34 | 6.81 | 0.20 | -0.55 | -0.37 | 2.93 | 3.56 | 3.38 | 0.59 | 0.10 | 0.44 | 2.412 | 0.682 | 38.69 | 20.5 |
| 5.7 | 5.02 | 4.38 | 6.40 | 0.18 | -0.63 | -0.60 | 3.42 | 3.56 | 3.97 | 0.56 | -0.04 | 0.31 | 2.416 | 0.755 | 43.61 | 21.1 |
| 5.8 | 4.75 | 4.15 | 6.27 | -0.01 | -0.64 | -0.71 | 3.72 | 3.68 | 4.18 | 0.59 | -0.36 | 0.06 | 2.390 | 0.808 | 47.48 | 21.3 |
| 5.9 | 4.58 | 4.00 | 5.98 | -0.14 | -0.38 | -0.71 | 3.79 | 3.59 | 4.80 | 0.49 | -0.59 | -0.26 | 2.365 | 0.859 | 51.35 | 21.4 |
| 6.0 | 4.51 | 3.98 | 5.33 | -0.33 | -0.14 | -0.44 | 4.12 | 3.53 | 4.95 | 0.35 | -0.61 | -0.51 | 2.329 | 0.902 | 54.84 | 21.5 |
| 6.1 | 3.95 | 4.11 | 5.06 | -0.32 | 0.08 | -0.20 | 4.38 | 3.71 | 4.72 | -0.01 | -0.59 | -0.47 | 2.290 | 0.932 | 57.63 | 21.6 |
| 6.2 | 3.50 | 3.74 | 5.33 | 0.01 | 0.27 | -0.13 | 4.13 | 4.11 | 4.79 | -0.17 | -0.45 | -0.42 | 2.261 | 0.961 | 60.36 | 21.8 |
| 6.3 | 3.46 | 3.22 | 5.24 | 0.28 | 0.35 | -0.11 | 3.86 | 3.92 | 5.47 | 0.00 | -0.25 | -0.47 | 2.226 | 0.992 | 63.34 | 21.7 |
| 6.4 | 3.38 | 3.08 | 4.70 | 0.26 | 0.25 | 0.12 | 3.93 | 3.57 | 5.92 | 0.25 | -0.11 | -0.56 | 2.184 | 1.025 | 66.47 | 21.6 |
| 6.5 | 3.22 | 3.22 | 4.07 | 0.13 | 0.20 | 0.38 | 3.75 | 3.37 | 6.21 | 0.34 | -0.17 | -0.36 | 2.140 | 1.038 | 68.39 | 21.4 |
| 6.6 | 3.23 | 3.30 | 3.17 | 0.02 | 0.36 | 0.36 | 3.73 | 3.48 | 6.17 | 0.33 | -0.16 | -0.02 | 2.091 | 1.067 | 71.38 | 21.6 |
| 6.7 | 3.11 | 3.14 | 2.72 | -0.03 | 0.40 | 0.08 | 3.64 | 3.53 | 5.60 | 0.31 | 0.06 | 0.09 | 2.024 | 1.052 | 71.43 | 21.0 |
| 6.8 | 3.19 | 3.05 | 2.70 | -0.08 | 0.27 | -0.05 | 3.61 | 3.38 | 5.34 | 0.29 | 0.18 | -0.07 | 2.007 | 1.024 | 70.58 | 20.4 |
| 6.9 | 3.07 | 3.19 | 2.53 | -0.13 | 0.17 | 0.00 | 3.70 | 3.31 | 5.39 | 0.22 | 0.19 | -0.17 | 2.000 | 1.034 | 72.29 | 20.6 |
| 7.0 | 2.99 | 3.26 | 2.14 | -0.10 | 0.12 | 0.12 | 3.60 | 3.49 | 5.30 | 0.13 | 0.19 | -0.21 | 1.973 | 1.047 | 74.30 | 20.7 |
| 7.1 | 3.01 | 3.10 | 1.80 | -0.03 | 0.08 | 0.21 | 3.56 | 3.69 | 5.04 | 0.16 | 0.20 | -0.08 | 1.938 | 1.056 | 76.03 | 20.8 |
| 7.2 | 3.06 | 2.87 | 1.57 | -0.07 | 0.01 | 0.14 | 3.61 | 3.68 | 4.66 | 0.18 | 0.19 | 0.00 | 1.898 | 1.049 | 76.56 | 20.5 |
| 7.3 | 3.01 | 2.74 | 1.58 | -0.06 | -0.01 | 0.09 | 3.73 | 3.62 | 4.26 | 0.17 | 0.13 | 0.05 | 1.874 | 1.033 | 76.45 | 20.0 |
| 7.4 | 2.90 | 2.63 | 1.68 | -0.07 | 0.01 | -0.03 | 3.76 | 3.55 | 4.04 | 0.17 | 0.14 | 0.04 | 1.855 | 1.019 | 76.45 | 19.5 |
| 7.5 | 2.87 | 2.55 | 1.81 | -0.07 | -0.05 | -0.05 | 3.78 | 3.45 | 3.89 | 0.20 | 0.14 | -0.06 | 1.848 | 1.002 | 76.19 | 19.1 |
| 7.6 | 2.83 | 2.54 | 1.93 | -0.18 | -0.05 | -0.02 | 3.93 | 3.36 | 3.91 | 0.21 | 0.06 | -0.10 | 1.855 | 1.006 | 77.50 | 19.1 |
| 7.7 | 2.62 | 2.54 | 1.87 | -0.19 | 0.01 | 0.00 | 4.09 | 3.28 | 3.93 | 0.05 | 0.08 | -0.14 | 1.841 | 1.023 | 79.84 | 19.3 |
| 7.8 | 2.27 | 2.62 | 1.87 | -0.07 | 0.00 | 0.04 | 4.08 | 3.25 | 3.88 | 0.04 | 0.15 | -0.14 | 1.819 | 1.028 | 81.27 | 19.3 |
| 7.9 | 2.11 | 2.69 | 1.80 | -0.06 | -0.10 | 0.09 | 3.84 | 3.28 | 3.96 | 0.09 | 0.16 | -0.15 | 1.802 | 1.024 | 82.01 | 19.2 |
| 8.0 | 2.13 | 2.75 | 1.60 | -0.04 | -0.14 | 0.11 | 3.76 | 3.42 | 3.88 | 0.10 | 0.04 | -0.07 | 1.793 | 1.028 | 83.36 | 19.3 |
| 8.1 | 2.03 | 2.63 | 1.57 | -0.08 | -0.02 | 0.04 | 3.80 | 3.62 | 3.67 | 0.18 | 0.00 | -0.09 | 1.777 | 1.040 | 85.35 | 19.3 |
| 8.2 | 1.82 | 2.42 | 1.66 | -0.16 | 0.00 | 0.07 | 3.70 | 3.61 | 3.58 | 0.10 | 0.11 | -0.17 | 1.746 | 1.040 | 86.46 | 19.1 |
| 8.3 | 1.79 | 2.36 | 1.70 | -0.10 | -0.08 | 0.16 | 3.51 | 3.58 | 3.63 | 0.09 | 0.13 | -0.16 | 1.735 | 1.031 | 86.70 | 18.9 |
| 8.4 | 1.78 | 2.26 | 1.59 | -0.17 | -0.11 | 0.19 | 3.45 | 3.58 | 3.67 | 0.10 | 0.10 | -0.11 | 1.717 | 1.037 | 88.32 | 18.9 |
| 8.5 | 1.73 | 2.23 | 1.50 | -0.17 | -0.16 | 0.19 | 3.34 | 3.56 | 3.52 | 0.01 | 0.08 | -0.08 | 1.694 | 1.025 | 88.35 | 18.6 |
| 8.6 | 1.79 | 2.19 | 1.60 | -0.12 | -0.16 | 0.22 | 3.22 | 3.62 | 3.47 | -0.02 | 0.00 | -0.06 | 1.698 | 1.012 | 88.25 | 18.3 |
| 8.7 | 1.90 | 2.01 | 1.52 | -0.11 | -0.12 | 0.24 | 3.27 | 3.73 | 3.56 | -0.02 | 0.01 | -0.02 | 1.698 | 1.036 | 91.32 | 18.8 |
| 8.8 | 1.80 | 1.76 | 1.39 | -0.11 | -0.15 | 0.29 | 3.40 | 3.63 | 3.47 | -0.08 | 0.00 | 0.03 | 1.661 | 1.054 | 93.97 | 19.0 |
| 8.9 | 1.63 | 1.64 | 1.39 | 0.03 | -0.16 | 0.25 | 3.31 | 3.45 | 3.31 | -0.14 | -0.05 | 0.17 | 1.620 | 1.036 | 93.48 | 18.4 |
| 9.0 | 1.58 | 1.64 | 1.47 | 0.11 | -0.17 | 0.13 | 3.20 | 3.28 | 3.24 | 0.04 | -0.10 | 0.19 | 1.606 | 1.008 | 91.95 | 17.8 |
| 9.1 | 1.54 | 1.69 | 1.58 | 0.00 | -0.11 | 0.09 | 3.10 | 3.23 | 3.25 | 0.09 | -0.21 | 0.21 | 1.609 | 0.992 | 91.49 | 17.4 |
| 9.2 | 1.53 | 1.65 | 1.56 | 0.01 | 0.06 | -0.05 | 2.95 | 3.18 | 3.39 | 0.03 | -0.20 | 0.18 | 1.601 | 0.991 | 92.43 | 17.3 |
| 9.3 | 1.68 | 1.67 | 1.46 | 0.02 | 0.11 | -0.05 | 2.81 | 3.09 | 3.36 | 0.09 | -0.09 | 0.06 | 1.594 | 0.968 | 91.29 | 16.8 |
| 9.4 | 1.81 | 1.70 | 1.44 | -0.01 | 0.09 | -0.01 | 2.89 | 3.06 | 3.37 | 0.07 | -0.02 | 0.05 | 1.607 | 0.967 | 92.10 | 16.9 |
| 9.5 | 1.78 | 1.71 | 1.37 | 0.00 | 0.05 | -0.03 | 2.95 | 3.00 | 3.37 | 0.11 | 0.02 | 0.02 | 1.601 | 0.971 | 93.45 | 16.9 |
| 9.6 | 1.74 | 1.81 | 1.31 | -0.06 | 0.01 | 0.01 | 2.88 | 2.97 | 3.32 | 0.12 | 0.00 | -0.01 | 1.593 | 0.960 | 93.41 | 16.7 |
| 9.7 | 1.85 | 1.84 | 1.32 | -0.09 | 0.03 | 0.04 | 2.83 | 3.02 | 3.27 | 0.07 | -0.03 | 0.01 | 1.603 | 0.948 | 93.23 | 16.6 |
| 9.8 | 1.93 | 1.88 | 1.30 | -0.07 | 0.07 | 0.03 | 2.85 | 3.02 | 3.33 | 0.03 | 0.00 | 0.02 | 1.615 | 0.949 | 94.31 | 16.7 |
| 9.9 | 2.08 | 1.98 | 1.20 | -0.02 | 0.07 | 0.02 | 2.93 | 3.11 | 3.35 | 0.01 | 0.05 | 0.02 | 1.634 | 0.958 | 96.13 | 17.0 |
| 10.0 | 2.09 | 1.94 | 1.08 | 0.03 | 0.04 | 0.02 | 3.13 | 3.28 | 3.25 | 0.05 | 0.09 | 0.01 | 1.635 | 0.985 | 99.81 | 17.6 |
| 10.1 | 1.97 | 1.81 | 1.11 | 0.05 | -0.02 | 0.03 | 3.26 | 3.34 | 3.12 | 0.13 | 0.09 | -0.02 | 1.622 | 0.999 | 102.30 | 17.8 |
| 10.2 | 1.89 | 1.79 | 1.17 | -0.03 | -0.04 | 0.06 | 3.22 | 3.33 | 3.12 | 0.23 | 0.06 | 0.00 | 1.616 | 0.997 | 103.09 | 17.7 |
| 10.3 | 1.98 | 1.74 | 1.15 | -0.19 | -0.03 | 0.04 | 3.24 | 3.44 | 3.15 | 0.19 | 0.03 | 0.00 | 1.625 | 1.008 | 105.26 | 18.0 |
| 10.4 | 2.04 | 1.64 | 1.08 | -0.21 | 0.00 | 0.08 | 3.42 | 3.49 | 3.11 | 0.03 | 0.07 | 0.00 | 1.625 | 1.027 | 108.27 | 18.4 |
| 10.5 | 1.92 | 1.51 | 1.12 | -0.09 | -0.09 | 0.06 | 3.66 | 3.54 | 3.03 | -0.02 | 0.08 | 0.04 | 1.621 | 1.052 | 111.92 | 18.8 |
| 10.6 | 1.72 | 1.39 | 1.19 | -0.07 | -0.08 | 0.04 | 3.78 | 3.49 | 3.04 | 0.07 | 0.03 | 0.02 | 1.606 | 1.070 | 115.00 | 19.1 |
| 10.7 | 1.46 | 1.32 | 1.22 | -0.14 | -0.08 | 0.06 | 3.81 | 3.48 | 3.12 | 0.05 | 0.02 | 0.01 | 1.590 | 1.091 | 118.36 | 19.5 |
| 10.8 | 1.32 | 1.26 | 1.17 | -0.13 | -0.08 | 0.05 | 3.71 | 3.42 | 3.18 | -0.01 | 0.00 | 0.02 | 1.566 | 1.097 | 120.07 | 19.6 |
| 10.9 | 1.25 | 1.24 | 1.16 | -0.08 | -0.06 | 0.07 | 3.70 | 3.44 | 3.21 | -0.05 | -0.01 | -0.02 | 1.562 | 1.105 | 122.09 | 19.7 |
| 11.0 | 1.08 | 1.11 | 1.06 | -0.03 | -0.07 | 0.14 | 3.66 | 3.44 | 3.32 | -0.04 | 0.02 | 0.02 | 1.536 | 1.131 | 126.05 | 20.3 |
| 11.1 | 1.06 | 1.07 | 0.89 | 0.03 | -0.13 | 0.13 | 3.54 | 3.33 | 3.26 | 0.00 | -0.01 | 0.09 | 1.505 | 1.122 | 126.22 | 20.1 |
| 11.2 | 1.02 | 1.13 | 0.86 | 0.01 | -0.12 | 0.10 | 3.56 | 3.31 | 3.17 | 0.10 | -0.11 | 0.12 | 1.499 | 1.116 | 126.67 | 20.0 |
| 11.3 | 0.98 | 1.15 | 0.86 | -0.07 | -0.01 | 0.06 | 3.53 | 3.39 | 3.12 | 0.13 | -0.17 | 0.15 | 1.498 | 1.118 | 128.00 | 20.0 |
| 11.4 | 0.88 | 1.06 | 0.87 | -0.15 | 0.08 | 0.01 | 3.58 | 3.49 | 3.09 | 0.09 | -0.08 | 0.15 | 1.493 | 1.136 | 131.20 | 20.4 |
| 11.5 | 0.77 | 0.94 | 0.94 | -0.16 | 0.05 | -0.05 | 3.48 | 3.53 | 3.11 | 0.00 | -0.01 | 0.13 | 1.478 | 1.141 | 132.98 | 20.6 |
| 11.6 | 0.79 | 0.80 | 0.94 | -0.11 | 0.01 | -0.05 | 3.45 | 3.54 | 3.24 | -0.03 | -0.01 | 0.04 | 1.476 | 1.155 | 135.76 | 20.9 |
| 11.7 | 0.75 | 0.67 | 0.84 | -0.10 | 0.05 | 0.02 | 3.52 | 3.52 | 3.33 | -0.03 | -0.02 | 0.05 | 1.465 | 1.180 | 139.94 | 21.6 |
| 11.8 | 0.55 | 0.55 | 0.70 | -0.07 | 0.06 | -0.01 | 3.53 | 3.47 | 3.35 | -0.06 | 0.06 | 0.10 | 1.432 | 1.204 | 144.05 | 22.2 |
| 11.9 | 0.49 | 0.42 | 0.60 | -0.01 | -0.04 | -0.05 | 3.38 | 3.42 | 3.33 | -0.05 | 0.06 | 0.04 | 1.399 | 1.206 | 145.49 | 22.4 |
| 12.0 | 0.50 | 0.31 | 0.51 | 0.00 | -0.03 | 0.01 | 3.37 | 3.29 | 3.29 | 0.00 | -0.01 | 0.03 | 1.375 | 1.206 | 146.67 | 22.5 |
| 12.1 | 0.40 | 0.29 | 0.47 | -0.02 | -0.01 | 0.01 | 3.36 | 3.17 | 3.25 | 0.01 | 0.03 | 0.09 | 1.355 | 1.204 | 147.65 | 22.5 |
| 12.2 | 0.37 | 0.28 | 0.41 | 0.00 | -0.05 | -0.05 | 3.30 | 3.11 | 3.24 | 0.01 | 0.03 | 0.09 | 1.340 | 1.201 | 148.50 | 22.5 |
| 12.3 | 0.33 | 0.22 | 0.38 | -0.01 | -0.07 | -0.07 | 3.34 | 3.06 | 3.26 | 0.04 | -0.02 | 0.05 | 1.331 | 1.209 | 150.77 | 22.8 |
| 12.4 | 0.17 | 0.20 | 0.24 | -0.02 | -0.02 | -0.07 | 3.34 | 2.96 | 3.30 | 0.04 | -0.05 | 0.01 | 1.305 | 1.226 | 154.04 | 23.4 |
| 12.5 | 0.05 | 0.24 | 0.11 | -0.01 | 0.00 | -0.04 | 3.19 | 2.90 | 3.20 | 0.04 | -0.01 | -0.03 | 1.271 | 1.218 | 154.37 | 23.4 |
| 12.6 | 0.07 | 0.24 | 0.07 | 0.00 | 0.00 | 0.02 | 3.08 | 2.92 | 3.13 | 0.08 | 0.00 | -0.02 | 1.260 | 1.209 | 154.35 | 23.3 |
| 12.7 | 0.06 | 0.17 | 0.01 | -0.07 | 0.00 | 0.03 | 3.07 | 2.93 | 3.10 | 0.09 | 0.02 | 0.02 | 1.248 | 1.214 | 156.31 | 23.5 |
| 12.8 | -0.01 | 0.11 | -0.05 | -0.06 | -0.03 | 0.04 | 3.06 | 2.86 | 3.05 | 0.04 | 0.05 | 0.04 | 1.226 | 1.220 | 158.28 | 23.9 |
| 12.9 | -0.07 | 0.10 | -0.11 | -0.03 | -0.08 | 0.03 | 2.99 | 2.78 | 3.01 | 0.07 | 0.02 | 0.07 | 1.204 | 1.216 | 158.94 | 24.0 |
| 13.0 | -0.10 | 0.13 | -0.19 | -0.06 | -0.10 | 0.02 | 2.97 | 2.77 | 2.95 | 0.11 | -0.03 | 0.10 | 1.193 | 1.214 | 160.00 | 24.1 |
| 13.1 | -0.19 | 0.09 | -0.24 | -0.11 | -0.04 | -0.03 | 2.93 | 2.83 | 2.88 | 0.13 | -0.09 | 0.11 | 1.176 | 1.224 | 162.48 | 24.5 |
| 13.2 | -0.26 | -0.04 | -0.30 | -0.17 | 0.02 | -0.08 | 2.83 | 2.81 | 2.82 | 0.07 | -0.05 | 0.11 | 1.146 | 1.229 | 164.48 | 25.1 |
| 13.5 | -0.33 | -0.11 | -0.42 | -0.19 | -0.04 | -0.07 | 2.59 | 2.55 | 2.61 | 0.01 | -0.10 | -0.02 | 1.076 | 1.201 | 164.39 | 25.3 |
| 14.0 | -0.45 | -0.22 | -0.49 | -0.07 | 0.06 | 0.01 | 2.47 | 2.42 | 2.28 | -0.04 | 0.05 | 0.02 | 1.008 | 1.184 | 167.96 | 25.9 |
| 14.5 | -0.56 | -0.38 | -0.56 | -0.12 | -0.01 | -0.05 | 2.10 | 2.23 | 2.03 | -0.05 | -0.02 | 0.02 | 0.916 | 1.157 | 170.08 | 27.0 |
| 15.0 | -0.59 | -0.45 | -0.60 | -0.02 | -0.02 | -0.01 | 1.82 | 1.96 | 1.66 | -0.09 | -0.01 | -0.04 | 0.821 | 1.105 | 167.96 | 27.8 |
| 15.5 | -0.51 | -0.53 | -0.50 | -0.01 | 0.00 | 0.00 | 1.63 | 1.66 | 1.48 | -0.05 | -0.01 | -0.01 | 0.762 | 1.045 | 164.15 | 27.4 |
| 16.0 | -0.49 | -0.46 | -0.47 | 0.00 | 0.00 | 0.01 | 1.37 | 1.47 | 1.31 | -0.05 | -0.03 | 0.00 | 0.703 | 0.984 | 159.52 | 27.4 |
| 16.5 | -0.42 | -0.37 | -0.37 | 0.02 | 0.02 | -0.01 | 1.16 | 1.27 | 1.11 | -0.04 | -0.01 | 0.01 | 0.653 | 0.902 | 150.85 | 26.4 |
| 17.0 | -0.30 | -0.32 | -0.31 | -0.01 | 0.00 | -0.01 | 1.05 | 1.15 | 0.99 | -0.04 | -0.02 | -0.04 | 0.631 | 0.841 | 144.87 | 25.1 |
| 17.5 | -0.26 | -0.25 | -0.18 | 0.02 | 0.00 | 0.02 | 0.94 | 1.00 | 0.94 | -0.04 | -0.03 | -0.02 | 0.614 | 0.781 | 138.49 | 23.6 |
| 18.0 | -0.14 | -0.20 | -0.17 | 0.00 | 0.02 | 0.02 | 0.88 | 0.95 | 0.90 | -0.01 | -0.01 | 0.01 | 0.616 | 0.740 | 135.01 | 22.0 |
| 18.5 | -0.09 | -0.11 | -0.12 | 0.00 | 0.01 | 0.00 | 0.87 | 0.86 | 0.82 | -0.02 | -0.01 | 0.00 | 0.611 | 0.694 | 130.22 | 20.6 |
| 19.0 | -0.08 | -0.05 | -0.09 | -0.02 | 0.02 | 0.00 | 0.82 | 0.89 | 0.80 | 0.00 | 0.00 | 0.01 | 0.620 | 0.675 | 130.04 | 19.6 |
| 19.5 | -0.11 | -0.13 | -0.10 | -0.02 | 0.03 | -0.02 | 0.76 | 0.80 | 0.73 | -0.01 | 0.01 | 0.00 | 0.573 | 0.666 | 131.54 | 21.4 |
| 20.0 | -0.09 | -0.11 | -0.08 | 0.02 | 0.01 | -0.01 | 0.67 | 0.74 | 0.64 | -0.03 | 0.01 | -0.02 | 0.546 | 0.626 | 126.93 | 21.5 |
| 20.5 | -0.07 | -0.09 | -0.05 | 0.00 | 0.01 | -0.01 | 0.59 | 0.63 | 0.58 | -0.02 | 0.01 | -0.01 | 0.519 | 0.580 | 120.55 | 21.5 |
| 21.0 | -0.02 | -0.06 | -0.02 | 0.02 | 0.01 | 0.00 | 0.55 | 0.56 | 0.52 | -0.02 | 0.01 | -0.02 | 0.505 | 0.537 | 114.32 | 20.9 |
| 21.5 | 0.00 | -0.02 | 0.01 | 0.01 | -0.01 | 0.01 | 0.48 | 0.46 | 0.45 | 0.01 | 0.00 | 0.00 | 0.481 | 0.483 | 105.18 | 20.7 |
| 22.0 | 0.07 | 0.04 | 0.09 | 0.00 | -0.01 | 0.01 | 0.43 | 0.42 | 0.41 | 0.00 | -0.01 | 0.01 | 0.495 | 0.425 | 94.78 | 18.1 |
| 22.5 | 0.08 | 0.08 | 0.10 | 0.01 | 0.00 | 0.00 | 0.40 | 0.39 | 0.39 | 0.00 | 0.01 | 0.01 | 0.495 | 0.401 | 91.37 | 17.3 |
| 23.0 | 0.10 | 0.09 | 0.11 | 0.00 | 0.00 | 0.00 | 0.35 | 0.36 | 0.34 | -0.01 | 0.00 | 0.00 | 0.481 | 0.367 | 85.45 | 17.4 |
| 23.5 | 0.13 | 0.13 | 0.14 | 0.00 | 0.01 | 0.00 | 0.30 | 0.31 | 0.31 | 0.00 | 0.00 | 0.00 | 0.484 | 0.318 | 75.79 | 15.9 |

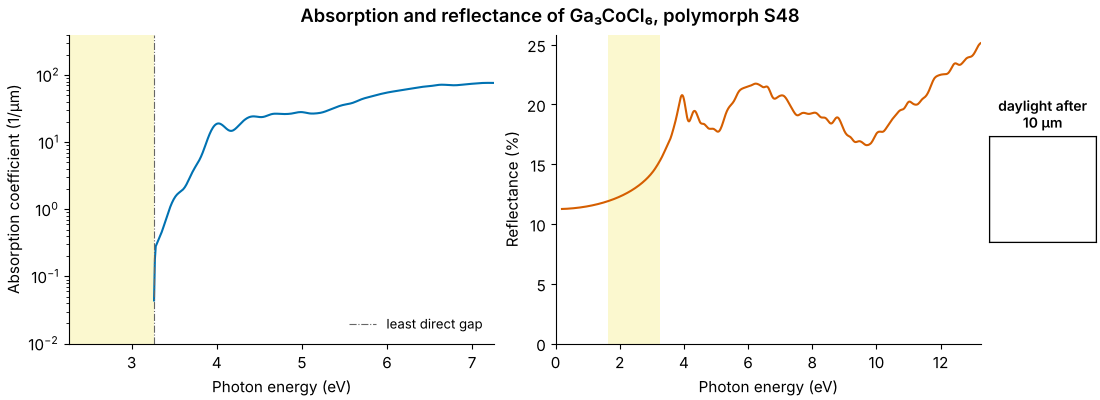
The absorption coefficient of the mean permittivity (left), and the reflectance face on as a mean over polarisations, smoothed by 0.05 eV (middle), moved up by 0.71 eV to HSE06's gap. Yellow marks the visible range. The square is the colour of daylight after 10 µm of the crystal, with no loss to reflection.

Daylight that has passed 10 µm of the crystal has the CIELAB coordinates L* 100, a* 0, b* 0, which is colourless. With no shift it has L* 98, a* -26, b* 103, which is yellow. Daylight and the eye are the CIE's standards, D65 and the observer of 1931. Excitons, which are left out, absorb below the gap, and so could colour it.

These are the most prominent peaks of the mean ε₂ between bands below 13 eV, after smoothing by 0.1 eV. The shares are those of the transitions within 0.25 eV of each, by the shells on which they start and end.

| Energy (eV) | ε₂ | Largest shares |
| --- | --- | --- |
| 6.44 | 4.45 | Cl p → Ga s 16%, Cl p → Co d 12% and Cl p → Ga p 10% |
| 10.74 | 3.45 | Cl p → Ga s 30%, Cl p → Ga p 13% and Co d → Ga s 12% |


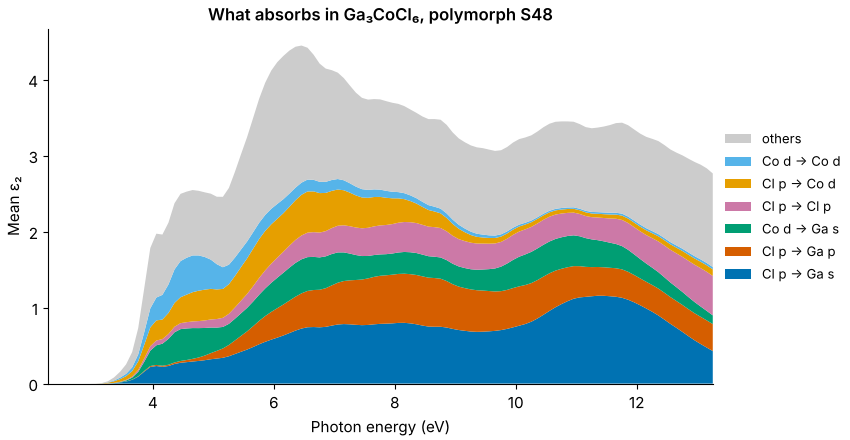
The mean ε₂, moved up by 0.71 eV to HSE06's gap, smoothed by 0.1 eV and split by the shells on which its transitions start and end. The shares are those at the coarser mesh's points, by the states' weights in the atoms' spheres.

#### Energy loss and films

A fast electron loses energy in proportion to −Im(1/ε), which peaks at a plasmon, where ε₁ passes through zero. A peak at which ε₁ stays far from zero comes from transitions between bands, and the main plasmon can lie above the range shown. Local fields, which are left out, move such peaks, and transitions above 30 eV count here only by their static part. The curve is highest near the end of its range, and isn't reliable there, since local fields can damp such a rise strongly and the calculated bands are running out.

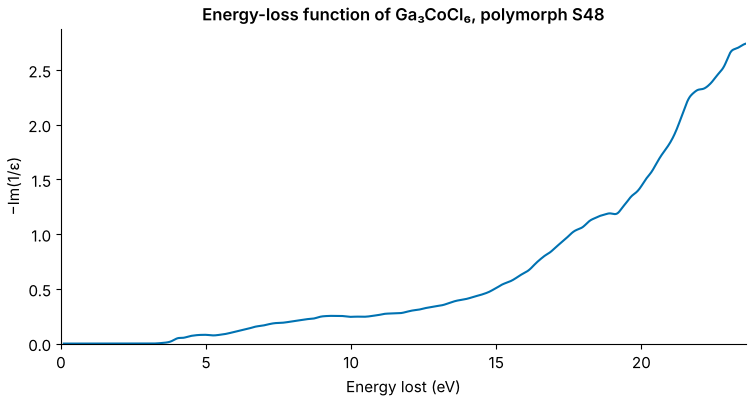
The loss function of the mean permittivity, as fast electrons would see it at small angles, moved up by 0.71 eV to HSE06's gap, smoothed by 0.1 eV.

A free-standing film of thickness d passes the share |(1 − r²) e^(iδ) / (1 − r² e^(2iδ))|² of the light, with r = (√ε − 1)/(√ε + 1) and δ = 2π √ε d/λ. The table gives it in %, for the mean permittivity.

| Wavelength (nm) | 50 nm | 200 nm | 1000 nm |
| --- | --- | --- | --- |
| 193 | 2.6 | 0.0 | 0.0 |
| 248 | 19.2 | 0.3 | 0.0 |
| 355 | 55.6 | 47.0 | 16.1 |
| 405 | 56.4 | 78.5 | 100.0 |
| 486 | 59.8 | 75.3 | 79.9 |
| 589 | 65.7 | 62.2 | 94.9 |
| 656 | 69.3 | 74.6 | 69.4 |
| 1064 | 84.1 | 78.7 | 85.2 |
| 1550 | 91.6 | 63.4 | 65.8 |
| 2500 | 96.5 | 70.8 | 66.3 |

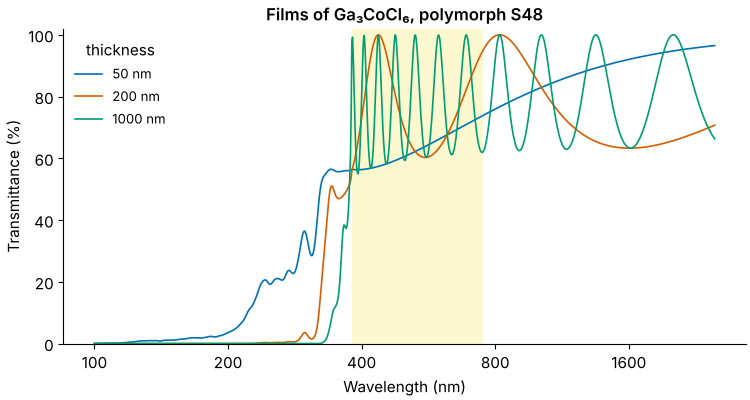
The transmittance of free-standing films of fine grains, with their interference fringes, moved up by 0.71 eV to HSE06's gap. Yellow marks the visible range.

#### Refractive index

Under the gap the principal indices are the roots of the tensor's eigenvalues, and the birefringence is the greatest less the least. The lattice's part, which lowers the index in the infrared, is left out.

| Wavelength (nm) | Least | Middle | Greatest | Mean | Birefringence |
| --- | --- | --- | --- | --- | --- |
| 405 | 2.178 | 2.217 | 2.287 | 2.228 | 0.109 |
| 486 | 2.100 | 2.129 | 2.181 | 2.137 | 0.081 |
| 589 | 2.056 | 2.082 | 2.128 | 2.089 | 0.071 |
| 656 | 2.040 | 2.065 | 2.108 | 2.071 | 0.069 |
| 1064 | 2.002 | 2.026 | 2.065 | 2.031 | 0.063 |
| 1550 | 1.991 | 2.015 | 2.052 | 2.019 | 0.061 |
| 2500 | 1.985 | 2.008 | 2.046 | 2.013 | 0.061 |
| 5000 | 1.982 | 2.006 | 2.043 | 2.010 | 0.060 |

The Abbe number is (n₅₈₉ − 1)/(n₄₈₆ − n₆₅₆) = 1.0886/0.06572 = 17. Infrared phonons and excitons, which are missing, would both lower it.

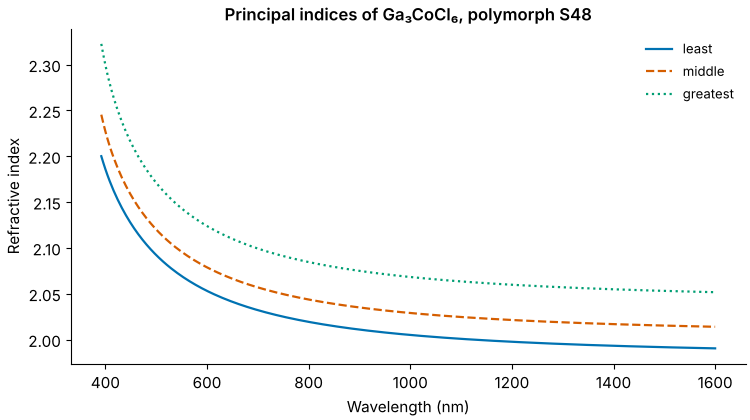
The three principal refractive indices where the crystal doesn't absorb by direct transitions, moved up by 0.71 eV to HSE06's gap. The lattice's part is left out.

Up to 2.45 eV the mean permittivity fits Sellmeier's form n² = 2.3978 + 1.6399 λ²/(λ² − 0.05748), with λ in µm, and misses by 2.2e-04 as a root mean square. From it come the group index, n − λ dn/dλ, and the dispersion of the group velocity, λ³/(2πc²) d²n/dλ². The lattice's part, which turns the dispersion negative in the infrared, is left out.

| Wavelength (nm) | Index | Group index | Dispersion (fs²/mm) |
| --- | --- | --- | --- |
| 589 | 2.089 | 2.276 | 722 |
| 656 | 2.071 | 2.212 | 581 |
| 1064 | 2.031 | 2.077 | 274 |
| 1550 | 2.019 | 2.040 | 173 |
| 2500 | 2.013 | 2.021 | 102 |

#### As a solar absorber

A film of thickness d with a mirror behind it absorbs the share 1 − exp(−2αd) of each energy in the standard spectrum AM1.5G (ASTM G173, 1000 W/m²), which gives its short-circuit current J. Its dark current is taken as the emission of a perfect absorber with its gap of 3.2444 eV, without spin–orbit coupling, at 300 K: J₀ = 2πq (kT)³ (x² + 2x + 2) exp(−x)/(h³c²) = 1.37e-48 mA/cm², with q the electron's charge and x the gap over kT. So a weak edge lowers the current, and isn't allowed to raise the open-circuit voltage, V = kT ln(J/J₀ + 1)/q. The efficiency is the greatest power on the diode's curve, J × V × the fill factor, over the sunlight's. All the sunlight above the gap would give 1.0 mA/cm² and 2.6%, which is Shockley and Queisser's limit. Defects, reflection and transport are left out.

| Thickness (nm) | J (mA/cm²) | Share of the light above the gap (%) | V (V) | Fill factor | Efficiency (%) |
| --- | --- | --- | --- | --- | --- |
| 50 | 0.16 | 17 | 2.802 | 0.948 | 0.4 |
| 100 | 0.27 | 28 | 2.815 | 0.948 | 0.7 |
| 200 | 0.40 | 42 | 2.826 | 0.948 | 1.1 |
| 500 | 0.60 | 63 | 2.836 | 0.948 | 1.6 |
| 1000 | 0.74 | 77 | 2.841 | 0.949 | 2.0 |
| 2000 | 0.83 | 87 | 2.844 | 0.949 | 2.3 |
| 5000 | 0.90 | 93 | 2.846 | 0.949 | 2.4 |

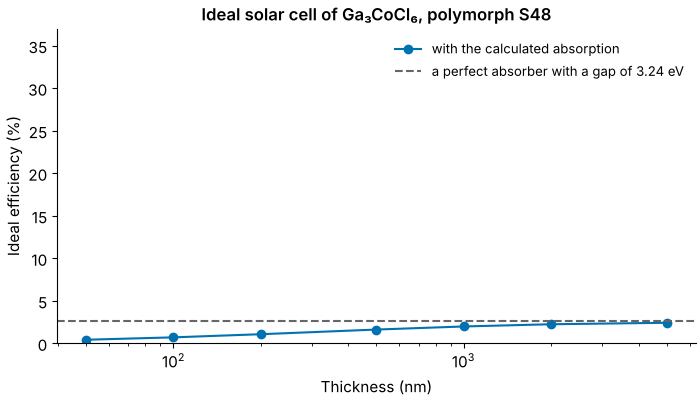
An ideal solar cell's efficiency against the film's thickness, with two passes of the light and a perfect absorber's dark current.

#### Error bars

Each value was found again from the coarser mesh's spectrum, and with the gap raised by its own error bar. Its error bar is the root of the sum of the two changes' squares. That covers the sampling of the Brillouin zone alone. The last column has each value with r²SCAN+rVV10+U's own gap, and so shows how much it hangs on the functional. Neither covers excitons, local fields or the lattice's motion.

|  | Finer mesh | Coarser mesh | Gap raised by its error bar | ± | With no shift |
| --- | --- | --- | --- | --- | --- |
| Mean electronic permittivity after the shift | 4.037 | 4.042 | 4.029 | 0.009 | 4.356 |
| Least principal permittivity | 3.926 | 3.929 | 3.918 | 0.009 | 4.228 |
| Greatest principal permittivity | 4.168 | 4.170 | 4.159 | 0.009 | 4.508 |
| Mean index at 589 nm | 2.0886 | 2.0901 | 2.0857 | 0.0033 | 2.2142 |
| Birefringence at 589 nm without local fields | 0.0714 | 0.0709 | 0.0710 | 0.0006 | 0.0932 |
| Abbe number | 16.6 | 16.5 | 16.8 | 0.2 | – |
| Energy at which absorption first reaches 1 per µm (eV) | 3.443 | 3.438 | 3.463 | 0.020 | 2.768 |
| Absorption 0.5 eV above the least direct gap (1/µm) | 4.61 | 4.69 | 4.63 | 0.09 | 3.70 |
| Absorption 1 eV above the least direct gap (1/µm) | 18.01 | 18.69 | 18.11 | 0.69 | 14.88 |
| Ideal solar efficiency of a 500 nm film (%) | 1.63 | 1.68 | 1.54 | 0.11 | 7.75 |
| Ideal solar efficiency of a 2 µm film (%) | 2.25 | 2.30 | 2.13 | 0.13 | 10.39 |
| Solar limit of a perfect absorber with the same gap (%) | 2.60 | 2.60 | 2.48 | 0.12 | 11.86 |
| Reflectance at 589 nm (%) | 12.42 | 12.44 | 12.38 | 0.05 | 14.27 |

The error bar of HSE06's gaps is the 0.0204 eV between its two meshes, and covers the mesh alone.

#### Limits

The shift rests on HSE06. Another hybrid can give another gap, which the error bars don't cover.

Local fields differ between the axes, so they can change the birefringence by far more than its error bar here. A self-consistent response to a field includes them, and this spectrum doesn't.

Gaussians at a few k-points give the absorption just above the edge as separate bumps, and what they spill under the least direct gap is cut from ε₂ but kept in ε₁. So the onset and any thin film's efficiency are rough.

Transitions within an open shell (d–d or f–f), which are weak but can set a crystal's colour, aren't described by independent electrons. Nor are the multiplets and the pull of a hole left in such a shell, so an edge that starts on one is rough.

## Carrier masses and polarons of Ga3CoCl6 (S48)

The bands are VASP's, in r²SCAN, with a Hubbard U where the polymorph has one.

The values are those of state S48, which stands for the polymorph.

### The bands

The cell, in Å, is the one relaxed in r²SCAN+rVV10, with 30 atoms. Tensors below are in its Cartesian frame, directions in square brackets are the nearest short multiples of its vectors, within 8°, and k-points are fractions of its reciprocal vectors.

```
    9.1201     0.0009     0.0296
    3.9363     8.5600    -0.0118
    3.1450    -1.3310     9.2800
```

The density was found in r²SCAN+U without spin–orbit coupling, in VASP 6.6.1 (patched build r10), with plane waves to 500 eV on a 4×3×3 mesh. rVV10, which serves the forces, is left out. The energy was minimised directly in 105 steps, and the iterations shown are a restart from those orbitals. The density's run stopped on the change in energy, with its residual still at 0.012, or 6% of its first, so the levels may not have settled fully. U − J is 2.4 eV on Co d, as fixed by matching HSE06's moment in polymorph F2. The moments were started opposed, as in the lowest of the calculated orders that fit this cell (by our DFT code's r²SCAN+U), and the cell ended with 0.0 μB. That state is kept at every temperature.

VASP printed these iterations, with the energy, its change and the residuals:

```
       N       E                     dE             d eps       ncg     rms          rms(c)
DAV:   1    -0.280855748179E+03   -0.28086E+03   -0.26522E-02 25520   0.485E-01    0.210E+00
DAV:   2    -0.280855668184E+03    0.79995E-04   -0.11347E-03 18240   0.187E-01    0.202E+00
DAV:   3    -0.280854194271E+03    0.14739E-02   -0.14808E-03 13400   0.813E-01    0.662E-01
DAV:   4    -0.280853265403E+03    0.92887E-03   -0.51852E-04 12520   0.449E-01    0.180E-01
DAV:   5    -0.280853113605E+03    0.15180E-03   -0.28689E-04 12210   0.215E-01    0.120E-01
DAV:   6    -0.280853089089E+03    0.24516E-04   -0.87822E-05 10960   0.122E-01
   1 F= -.28085309E+03 E0= -.28085309E+03  d E =-.227350E-11  mag=    -0.0000
```

Transport needs the bands' slopes within a few kT of each edge, which a uniform mesh smooths over where a valley is narrow. So the levels were found on a 6×6×6 mesh. No band bends sharply enough near an edge to need a finer spacing there. The mesh has 112 distinct k-points. 28 valence and 12 conduction levels come within 1.2 eV of the edges, and BoltzTraP2 fitted each by a Fourier series that reaches 103 Å in real space. The density, the levels and the fit took 6010 s on 60 CPUs (Intel Xeon).

These are the levels in eV that VASP returned at those k-points, beginning with the nearest to either edge. V1 is the highest valence level and C1 the lowest conduction level.

| k | V3 | V2 | V1 | C1 | C2 | C3 |
| --- | --- | --- | --- | --- | --- | --- |
| (0.5, 0.5, 0) | 1.5581 | 1.7579 | 1.8246 | 4.3776 | 4.6122 | 4.7829 |
| (0.5, 0.5, 0.5) | 1.6442 | 1.7242 | 1.7646 | 4.3466 | 4.5965 | 4.8435 |
| (0.333, 0.333, 0.5) | 1.6336 | 1.7251 | 1.7661 | 4.3469 | 4.5909 | 4.8477 |
| (0.333, 0.5, 0.5) | 1.6277 | 1.7359 | 1.7749 | 4.3479 | 4.5884 | 4.8396 |
| (0.5, 0.333, 0.5) | 1.6007 | 1.7119 | 1.7560 | 4.3490 | 4.5885 | 4.8578 |
| (0.167, 0.333, 0.5) | 1.6287 | 1.7534 | 1.7782 | 4.3495 | 4.5801 | 4.8203 |
| (0.167, 0.167, 0.5) | 1.6012 | 1.7370 | 1.7646 | 4.3498 | 4.5778 | 4.8376 |
| (0.333, 0.167, 0.5) | 1.5601 | 1.7005 | 1.7448 | 4.3507 | 4.5770 | 4.8710 |
| (0, 0, 0.5) | 1.5751 | 1.7484 | 1.7627 | 4.3522 | 4.5696 | 4.8258 |
| (0.167, 0.5, 0.5) | 1.5989 | 1.7536 | 1.7753 | 4.3524 | 4.5666 | 4.8183 |
| (0.333, 0.333, −0.333) | 1.6401 | 1.7430 | 1.7838 | 4.3526 | 4.5973 | 4.8173 |
| (0.333, −0.333, 0.5) | 1.5809 | 1.7227 | 1.7594 | 4.3526 | 4.5716 | 4.8405 |
| (0.5, 0.333, 0) | 1.5597 | 1.7515 | 1.8180 | 4.3768 | 4.6027 | 4.7839 |
| (0.5, 0.5, 0.333) | 1.6425 | 1.7268 | 1.7660 | 4.3533 | 4.5987 | 4.8256 |
| (0, 0.167, 0.5) | 1.6049 | 1.7503 | 1.7632 | 4.3535 | 4.5658 | 4.8227 |
| (0.333, 0.5, −0.333) | 1.6449 | 1.7500 | 1.7920 | 4.3535 | 4.5954 | 4.8213 |
| (0.167, 0, 0.5) | 1.5660 | 1.7213 | 1.7489 | 4.3537 | 4.5633 | 4.8453 |
| (0.5, 0.167, 0.5) | 1.5483 | 1.6937 | 1.7401 | 4.3538 | 4.5748 | 4.8475 |
| (0.333, 0.167, −0.333) | 1.5722 | 1.7200 | 1.7686 | 4.3542 | 4.5769 | 4.8403 |
| (0.5, 0.333, 0.333) | 1.6287 | 1.7172 | 1.7595 | 4.3549 | 4.5989 | 4.8425 |
| (0.5, 0.333, −0.333) | 1.5898 | 1.7158 | 1.7649 | 4.3550 | 4.5830 | 4.8361 |
| (0, 0.333, 0.5) | 1.5985 | 1.7547 | 1.7670 | 4.3552 | 4.5587 | 4.8121 |
| (0.333, −0.333, −0.333) | 1.5970 | 1.7343 | 1.7808 | 4.3552 | 4.5725 | 4.8058 |
| (0, 0.5, 0.5) | 1.5806 | 1.7567 | 1.7694 | 4.3555 | 4.5555 | 4.8042 |
| (0.333, 0, 0.5) | 1.5605 | 1.6891 | 1.7321 | 4.3556 | 4.5627 | 4.8455 |
| (0.333, 0.333, 0.333) | 1.6136 | 1.7065 | 1.7434 | 4.3557 | 4.5920 | 4.8488 |
| (0.167, 0, −0.333) | 1.5438 | 1.7369 | 1.7634 | 4.3559 | 4.5666 | 4.8144 |
| (0.333, 0.5, 0.333) | 1.5840 | 1.7222 | 1.7638 | 4.3561 | 4.5821 | 4.8307 |
| (0.167, −0.333, 0.5) | 1.5787 | 1.7356 | 1.7567 | 4.3562 | 4.5528 | 4.8214 |
| (0.5, 0, 0.5) | 1.5497 | 1.6888 | 1.7347 | 4.3562 | 4.5688 | 4.8362 |
| (0.167, 0.167, −0.333) | 1.6179 | 1.7488 | 1.7692 | 4.3563 | 4.5866 | 4.8172 |
| (0.167, −0.167, −0.333) | 1.5305 | 1.7370 | 1.7668 | 4.3564 | 4.5495 | 4.7917 |
| (0.167, 0.333, 0.333) | 1.5746 | 1.7313 | 1.7641 | 4.3565 | 4.5751 | 4.8302 |
| (0.333, 0, −0.333) | 1.5212 | 1.7057 | 1.7622 | 4.3565 | 4.5586 | 4.8164 |
| (0.333, −0.167, 0.5) | 1.5670 | 1.7010 | 1.7394 | 4.3566 | 4.5597 | 4.8313 |
| (0.333, −0.167, −0.333) | 1.5383 | 1.7132 | 1.7672 | 4.3567 | 4.5559 | 4.7996 |
| (0, 0.167, 0.333) | 1.5605 | 1.7417 | 1.7597 | 4.3570 | 4.5657 | 4.8104 |
| (0.167, −0.167, 0.5) | 1.5862 | 1.7196 | 1.7436 | 4.3572 | 4.5516 | 4.8279 |
| (0.167, −0.333, −0.333) | 1.5584 | 1.7484 | 1.7768 | 4.3573 | 4.5500 | 4.7833 |
| (0.167, 0.333, −0.333) | 1.6472 | 1.7594 | 1.7795 | 4.3576 | 4.5883 | 4.8092 |
| (0, 0.333, 0.333) | 1.5532 | 1.7561 | 1.7745 | 4.3577 | 4.5559 | 4.7956 |
| (0.167, 0.5, −0.333) | 1.6147 | 1.7592 | 1.7842 | 4.3580 | 4.5686 | 4.7970 |
| (0.5, 0.167, 0.333) | 1.5772 | 1.7020 | 1.7541 | 4.3580 | 4.5843 | 4.8336 |
| (0.333, 0.5, −0.167) | 1.6104 | 1.7605 | 1.8124 | 4.3690 | 4.5980 | 4.7929 |
| (0.167, 0.167, 0.333) | 1.5790 | 1.7041 | 1.7336 | 4.3586 | 4.5806 | 4.8465 |
| (0.5, 0.167, −0.333) | 1.5458 | 1.6993 | 1.7606 | 4.3590 | 4.5703 | 4.8460 |
| (0.333, 0.167, 0.333) | 1.5970 | 1.6879 | 1.7208 | 4.3594 | 4.5909 | 4.8607 |
| (0.167, 0.5, 0.333) | 1.5625 | 1.7444 | 1.7725 | 4.3595 | 4.5657 | 4.8187 |
| (0, 0, 0.333) | 1.5858 | 1.7306 | 1.7432 | 4.3599 | 4.5762 | 4.8254 |
| (0.5, 0, 0.333) | 1.5465 | 1.6961 | 1.7575 | 4.3605 | 4.5710 | 4.8330 |
| (0.333, −0.333, 0.333) | 1.5582 | 1.7181 | 1.7636 | 4.3608 | 4.5713 | 4.8386 |
| (0, 0.5, 0.333) | 1.5817 | 1.7564 | 1.7720 | 4.3610 | 4.5573 | 4.7966 |
| (0.5, 0.167, 0) | 1.5454 | 1.7407 | 1.8085 | 4.3764 | 4.5882 | 4.7788 |
| (0, 0.167, −0.333) | 1.6356 | 1.7309 | 1.7371 | 4.3637 | 4.5771 | 4.8255 |
| (0.333, −0.333, −0.167) | 1.5792 | 1.7525 | 1.8069 | 4.3671 | 4.5757 | 4.7841 |
| (0, 0.333, −0.333) | 1.6286 | 1.7419 | 1.7519 | 4.3643 | 4.5679 | 4.8115 |
| (0.167, 0, 0.333) | 1.6091 | 1.6907 | 1.7090 | 4.3643 | 4.5770 | 4.8506 |
| (0.333, 0, 0.333) | 1.5934 | 1.6902 | 1.7282 | 4.3643 | 4.5806 | 4.8559 |
| (0.167, −0.333, 0.333) | 1.5925 | 1.7292 | 1.7532 | 4.3651 | 4.5625 | 4.8302 |
| (0.333, −0.167, 0.333) | 1.5749 | 1.7041 | 1.7502 | 4.3652 | 4.5707 | 4.8520 |
| (0.5, 0, 0) | 1.5263 | 1.7363 | 1.8055 | 4.3768 | 4.5823 | 4.7724 |
| (0.333, −0.167, −0.167) | 1.5318 | 1.7378 | 1.7942 | 4.3666 | 4.5658 | 4.7773 |
| (0.167, −0.333, −0.167) | 1.5468 | 1.7579 | 1.7902 | 4.3671 | 4.5579 | 4.7719 |
| (0.167, −0.167, −0.167) | 1.5099 | 1.7450 | 1.7760 | 4.3672 | 4.5649 | 4.7772 |
| (0.333, −0.333, 0) | 1.5543 | 1.7513 | 1.8037 | 4.3757 | 4.5753 | 4.7879 |
| (0.167, −0.167, 0.333) | 1.6254 | 1.7024 | 1.7211 | 4.3679 | 4.5682 | 4.8424 |
| (0.333, 0, −0.167) | 1.5226 | 1.7307 | 1.7852 | 4.3682 | 4.5743 | 4.7838 |
| (0, 0.333, 0.167) | 1.5177 | 1.7450 | 1.7744 | 4.3685 | 4.5620 | 4.7824 |
| (0.5, 0.333, 0.167) | 1.5961 | 1.7377 | 1.7992 | 4.3686 | 4.6064 | 4.8026 |
| (0.5, 0.5, 0.167) | 1.5961 | 1.7449 | 1.8009 | 4.3687 | 4.6063 | 4.7992 |
| (0.333, 0.333, −0.167) | 1.6040 | 1.7536 | 1.8022 | 4.3695 | 4.6083 | 4.7967 |
| (0.5, 0.167, 0.167) | 1.5611 | 1.7270 | 1.7941 | 4.3689 | 4.5909 | 4.7994 |
| (0.333, 0.167, −0.167) | 1.5659 | 1.7385 | 1.7873 | 4.3691 | 4.5935 | 4.7969 |
| (0.5, 0.333, −0.167) | 1.5709 | 1.7376 | 1.7943 | 4.3691 | 4.5897 | 4.8057 |
| (0.333, 0.5, 0.167) | 1.5551 | 1.7270 | 1.7695 | 4.3699 | 4.5821 | 4.8085 |
| (0.167, 0, −0.167) | 1.5502 | 1.7316 | 1.7554 | 4.3701 | 4.5847 | 4.7936 |
| (0.167, 0.333, 0.167) | 1.5253 | 1.7105 | 1.7477 | 4.3701 | 4.5779 | 4.8092 |
| (0.333, 0.333, 0.167) | 1.5787 | 1.7094 | 1.7497 | 4.3703 | 4.5992 | 4.8159 |
| (0, 0.167, 0.167) | 1.5285 | 1.7148 | 1.7397 | 4.3704 | 4.5769 | 4.7997 |
| (0.333, −0.167, 0) | 1.5295 | 1.7437 | 1.8005 | 4.3765 | 4.5767 | 4.7818 |
| (0.167, 0.5, −0.167) | 1.5960 | 1.7572 | 1.7872 | 4.3705 | 4.5709 | 4.7824 |
| (0.5, 0.167, −0.167) | 1.5481 | 1.7241 | 1.7902 | 4.3706 | 4.5769 | 4.8064 |
| (0.5, 0, 0.167) | 1.5328 | 1.7212 | 1.7918 | 4.3707 | 4.5778 | 4.7984 |
| (0.167, 0.5, 0.167) | 1.5332 | 1.7364 | 1.7750 | 4.3708 | 4.5659 | 4.7997 |
| (0.333, 0.5, 0) | 1.5650 | 1.7503 | 1.7999 | 4.3772 | 4.5910 | 4.7903 |
| (0, 0.5, 0.167) | 1.5590 | 1.7513 | 1.7799 | 4.3711 | 4.5606 | 4.7804 |
| (0.333, −0.333, 0.167) | 1.5486 | 1.7300 | 1.7818 | 4.3720 | 4.5720 | 4.8156 |
| (0.333, 0.167, 0.167) | 1.5807 | 1.7020 | 1.7449 | 4.3723 | 4.6052 | 4.8234 |
| (0.167, 0.167, −0.167) | 1.6069 | 1.7290 | 1.7482 | 4.3728 | 4.5997 | 4.8034 |
| (0.167, 0.167, 0.167) | 1.5675 | 1.6784 | 1.7044 | 4.3732 | 4.5917 | 4.8249 |
| (0.167, 0.333, −0.167) | 1.6227 | 1.7414 | 1.7662 | 4.3732 | 4.5924 | 4.7967 |
| (0.167, −0.333, 0.167) | 1.5574 | 1.7341 | 1.7753 | 4.3748 | 4.5677 | 4.8065 |
| (0, 0, 0.167) | 1.5922 | 1.6887 | 1.6989 | 4.3750 | 4.5901 | 4.8140 |
| (0.333, 0, 0.167) | 1.5663 | 1.7146 | 1.7671 | 4.3750 | 4.5940 | 4.8218 |
| (0.333, −0.167, 0.167) | 1.5486 | 1.7247 | 1.7836 | 4.3750 | 4.5777 | 4.8219 |
| (0, 0.5, 0) | 1.5317 | 1.7478 | 1.7855 | 4.3756 | 4.5621 | 4.7785 |
| (0, 0.333, −0.167) | 1.5986 | 1.7279 | 1.7536 | 4.3757 | 4.5737 | 4.7942 |
| (0.167, −0.333, 0) | 1.5312 | 1.7498 | 1.7904 | 4.3757 | 4.5660 | 4.7846 |
| (0.167, 0.5, 0) | 1.5494 | 1.7446 | 1.7809 | 4.3761 | 4.5692 | 4.7880 |
| (0, 0.333, 0) | 1.5354 | 1.7320 | 1.7681 | 4.3772 | 4.5707 | 4.7858 |
| (0.167, 0, 0.167) | 1.5926 | 1.6827 | 1.7027 | 4.3773 | 4.5936 | 4.8274 |
| (0, 0.167, −0.167) | 1.6187 | 1.6941 | 1.7089 | 4.3776 | 4.5886 | 4.8103 |
| (0.333, 0, 0) | 1.5271 | 1.7351 | 1.7897 | 4.3781 | 4.5920 | 4.7820 |
| (0.167, −0.167, 0.167) | 1.5789 | 1.7126 | 1.7491 | 4.3783 | 4.5813 | 4.8184 |
| (0.167, −0.167, 0) | 1.5251 | 1.7339 | 1.7720 | 4.3784 | 4.5802 | 4.7898 |
| (0.333, 0.333, 0) | 1.5627 | 1.7374 | 1.7886 | 4.3784 | 4.6090 | 4.7924 |
| (0.333, 0.167, 0) | 1.5552 | 1.7303 | 1.7813 | 4.3786 | 4.6082 | 4.7903 |
| (0.167, 0.333, 0) | 1.5600 | 1.7161 | 1.7492 | 4.3787 | 4.5870 | 4.7985 |
| (0, 0.167, 0) | 1.5517 | 1.6947 | 1.7214 | 4.3808 | 4.5884 | 4.8015 |
| (0.167, 0, 0) | 1.5563 | 1.7065 | 1.7323 | 4.3809 | 4.5979 | 4.8008 |
| (0.167, 0.167, 0) | 1.5746 | 1.6925 | 1.7165 | 4.3809 | 4.6018 | 4.8063 |
| (0, 0, 0) | 1.5838 | 1.6730 | 1.6819 | 4.3825 | 4.5972 | 4.8101 |

BoltzTraP2 returned 1.8245 eV for the valence band's top and 4.3464 eV for the conduction band's bottom. Their difference is a gap of 2.522 eV, against 1.503 eV in the run that relaxed the cell, which had rVV10 and other settings, and no Hubbard term. The gap is left as it is, with no hybrid's correction.

A series can swing between its points, so 40 further k-points beside the edges were calculated and kept out of the fit:

| k | V1 calculated | V1 fitted | C1 calculated | C1 fitted |
| --- | --- | --- | --- | --- |
| (0.171, 0.155, 0.493) | 1.7621 | 1.7621 | 4.3501 | 4.3501 |
| (0.14, 0.158, −0.481) | 1.7671 | 1.7672 | 4.3502 | 4.3502 |
| (0.15, 0.199, 0.453) | 1.7638 | 1.7639 | 4.3506 | 4.3506 |
| (0.099, 0.226, −0.462) | 1.7712 | 1.7713 | 4.3517 | 4.3517 |
| (0.338, 0.322, 0.493) | 1.7634 | 1.7633 | 4.3472 | 4.3472 |
| (0.307, 0.325, −0.481) | 1.7702 | 1.7704 | 4.3468 | 4.3468 |
| (0.317, 0.365, 0.453) | 1.7663 | 1.7656 | 4.3480 | 4.3480 |
| (0.265, 0.392, −0.462) | 1.7810 | 1.7811 | 4.3475 | 4.3476 |
| (0.338, 0.488, 0.493) | 1.7743 | 1.7742 | 4.3477 | 4.3477 |
| (0.307, 0.491, −0.481) | 1.7779 | 1.7781 | 4.3480 | 4.3481 |
| (0.317, −0.468, 0.453) | 1.7716 | 1.7716 | 4.3502 | 4.3502 |
| (0.265, −0.441, −0.462) | 1.7749 | 1.7753 | 4.3508 | 4.3508 |
| (0.338, 0.488, −0.174) | 1.8123 | 1.8123 | 4.3684 | 4.3684 |
| (0.307, 0.491, −0.148) | 1.8092 | 1.8091 | 4.3709 | 4.3709 |
| (0.317, −0.468, −0.214) | 1.8079 | 1.8077 | 4.3645 | 4.3646 |
| (0.265, −0.441, −0.129) | 1.8030 | 1.8030 | 4.3713 | 4.3714 |
| (0.338, −0.345, −0.174) | 1.8075 | 1.8075 | 4.3667 | 4.3667 |
| (0.307, −0.342, −0.148) | 1.8060 | 1.8060 | 4.3685 | 4.3685 |
| (0.317, −0.302, −0.214) | 1.7983 | 1.7983 | 4.3632 | 4.3632 |
| (0.265, −0.274, −0.129) | 1.7984 | 1.7984 | 4.3691 | 4.3691 |
| (−0.495, 0.155, −0.007) | 1.8079 | 1.8079 | 4.3765 | 4.3764 |
| (0.474, 0.158, 0.019) | 1.8071 | 1.8072 | 4.3765 | 4.3764 |
| (0.484, 0.199, −0.047) | 1.8070 | 1.8071 | 4.3761 | 4.3761 |
| (0.432, 0.226, 0.038) | 1.8036 | 1.8036 | 4.3767 | 4.3767 |
| (−0.495, 0.322, −0.007) | 1.8169 | 1.8169 | 4.3768 | 4.3767 |
| (0.474, 0.325, 0.019) | 1.8162 | 1.8163 | 4.3769 | 4.3769 |
| (0.484, 0.365, −0.047) | 1.8177 | 1.8176 | 4.3765 | 4.3764 |
| (0.432, 0.392, 0.038) | 1.8118 | 1.8117 | 4.3771 | 4.3771 |
| (−0.495, 0.322, 0.493) | 1.7547 | 1.7546 | 4.3494 | 4.3494 |
| (0.474, 0.325, −0.481) | 1.7560 | 1.7561 | 4.3487 | 4.3487 |
| (0.484, 0.365, 0.453) | 1.7568 | 1.7564 | 4.3486 | 4.3486 |
| (0.432, 0.392, −0.462) | 1.7642 | 1.7645 | 4.3469 | 4.3469 |
| (−0.495, 0.488, −0.007) | 1.8244 | 1.8244 | 4.3776 | 4.3776 |
| (0.474, 0.491, 0.019) | 1.8227 | 1.8226 | 4.3775 | 4.3775 |
| (0.484, −0.468, −0.047) | 1.8234 | 1.8234 | 4.3767 | 4.3767 |
| (0.432, −0.441, 0.038) | 1.8135 | 1.8134 | 4.3767 | 4.3767 |
| (−0.495, 0.488, 0.493) | 1.7646 | 1.7645 | 4.3466 | 4.3466 |
| (0.474, 0.491, −0.481) | 1.7652 | 1.7651 | 4.3466 | 4.3466 |
| (0.484, −0.468, 0.453) | 1.7639 | 1.7639 | 4.3474 | 4.3474 |
| (0.432, −0.441, −0.462) | 1.7672 | 1.7666 | 4.3477 | 4.3477 |

Over all the bands, weighted by how near each level is to its edge, the root mean square miss is 0.3 meV, or 1% of kT at 300 K. The series doesn't overshoot the calculated edges.

### Valleys and band edges

A valley is a minimum of a band's distance from the gap. Minima with a barrier of under 15 meV between them count as one valley, which is placed at a point of symmetry if it holds one, and its depth is that of its lowest point. These lie within 0.3 eV of their edge. Copies are those that symmetry makes, less any that are joined in that way, and more copies or bands hold more carriers at the same energy. Each band here holds one electron to a cell, since the two spins are counted apart.

| Carriers | k | Depth (eV) | Copies | Bands |
| --- | --- | --- | --- | --- |
| holes | (0.5, 0.5, 0) | 0.000 | 1 | 1 |
| holes | (0.5, 0.5, 0) | 0.063 | 1 | 1 |
| holes | (0.5, 0.5, 0.5) | 0.170 | 1 | 1 |
| holes | (−0.125, 0.125, −0.271) | 0.217 | 2 | 1 |
| electrons | (0.5, 0.5, 0.5) | 0.000 | 1 | 1 |
| electrons | (0, 0.5, 0.5) | 0.200 | 1 | 1 |

The highest valence band is 0.14 eV wide among the calculated points, and the lowest conduction band 0.04 eV.

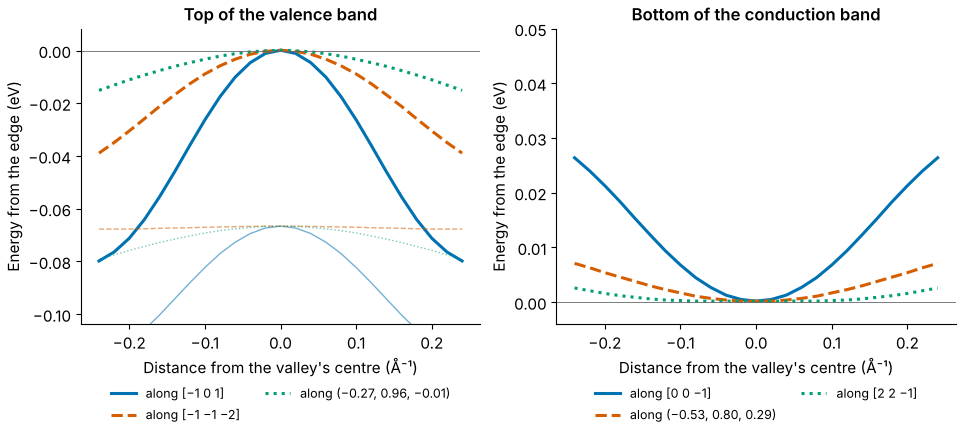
The interpolated bands of Ga3CoCl6 (S48) near each edge, in r²SCAN+U, along the three principal axes of that side's conductivity. Thick lines are the band at the edge, and thin ones any of the next three that come into view. The two panels have their own scales.

The band at the holes' edge, in eV from that edge, through k = (0.5, 0.5, 0):

| Distance (Å⁻¹) | Along [−1 0 1] | Along [−1 −1 −2] | Along (−0.27, 0.96, −0.01) |
| --- | --- | --- | --- |
| −0.24 | −0.0798 | −0.0389 | −0.0151 |
| −0.22 | −0.0764 | −0.0349 | −0.0131 |
| −0.20 | −0.0712 | −0.0305 | −0.0111 |
| −0.18 | −0.0641 | −0.0259 | −0.0093 |
| −0.16 | −0.0555 | −0.0212 | −0.0076 |
| −0.14 | −0.0460 | −0.0168 | −0.0060 |
| −0.12 | −0.0360 | −0.0126 | −0.0046 |
| −0.10 | −0.0263 | −0.0089 | −0.0033 |
| −0.08 | −0.0175 | −0.0058 | −0.0021 |
| −0.06 | −0.0101 | −0.0033 | −0.0012 |
| −0.04 | −0.0046 | −0.0014 | −0.0005 |
| −0.02 | −0.0011 | −0.0003 | −0.0001 |
| 0.00 | 0.0001 | 0.0001 | 0.0001 |
| 0.02 | −0.0011 | −0.0003 | −0.0001 |
| 0.04 | −0.0046 | −0.0014 | −0.0005 |
| 0.06 | −0.0101 | −0.0033 | −0.0012 |
| 0.08 | −0.0175 | −0.0058 | −0.0021 |
| 0.10 | −0.0263 | −0.0089 | −0.0033 |
| 0.12 | −0.0360 | −0.0126 | −0.0046 |
| 0.14 | −0.0460 | −0.0168 | −0.0060 |
| 0.16 | −0.0555 | −0.0212 | −0.0076 |
| 0.18 | −0.0641 | −0.0259 | −0.0093 |
| 0.20 | −0.0712 | −0.0305 | −0.0111 |
| 0.22 | −0.0764 | −0.0349 | −0.0131 |
| 0.24 | −0.0798 | −0.0389 | −0.0151 |

Its rise is its mean move away from the gap at ±0.04 Å⁻¹, and a parabola has m/mₑ = 3.81 eV Å² × k² over that rise. These masses are the fitted series' at this one point, and the next section's average over all the warm carriers.

| Along | Rise (meV) | Mass (mₑ) |
| --- | --- | --- |
| [−1 0 1] | 4.70 | 1.3 |
| [−1 −1 −2] | 1.50 | 4.1 |
| (−0.27, 0.96, −0.01) | 0.60 | 10 |

The band at the electrons' edge, in eV from that edge, through k = (0.5, 0.5, 0.5):

| Distance (Å⁻¹) | Along [0 0 −1] | Along (−0.53, 0.80, 0.29) | Along [2 2 −1] |
| --- | --- | --- | --- |
| −0.24 | 0.0264 | 0.0071 | 0.0026 |
| −0.22 | 0.0240 | 0.0063 | 0.0021 |
| −0.20 | 0.0213 | 0.0054 | 0.0016 |
| −0.18 | 0.0184 | 0.0046 | 0.0012 |
| −0.16 | 0.0153 | 0.0038 | 0.0009 |
| −0.14 | 0.0123 | 0.0030 | 0.0006 |
| −0.12 | 0.0094 | 0.0023 | 0.0004 |
| −0.10 | 0.0068 | 0.0017 | 0.0003 |
| −0.08 | 0.0045 | 0.0011 | 0.0002 |
| −0.06 | 0.0027 | 0.0007 | 0.0002 |
| −0.04 | 0.0013 | 0.0004 | 0.0002 |
| −0.02 | 0.0005 | 0.0002 | 0.0002 |
| 0.00 | 0.0002 | 0.0002 | 0.0002 |
| 0.02 | 0.0005 | 0.0002 | 0.0002 |
| 0.04 | 0.0013 | 0.0004 | 0.0002 |
| 0.06 | 0.0027 | 0.0007 | 0.0002 |
| 0.08 | 0.0045 | 0.0011 | 0.0002 |
| 0.10 | 0.0068 | 0.0017 | 0.0003 |
| 0.12 | 0.0094 | 0.0023 | 0.0004 |
| 0.14 | 0.0123 | 0.0030 | 0.0006 |
| 0.16 | 0.0153 | 0.0038 | 0.0009 |
| 0.18 | 0.0184 | 0.0046 | 0.0012 |
| 0.20 | 0.0213 | 0.0054 | 0.0016 |
| 0.22 | 0.0240 | 0.0063 | 0.0021 |
| 0.24 | 0.0264 | 0.0071 | 0.0026 |

Its rises and masses are found in the same way.

| Along | Rise (meV) | Mass (mₑ) |
| --- | --- | --- |
| [0 0 −1] | 1.10 | 5.5 |
| (−0.53, 0.80, 0.29) | 0.20 | flat |
| [2 2 −1] | 0.00 | flat |

### Effective masses

The mass that counts for conduction averages over every valley and band that the carriers occupy. With one time τ between collisions, σ = ne²τ/m, so the calculated σ/τ and n give the tensor 1/m without any knowledge of τ.

For holes at 300 K, BoltzTraP2 returned these densities and conductivities, with σ/τ in 10¹⁶ S/(m s):

| Fermi level into the band (eV) | Holes per cm³ | xx | xy | xz | yy | yz | zz |
| --- | --- | --- | --- | --- | --- | --- | --- |
| −0.260 | 1.10×10¹⁶ | 0.0033 | 0.0004 | −0.0017 | 0.0018 | −0.0004 | 0.0045 |
| −0.240 | 2.38×10¹⁶ | 0.0071 | 0.0009 | −0.0037 | 0.0039 | −0.0010 | 0.0098 |
| −0.220 | 5.17×10¹⁶ | 0.0154 | 0.0020 | −0.0081 | 0.0084 | −0.0021 | 0.0211 |
| −0.200 | 1.12×10¹⁷ | 0.0335 | 0.0043 | −0.0175 | 0.0181 | −0.0045 | 0.0458 |
| −0.180 | 2.43×10¹⁷ | 0.0725 | 0.0094 | −0.0380 | 0.0393 | −0.0098 | 0.0993 |
| −0.160 | 5.26×10¹⁷ | 0.1571 | 0.0204 | −0.0824 | 0.0852 | −0.0212 | 0.2152 |
| −0.140 | 1.14×10¹⁸ | 0.3402 | 0.0441 | −0.1784 | 0.1846 | −0.0459 | 0.4658 |
| −0.120 | 2.47×10¹⁸ | 0.7355 | 0.0953 | −0.3858 | 0.3995 | −0.0991 | 1.0073 |
| −0.100 | 5.33×10¹⁸ | 1.5857 | 0.2051 | −0.8322 | 0.8631 | −0.2129 | 2.1718 |
| −0.080 | 1.15×10¹⁹ | 3.3971 | 0.4380 | −1.7857 | 1.8572 | −0.4533 | 4.6542 |
| −0.060 | 2.46×10¹⁹ | 7.1833 | 0.9199 | −3.7886 | 3.9636 | −0.9453 | 9.8478 |
| −0.040 | 5.19×10¹⁹ | 14.7967 | 1.8693 | −7.8601 | 8.3203 | −1.8891 | 20.3118 |

Between those rows, the 1.0×10¹⁷ holes per cm³ of a net doping of 10¹⁷ have this σ/τ, in the same unit:

```
    0.029877     0.003876    -0.015660
    0.003876     0.016202    -0.004033
   -0.015660    -0.004033     0.040911
```

Dividing by ne²/mₑ = 0.2818, also in that unit, gives 1/m in 1/mₑ:

```
    0.10602     0.01375    -0.05557
    0.01375     0.05749    -0.01431
   -0.05557    -0.01431     0.14518
```

Its principal masses are 5.3 along [−1 0 1], 15 along [1 1 2] and 19 along (−0.27, 0.96, −0.01). The conductivity mass of grains side by side is their harmonic mean, 9.72 mₑ. The Fermi level lies 0.203 eV from the edge, inside the gap, where one parabolic band of free electrons would hold 9.78×10¹⁵ per cm³. The density-of-states mass is therefore (1.00×10¹⁷/9.78×10¹⁵)^(2/3) = 4.71 mₑ.

With four different tenths of the k-points left out of the fit, though never the two at the edges, the conductivity mass is 9.772, 9.778, 9.799 and 9.699. Its largest change, 0.081 mₑ, is taken as the error from the sampling.

For electrons at 300 K, BoltzTraP2 returned these densities and conductivities, with σ/τ in 10¹⁶ S/(m s):

| Fermi level into the band (eV) | Electrons per cm³ | xx | xy | xz | yy | yz | zz |
| --- | --- | --- | --- | --- | --- | --- | --- |
| −0.282 | 1.32×10¹⁶ | 0.0002 | −0.0001 | 0.0004 | 0.0001 | −0.0002 | 0.0014 |
| −0.262 | 2.87×10¹⁶ | 0.0005 | −0.0002 | 0.0010 | 0.0002 | −0.0004 | 0.0030 |
| −0.242 | 6.22×10¹⁶ | 0.0011 | −0.0003 | 0.0021 | 0.0005 | −0.0008 | 0.0065 |
| −0.222 | 1.35×10¹⁷ | 0.0024 | −0.0007 | 0.0045 | 0.0012 | −0.0017 | 0.0141 |
| −0.202 | 2.92×10¹⁷ | 0.0052 | −0.0016 | 0.0098 | 0.0025 | −0.0037 | 0.0306 |
| −0.182 | 6.33×10¹⁷ | 0.0113 | −0.0034 | 0.0213 | 0.0055 | −0.0079 | 0.0663 |
| −0.162 | 1.37×10¹⁸ | 0.0244 | −0.0073 | 0.0461 | 0.0119 | −0.0172 | 0.1436 |
| −0.142 | 2.97×10¹⁸ | 0.0528 | −0.0157 | 0.0996 | 0.0257 | −0.0371 | 0.3104 |
| −0.122 | 6.42×10¹⁸ | 0.1139 | −0.0339 | 0.2148 | 0.0553 | −0.0800 | 0.6694 |
| −0.102 | 1.38×10¹⁹ | 0.2440 | −0.0726 | 0.4603 | 0.1183 | −0.1715 | 1.4347 |
| −0.082 | 2.96×10¹⁹ | 0.5158 | −0.1532 | 0.9738 | 0.2497 | −0.3627 | 3.0357 |
| −0.062 | 6.24×10¹⁹ | 1.0604 | −0.3138 | 2.0052 | 0.5114 | −0.7465 | 6.2523 |

Between those rows, the 1.0×10¹⁷ electrons per cm³ of a net doping of 10¹⁷ have this σ/τ, in the same unit:

```
    0.001783    -0.000531     0.003361
   -0.000531     0.000866    -0.001252
    0.003361    -0.001252     0.010475
```

Dividing by ne²/mₑ = 0.2818, also in that unit, gives 1/m in 1/mₑ:

```
    0.00633    -0.00189     0.01193
   -0.00189     0.00307    -0.00444
    0.01193    -0.00444     0.03717
```

Its principal masses are 24 along [0 0 1], over 30 along (−0.53, 0.80, 0.29) and over 30 along [2 2 −1]. The conductivity mass of grains side by side is their harmonic mean, 64.4 mₑ, which says only that the band is flat and its carriers are localised. The Fermi level lies 0.230 eV from the edge, inside the gap, where one parabolic band of free electrons would hold 3.48×10¹⁵ per cm³. The density-of-states mass is therefore (1.00×10¹⁷/3.48×10¹⁵)^(2/3) = 9.38 mₑ.

With four different tenths of the k-points left out of the fit, though never the two at the edges, the conductivity mass is 64.42, 64.57, 64.47 and 64.49. Its largest change, 0.16 mₑ, is taken as the error from the sampling. BoltzTraP2's four fits and sums, for both carriers, took 15 s on 4 CPUs (AMD EPYC).

Hotter carriers reach further from the edge, where a band is no longer a parabola and other valleys begin:

| Carriers | T (K) | Lightest | Middle | Heaviest | Conductivity mass | Density-of-states mass |
| --- | --- | --- | --- | --- | --- | --- |
| holes | 300 | 5.33 | 14.8 | 18.6 | 9.72 | 4.71 |
| holes | 600 | 10.2 | 24.3 | over 30 | 17.5 | 4.78 |
| holes | 900 | 15.3 | 29.7 | over 30 | 24.0 | 4.43 |
| electrons | 300 | 23.9 | over 30 | over 30 | over 30 | 9.38 |
| electrons | 600 | over 30 | over 30 | over 30 | over 30 | 5.83 |
| electrons | 900 | over 30 | over 30 | over 30 | over 30 | 4.32 |

### Polarons

A carrier in a polar crystal polarises the ions round it, and drags that cloud along. The coupling comes from the gap between the electronic permittivity ε∞ and the static one ε₀, which were calculated with the infrared response:

```
    3.771    -0.061     0.025
   -0.061     3.756    -0.053
    0.025    -0.053     4.010
```

```
    9.298    -0.132    -1.263
   -0.132    12.039    -1.880
   -1.263    -1.880    12.695
```

For long waves along x, y and z the longitudinal modes are the zeros of ε(ω), and each contributes a part of 1/ε∞ − 1/ε₀, here divided by three for the mean over the directions. The strongest are:

| Wave along | Energy (meV) | Frequency (THz) | Part of 1/ε∞ − 1/ε₀ |
| --- | --- | --- | --- |
| z | 46.9 | 11.34 | 0.0076 |
| x | 31.9 | 7.72 | 0.0072 |
| x | 49.6 | 12.00 | 0.0069 |
| z | 37.7 | 9.11 | 0.0048 |
| y | 4.3 | 1.03 | 0.0044 |
| y | 44.4 | 10.73 | 0.0042 |
| x | 42.5 | 10.28 | 0.0042 |
| y | 49.0 | 11.84 | 0.0040 |
| y | 42.7 | 10.32 | 0.0036 |
| z | 6.6 | 1.59 | 0.0036 |
| z | 31.0 | 7.50 | 0.0033 |
| z | 52.1 | 12.59 | 0.0030 |
| y | 3.3 | 0.79 | 0.0028 |
| x | 7.8 | 1.89 | 0.0027 |
| y | 34.8 | 8.41 | 0.0027 |
| y | 29.6 | 7.16 | 0.0027 |
| z | 8.8 | 2.13 | 0.0027 |
| y | 28.7 | 6.95 | 0.0026 |
| y | 35.7 | 8.64 | 0.0020 |
| z | 37.0 | 8.94 | 0.0019 |
| z | 44.4 | 10.75 | 0.0018 |
| x | 4.1 | 0.99 | 0.0018 |
| x | 34.7 | 8.38 | 0.0017 |
| y | 15.7 | 3.81 | 0.0017 |
| x | 18.9 | 4.57 | 0.0017 |
| y | 23.5 | 5.67 | 0.0016 |
| z | 17.1 | 4.14 | 0.0015 |
| y | 33.9 | 8.20 | 0.0015 |
| x | 25.2 | 6.09 | 0.0015 |
| y | 35.1 | 8.49 | 0.0015 |

All of them add up to 0.1705. They are replaced by the one phonon that a slow carrier would absorb as often, which is 19.1 meV at 300 K.

The electrons have a mass over 30, so they are localised already, and the models of a polaron and a hydrogen-like dopant don't apply to them.

For holes, with their conductivity mass at 300 K, Fröhlich's coupling is α = (1/ε∞ − 1/ε₀) √(m Ry/ħω) = 0.1705 × √(9.72 × 13.606/0.0191) = 14.20. Feynman's model ties the carrier by a spring to a second particle that stands for the cloud, and chooses its two frequencies v and w, in units of ω, to make the energy least. At 0 K they are 26.79 and 1.09, which binds the polaron by 462 meV. At 300 K the free energy is least for 33.05 and 3.28. The length √(ħ/mω) is 6.4 Å, so the radius is 6.4 × √(3v/(2(v² − w²))) = 1.4 Å. That is under 5 Å, no more than a few bonds, so the continuum fails: its binding isn't to be believed, and its mass and mobility aren't given. Such a carrier is likely to trap itself on one site and move by hopping.

| Carriers | T (K) | Phonon (meV) | α | v | w | Radius (Å) |
| --- | --- | --- | --- | --- | --- | --- |
| holes | 300 | 19.1 | 14.20 | 33.05 | 3.28 | 1.4 |
| holes | 600 | 19.1 | 14.17 | 40.07 | 9.05 | 1.3 |
| holes | 900 | 19.0 | 14.21 | 49.01 | 16.18 | 1.2 |

The model takes one round, parabolic band, with its mass at 300 K in every row, and one phonon, and leaves out the short-range pull of the lattice, which can trap a carrier even where the radius is large.

### The undoped crystal, and its dopants

A band holds carriers as N = 2(m kT/2πħ²)^(3/2) levels at its edge would, with m the density-of-states mass above. Heat then excites nᵢ = √(N_c N_v) exp(−E_g/2kT) of each kind. The gap is 2.522 eV, as these bands have it, and is kept at its value for atoms at rest.

| T (K) | N_c (per cm³) | N_v (per cm³) | E_g/2kT | nᵢ (per cm³) | Fermi level above the valence top (eV) |
| --- | --- | --- | --- | --- | --- |
| 300 | 7.21×10²⁰ | 2.57×10²⁰ | 48.78 | 0.282 | 1.248 |
| 600 | 9.98×10²⁰ | 7.41×10²⁰ | 24.39 | 2.20×10¹⁰ | 1.253 |
| 900 | 1.17×10²¹ | 1.21×10²¹ | 16.26 | 1.04×10¹⁴ | 1.262 |

A singly charged acceptor that kept the band's shape would hold one of its holes as a hydrogen atom does. With the mean static permittivity of 11.34, it is bound by 13.606 eV × 9.72/11.34² = 1030 meV, at a radius of 0.529 Å × 11.34/9.72 = 0.62 Å. That is under 5 Å, too small for this picture, so the real level depends on the dopant and is likely to be deep.

### Limits

A mass's error bar is its largest change when a tenth of the k-points is left out of the fit. That covers the sampling alone, and not the functional or the model. Any open shell's filling is the one in which the run settled, and wasn't compared with others. No Boltzmann mobility is given. Moments that heat has disordered would scatter the carriers and change their bands, which this calculation leaves out. Whether the crystal can be doped is a question for its defects.

## Thermoelectric transport in Ga3CoCl6 (S48)

The bands are VASP's, in r²SCAN, with a Hubbard U where the polymorph has one.

The values are those of state S48, which stands for the polymorph. The bands, and any rates of scattering, are those of the calculation of the carriers.

### From the bands alone

The Seebeck coefficient S is the mean entropy that a carrier takes with it, over its charge. It depends on how the time between collisions changes with energy, and not on its size, so with few carriers, all of one kind, the bands nearly settle it. Rigid bands are filled to each doping. Two simple models show how much it hangs on the scattering: one time for all carriers, and a rate in proportion to the density of states, as sound waves give. σ/τ is the conductivity for each second of that one time. A mean S is tr(σS)/tr σ, in which each direction counts by its conductivity, so off-diagonal terms can put it outside the three entries shown. The second model's rate can turn the sign of S, which is that model's doing and no prediction. Where heat excites about as many carriers as the doping gives, electrons and holes cancel in S, which then hangs on the gap and on the ratio of their times.

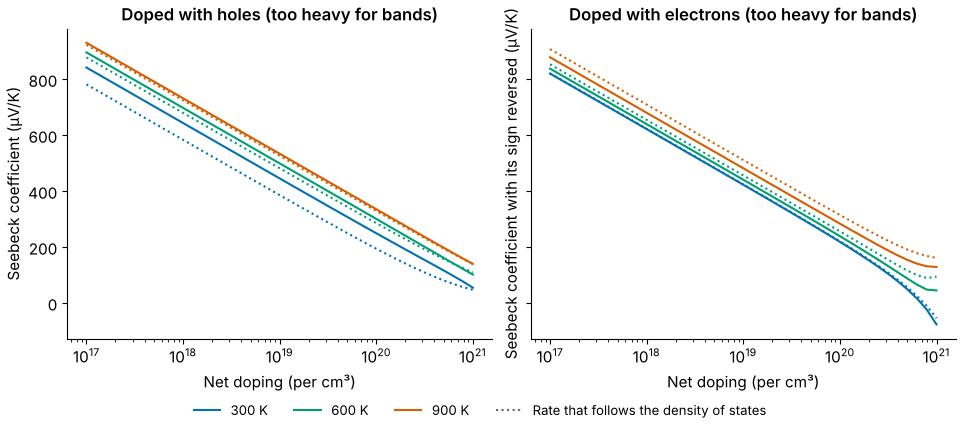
The Seebeck coefficient of Ga3CoCl6 (S48) from its bands alone, for grains side by side. Solid lines give every carrier the same time between collisions, and dotted ones a rate of scattering in proportion to the density of states. Where the carriers are too heavy for bands, the values are only formal.

With holes, which are too heavy for band transport, so that these are formal values, BoltzTraP2's sums give the following, with S in μV/K:

| T (K) | Net doping per cm³ | Fermi level into the band (eV) | S xx | S yy | S zz | Mean S | Mean S in the second model | σ/τ (S/(m s)) |
| --- | --- | --- | --- | --- | --- | --- | --- | --- |
| 300 | 10¹⁷ | −0.203 | +827 | +885 | +832 | +842 | +782 | 2.90×10¹⁴ |
| 300 | 3×10¹⁷ | −0.175 | +732 | +791 | +738 | +748 | +688 | 8.70×10¹⁴ |
| 300 | 10¹⁸ | −0.143 | +628 | +687 | +634 | +644 | +584 | 2.90×10¹⁵ |
| 300 | 3×10¹⁸ | −0.115 | +534 | +592 | +539 | +549 | +489 | 8.68×10¹⁵ |
| 300 | 10¹⁹ | −0.084 | +430 | +489 | +436 | +446 | +386 | 2.88×10¹⁶ |
| 300 | 3×10¹⁹ | −0.055 | +336 | +394 | +341 | +352 | +293 | 8.50×10¹⁶ |
| 300 | 10²⁰ | −0.022 | +233 | +290 | +239 | +250 | +194 | 2.70×10¹⁷ |
| 300 | 3×10²⁰ | +0.012 | +141 | +193 | +146 | +159 | +113 | 7.11×10¹⁷ |
| 300 | 10²¹ | +0.060 | +40 | +76 | +44 | +55 | +47 | 1.63×10¹⁸ |
| 600 | 10¹⁷ | −0.461 | +888 | +925 | +898 | +896 | +879 | 1.61×10¹⁴ |
| 600 | 3×10¹⁷ | −0.404 | +794 | +830 | +803 | +802 | +784 | 4.84×10¹⁴ |
| 600 | 10¹⁸ | −0.342 | +690 | +726 | +700 | +698 | +680 | 1.61×10¹⁵ |
| 600 | 3×10¹⁸ | −0.285 | +595 | +632 | +605 | +603 | +586 | 4.84×10¹⁵ |
| 600 | 10¹⁹ | −0.222 | +491 | +528 | +501 | +500 | +482 | 1.61×10¹⁶ |
| 600 | 3×10¹⁹ | −0.165 | +397 | +433 | +407 | +405 | +388 | 4.79×10¹⁶ |
| 600 | 10²⁰ | −0.101 | +293 | +329 | +304 | +301 | +286 | 1.55×10¹⁷ |
| 600 | 3×10²⁰ | −0.039 | +199 | +233 | +211 | +206 | +196 | 4.34×10¹⁷ |
| 600 | 10²¹ | +0.042 | +98 | +127 | +116 | +102 | +110 | 1.13×10¹⁸ |
| 900 | 10¹⁷ | −0.729 | +925 | +954 | +939 | +931 | +924 | 1.18×10¹⁴ |
| 900 | 3×10¹⁷ | −0.644 | +831 | +859 | +845 | +836 | +829 | 3.53×10¹⁴ |
| 900 | 10¹⁸ | −0.551 | +727 | +755 | +741 | +733 | +725 | 1.18×10¹⁵ |
| 900 | 3×10¹⁸ | −0.466 | +632 | +661 | +646 | +638 | +630 | 3.53×10¹⁵ |
| 900 | 10¹⁹ | −0.372 | +529 | +557 | +543 | +534 | +527 | 1.17×10¹⁶ |
| 900 | 3×10¹⁹ | −0.286 | +434 | +462 | +448 | +439 | +432 | 3.50×10¹⁶ |
| 900 | 10²⁰ | −0.191 | +330 | +358 | +345 | +336 | +329 | 1.15×10¹⁷ |
| 900 | 3×10²⁰ | −0.100 | +236 | +263 | +251 | +241 | +237 | 3.28×10¹⁷ |
| 900 | 10²¹ | +0.014 | +132 | +159 | +150 | +140 | +139 | 9.27×10¹⁷ |

With four different tenths of the k-points left out of the fit, the mean S at 300 K and 10¹⁹ holes per cm³ is +446.2, +446.2, +445.6 and +446.1.

With electrons, which are too heavy for band transport, so that these are formal values, BoltzTraP2's sums give the following, with S in μV/K:

| T (K) | Net doping per cm³ | Fermi level into the band (eV) | S xx | S yy | S zz | Mean S | Mean S in the second model | σ/τ (S/(m s)) |
| --- | --- | --- | --- | --- | --- | --- | --- | --- |
| 300 | 10¹⁷ | −0.230 | −818 | −815 | −822 | −821 | −822 | 4.37×10¹³ |
| 300 | 3×10¹⁷ | −0.201 | −723 | −720 | −727 | −726 | −727 | 1.31×10¹⁴ |
| 300 | 10¹⁸ | −0.170 | −619 | −616 | −624 | −622 | −623 | 4.37×10¹⁴ |
| 300 | 3×10¹⁸ | −0.142 | −524 | −522 | −529 | −527 | −528 | 1.31×10¹⁵ |
| 300 | 10¹⁹ | −0.110 | −420 | −417 | −425 | −423 | −424 | 4.34×10¹⁵ |
| 300 | 3×10¹⁹ | −0.082 | −324 | −322 | −329 | −327 | −329 | 1.28×10¹⁶ |
| 300 | 10²⁰ | −0.049 | −217 | −214 | −221 | −219 | −221 | 4.06×10¹⁶ |
| 300 | 3×10²⁰ | −0.015 | −109 | −108 | −111 | −110 | −114 | 1.03×10¹⁷ |
| 300 | 10²¹ | +0.044 | +44 | +34 | +78 | +76 | +54 | 1.21×10¹⁷ |
| 600 | 10¹⁷ | −0.476 | −893 | −907 | −832 | −838 | −854 | 2.29×10¹³ |
| 600 | 3×10¹⁷ | −0.419 | −798 | −812 | −737 | −744 | −759 | 6.86×10¹³ |
| 600 | 10¹⁸ | −0.357 | −695 | −708 | −634 | −640 | −655 | 2.28×10¹⁴ |
| 600 | 3×10¹⁸ | −0.300 | −600 | −614 | −539 | −545 | −561 | 6.85×10¹⁴ |
| 600 | 10¹⁹ | −0.238 | −496 | −510 | −435 | −441 | −457 | 2.27×10¹⁵ |
| 600 | 3×10¹⁹ | −0.180 | −402 | −417 | −339 | −346 | −362 | 6.72×10¹⁵ |
| 600 | 10²⁰ | −0.115 | −300 | −316 | −232 | −239 | −257 | 2.14×10¹⁶ |
| 600 | 3×10²⁰ | −0.050 | −214 | −233 | −126 | −137 | −159 | 5.51×10¹⁶ |
| 600 | 10²¹ | +0.060 | −185 | −202 | +12 | −45 | −95 | 9.46×10¹⁶ |
| 900 | 10¹⁷ | −0.727 | −981 | −992 | −860 | −879 | −908 | 1.68×10¹³ |
| 900 | 3×10¹⁷ | −0.641 | −886 | −898 | −766 | −784 | −814 | 5.05×10¹³ |
| 900 | 10¹⁸ | −0.548 | −782 | −794 | −662 | −681 | −710 | 1.68×10¹⁴ |
| 900 | 3×10¹⁸ | −0.463 | −688 | −700 | −567 | −586 | −615 | 5.04×10¹⁴ |
| 900 | 10¹⁹ | −0.369 | −584 | −596 | −463 | −482 | −512 | 1.68×10¹⁵ |
| 900 | 3×10¹⁹ | −0.283 | −490 | −502 | −368 | −388 | −417 | 4.98×10¹⁵ |
| 900 | 10²⁰ | −0.186 | −390 | −401 | −263 | −284 | −315 | 1.60×10¹⁶ |
| 900 | 3×10²⁰ | −0.089 | −304 | −314 | −165 | −192 | −227 | 4.34×10¹⁶ |
| 900 | 10²¹ | +0.056 | −223 | −225 | −79 | −129 | −161 | 1.09×10¹⁷ |

With four different tenths of the k-points left out of the fit, the mean S at 300 K and 10¹⁹ electrons per cm³ is −423.2, −423.1, −423.2 and −423.1.

### Limits

The error bar on a Seebeck coefficient from the bands alone is its largest change when a tenth of the k-points is left out of the fit. That covers the sampling alone, and not the functional or the model. The density's run stopped on the change in energy, with its residual still at 0.012, or 6% of its first, so the levels may not have settled fully. U − J is 2.4 eV on Co d, as fixed by matching HSE06's moment in polymorph F2. The moments were started opposed, as in the lowest of the calculated orders that fit this cell (by our DFT code's r²SCAN+U), and the cell ended with 0.0 μB. That state is kept at every temperature. Any open shell's filling is the one in which the run settled, and wasn't compared with others. No power factor is given. Moments that heat has disordered would scatter the carriers and change their bands, which this calculation leaves out. The holes are so heavy that they may hop, and the Seebeck coefficient of a band then doesn't apply. The electrons are so heavy that they may hop, and the Seebeck coefficient of a band then doesn't apply. The bands are taken as rigid, and as they are at 0 K. Whether the crystal can be doped so far, or survives these temperatures, isn't decided here.

## The gap against temperature of Ga3CoCl6 in polymorph S48

Structure: S48 (P1), 30 atoms
Spins: collinear, with opposed sublattices (Co↑, Co↓), held fully ordered at every temperature; U − J: Co 2.4 eV, from the calculation of the Hubbard U in polymorph F2

Atoms move even at 0 K, and that moves the band edges. The shift is found here by freezing the motion. In a supercell every phonon is given its root mean square amplitude at a temperature, with a random sign, and DFT gives the levels of that one arrangement. Each pattern of signs is calculated forward and reversed, which cancels every term that is odd in the displacements, and several patterns show how much is left of the cross terms between modes. The same signs serve at every temperature. Freezing the atoms is sound between levels that lie far more than a phonon's energy apart, and is rough for closer ones.

The levels are from VASP with r²SCAN+rVV10+U at a cutoff of 500 eV. The density is summed at the one wave vector (¼, ¼, ¼) of the supercell, which can split degenerate levels a little, and the wave vectors of the band edges are added with no weight. The weighted point alone sets the Fermi level, so the occupations that VASP prints at the others mean nothing, and the edges are found by counting bands. Only differences from the same supercell at rest are used. A single edge's shift is measured from the cell's mean electrostatic potential, and only the gap's is free of that reference.

### The magnetic state

The crystal's own cell was first run in r²SCAN+rVV10+U with its moment free, at 600 eV and on a 3×3×3 mesh. VASP's last line, and its levels at the edges, were:

```
   1 F= -.27102358E+03 E0= -.27102358E+03  d E =-.490344E-48  mag=     0.0004
 spin component 2
 k-point     5 :      -0.3333    0.3333    0.0000
  band No.  band energies     occupation
    146       1.5469      1.00000
    147       1.7943      1.00000
    148       4.3534      0.00000
    149       4.7669      0.00000
 spin component 2
 k-point    14 :      -0.3333   -0.3333    0.3333
  band No.  band energies     occupation
    146       1.6327      1.00000
    147       1.7736      1.00000
    148       4.3402      0.00000
    149       4.8175      0.00000
```

The moments within the atoms' spheres, in μB, are +2.64 on Co and −2.64 on Co, and the gap is 2.546 eV. Every supercell is held at this cell's net moment, 0 μB for each cell in it, and takes these edges' wave vectors. The supercells' energies can't be compared with this one, as their cutoff and wave vectors differ.

### The supercells and their phonons

A displaced supercell samples only the phonons whose waves fit it, so it should be wide in every direction. Among the multiples of the cell of its size, the roundest was taken, and a smaller one to show how much the size matters.

| Supercell | Atoms | Rows, in the cell's vectors | Lengths (Å) | Volume (Å³) |
| --- | --- | --- | --- | --- |
| Main | 60 | 1 −1 0; 1 0 −1; 0 1 1 | 10.01, 11.09, 13.72 | 1447 |
| Small | 30 | 1 0 0; 0 1 0; 0 0 1 | 9.12, 9.42, 9.89 | 723 |

The phonons come from PET-MAD, a potential learned from r²SCAN, which is the one meant here unless another is named, by displacements of 0.02 Å at DFT's lattice. Its atoms were first relaxed, and moved by at most 0.285 Å. The modes are then laid on DFT's own positions. All of that took 117 s of wall time on 16 virtual x86-64 CPUs (Intel(R) Xeon(R) Processor @ 2.80GHz), loading included. The main supercell has 177 modes besides the translations, all real. Their frequencies in THz are:

```
0.56 0.82 0.97 1.10 1.13 1.17 1.23 1.24 1.26 1.28 1.39 1.41 1.41 1.52 1.54 1.58
1.62 1.65 1.74 1.77 1.80 1.81 1.88 1.89 1.93 1.97 2.03 2.09 2.15 2.15 2.20 2.21
2.23 2.28 2.36 2.41 2.47 2.49 2.53 2.57 2.58 2.61 2.68 2.69 2.75 2.75 2.82 2.90
2.91 2.98 3.00 3.01 3.08 3.09 3.12 3.18 3.21 3.22 3.31 3.32 3.44 3.48 3.48 3.58
3.62 3.67 3.67 3.73 3.77 3.78 3.84 3.85 3.87 3.92 3.98 4.03 4.03 4.08 4.08 4.12
4.18 4.20 4.24 4.30 4.43 4.44 4.51 4.58 4.61 4.66 4.68 4.75 4.75 4.80 4.83 4.89
4.95 5.02 5.03 5.12 5.12 5.18 5.18 5.29 5.31 5.50 5.51 5.55 5.62 5.66 5.67 5.73
5.74 5.84 5.90 5.93 5.96 6.05 6.10 6.35 6.40 6.46 6.49 6.60 6.63 6.67 6.68 6.76
6.82 6.88 6.90 6.93 6.99 7.07 7.08 7.27 7.42 7.54 7.60 7.78 7.78 8.01 8.04 8.21
8.23 8.33 8.34 8.38 8.44 8.45 8.51 8.56 8.62 8.77 8.90 9.00 9.07 9.41 9.44 9.59
9.60 9.67 9.72 9.86 9.88 10.09 10.12 10.26 10.31 10.76 10.80 10.86 10.87 11.54 11.68 12.54
12.57
```

A mode of angular frequency ω has the mean square amplitude σ² = (ħ/2ω) coth(ħω/2kT), in coordinates weighted by the square root of the mass. Summed over the modes, that gives each element's root mean square displacement along one axis, in pm:

| T (K) | Cl | Co | Ga |
| --- | --- | --- | --- |
| 0 | 6.2 | 4.2 | 5.2 |
| 75 | 8.0 | 5.2 | 7.4 |
| 150 | 10.5 | 6.7 | 10.0 |
| 300 | 14.5 | 9.1 | 13.9 |
| 600 | 20.4 | 12.8 | 19.6 |

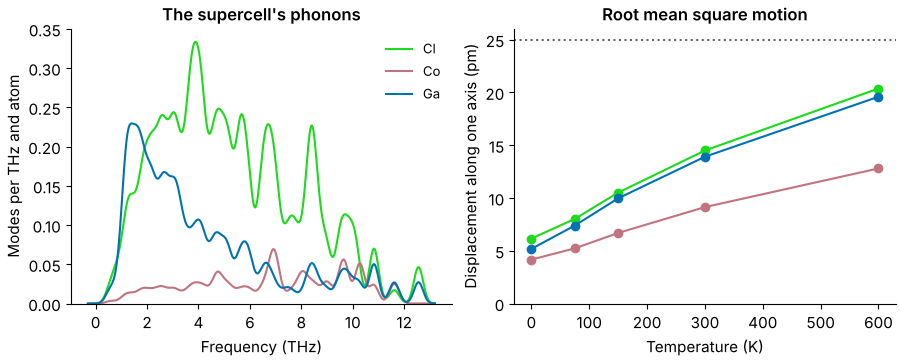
The phonons from which the supercell of 60 atoms is displaced, divided among the elements by their shares of each mode's kinetic energy (left), and each element's harmonic motion (right). Temperatures at which any element passes the dotted line aren't used.

Harmonic motion is taken as a guide only up to 25 pm, and the supercells are displaced as at 0, 300 and 600 K.

### The main supercell, of 60 atoms

At rest its 588 electrons fill 294 and 294 bands in the two spins. VASP's settings, its cycles and its levels round the gap were:

```
ENCUT = 500
EDIFF = 1.8e-05
NBANDS = 348
ISMEAR = 0
SIGMA = 0.02
ISPIN = 2
NUPDOWN = 0
LDAU = True
LDAUL = -1 2 -1
LDAUU = 0.0 2.4 0.0
METAGGA = R2SCAN
LUSE_VDW = True
BPARAM = 11.95
CPARAM = 0.0093
ISYM = -1
```

```
       N       E                     dE             d eps       ncg     rms          rms(c)
DAV:   1     0.969810796710E+04    0.96981E+04   -0.25161E+05  4850   0.213E+03
DAV:   2     0.156584910453E+04   -0.81323E+04   -0.78127E+04  5610   0.760E+02
DAV:   3    -0.222526556851E+03   -0.17884E+04   -0.16652E+04  7410   0.475E+02
DAV:   4    -0.622294106389E+03   -0.39977E+03   -0.37604E+03  8350   0.311E+02
DAV:   5    -0.695732226799E+03   -0.73438E+02   -0.71306E+02  8220   0.180E+02
DAV:   6    -0.708045636385E+03   -0.12313E+02   -0.12034E+02  8400   0.582E+01    0.616E+01
DAV:   7    -0.536865510445E+03    0.17118E+03   -0.26376E+02  7300   0.166E+02    0.473E+01
DAV:   8    -0.535052306790E+03    0.18132E+01   -0.48820E+01  7650   0.112E+02    0.184E+01
DAV:   9    -0.537859223583E+03   -0.28069E+01   -0.97455E+00  7850   0.234E+01    0.155E+01
DAV:  10    -0.540166004742E+03   -0.23068E+01   -0.57621E+00  8020   0.304E+01    0.964E+00
DAV:  11    -0.540663934858E+03   -0.49793E+00   -0.36982E+00  8200   0.204E+01    0.697E+00
DAV:  12    -0.541012515286E+03   -0.34858E+00   -0.12864E+00  7670   0.125E+01    0.567E+00
DAV:  13    -0.541508139641E+03   -0.49562E+00   -0.44340E-01  8110   0.123E+01    0.396E+00
DAV:  14    -0.541586861642E+03   -0.78722E-01   -0.42180E-01  8140   0.846E+00    0.333E+00
DAV:  15    -0.541608194155E+03   -0.21333E-01   -0.14163E-01  8070   0.223E+00    0.382E+00
DAV:  16    -0.541642382215E+03   -0.34188E-01   -0.70218E-02  8250   0.359E+00    0.434E+00
DAV:  17    -0.541643809318E+03   -0.14271E-02   -0.67833E-02  7180   0.333E+00    0.638E+00
DAV:  18    -0.541645040259E+03   -0.12309E-02   -0.28662E-02  7920   0.851E-01    0.715E+00
DAV:  19    -0.541655879416E+03   -0.10839E-01   -0.25453E-02  7310   0.185E+00    0.622E+00
DAV:  20    -0.541676826910E+03   -0.20947E-01   -0.67776E-02  7740   0.415E+00    0.360E+00
DAV:  21    -0.541673016172E+03    0.38107E-02   -0.74411E-02  7600   0.309E+00    0.208E+00
DAV:  22    -0.541678341468E+03   -0.53253E-02   -0.28181E-02  7480   0.155E+00    0.278E+00
DAV:  23    -0.541672318980E+03    0.60225E-02   -0.13583E-02  7790   0.144E+00    0.404E+00
DAV:  24    -0.541678929812E+03   -0.66108E-02   -0.23236E-02  7540   0.245E+00    0.195E+00
DAV:  25    -0.541682098263E+03   -0.31685E-02   -0.14024E-02  8160   0.766E-01    0.184E+00
DAV:  26    -0.541683598585E+03   -0.15003E-02   -0.58351E-03  8220   0.565E-01    0.175E+00
DAV:  27    -0.541684301768E+03   -0.70318E-03   -0.32640E-03  7930   0.265E-01    0.188E+00
DAV:  28    -0.541684359394E+03   -0.57626E-04   -0.17022E-03  6960   0.127E-01    0.215E+00
DAV:  29    -0.541685396639E+03   -0.10372E-02   -0.35163E-03  7210   0.111E+00    0.124E+00
DAV:  30    -0.541685982416E+03   -0.58578E-03   -0.29006E-03  7560   0.686E-01    0.894E-01
DAV:  31    -0.541686389330E+03   -0.40691E-03   -0.12192E-03  7900   0.544E-01    0.648E-01
DAV:  32    -0.541686788809E+03   -0.39948E-03   -0.15226E-03  7290   0.645E-01    0.430E-01
DAV:  33    -0.541687508247E+03   -0.71944E-03   -0.18112E-03  7400   0.749E-01    0.420E-01
DAV:  34    -0.541688442701E+03   -0.93445E-03   -0.67045E-04  7280   0.319E-01    0.563E-01
DAV:  35    -0.541689181836E+03   -0.73913E-03   -0.33531E-04  5350   0.343E-01    0.650E-01
DAV:  36    -0.541689940863E+03   -0.75903E-03   -0.69239E-04  5440   0.362E-01    0.711E-01
DAV:  37    -0.541690363511E+03   -0.42265E-03   -0.33748E-04  5390   0.286E-01    0.694E-01
DAV:  38    -0.541691211677E+03   -0.84817E-03   -0.10343E-03  6720   0.622E-01    0.691E-01
DAV:  39    -0.541691871684E+03   -0.66001E-03   -0.12396E-03  6470   0.567E-01    0.641E-01
DAV:  40    -0.541692166073E+03   -0.29439E-03   -0.15621E-04  4420   0.192E-01    0.615E-01
DAV:  41    -0.541692382036E+03   -0.21596E-03   -0.44261E-04  5630   0.380E-01    0.519E-01
DAV:  42    -0.541692482380E+03   -0.10034E-03   -0.14318E-03  6400   0.677E-01    0.263E-01
DAV:  43    -0.541692700977E+03   -0.21860E-03   -0.32943E-04  5240   0.150E-01    0.211E-01
DAV:  44    -0.541692956191E+03   -0.25521E-03   -0.11187E-03  6140   0.654E-01    0.136E-01
DAV:  45    -0.541693185827E+03   -0.22964E-03   -0.95193E-04  6060   0.398E-01    0.208E-01
DAV:  46    -0.541693351437E+03   -0.16561E-03   -0.17799E-04  4310   0.208E-01    0.259E-01
DAV:  47    -0.541693465579E+03   -0.11414E-03   -0.10017E-04  4000   0.199E-01    0.281E-01
DAV:  48    -0.541693417382E+03    0.48197E-04   -0.36084E-03  6440   0.110E+00    0.563E-01
DAV:  49    -0.541694150679E+03   -0.73330E-03   -0.10080E-03  6530   0.193E-01    0.529E-01
DAV:  50    -0.541694255263E+03   -0.10458E-03   -0.55232E-05  3640   0.135E-01    0.529E-01
DAV:  51    -0.541694769525E+03   -0.51426E-03   -0.74592E-04  6520   0.458E-01    0.332E-01
DAV:  52    -0.541695107471E+03   -0.33795E-03   -0.71591E-04  6060   0.426E-01    0.312E-01
DAV:  53    -0.541695111641E+03   -0.41703E-05   -0.10664E-04  3830   0.124E-01
   1 F= -.54169511E+03 E0= -.54169511E+03  d E =-.185291E-20  mag=     0.0000
       N       E                     dE             d eps       ncg     rms          rms(c)
DAV:   1    -0.541695879140E+03   -0.54170E+03   -0.37483E-04  6430   0.413E-01    0.408E-02
DAV:   2    -0.541695912669E+03   -0.33529E-04   -0.75170E-05  4260   0.188E-01    0.394E-02
DAV:   3    -0.541695929418E+03   -0.16749E-04   -0.32839E-05  3300   0.859E-02    0.367E-02
DAV:   4    -0.541695952974E+03   -0.23557E-04   -0.10299E-05  3160   0.713E-02    0.366E-02
DAV:   5    -0.541696019893E+03   -0.66919E-04   -0.29176E-05  3360   0.116E-01    0.360E-02
DAV:   6    -0.541696037537E+03   -0.17643E-04   -0.19066E-05  3170   0.455E-02    0.347E-02
DAV:   7    -0.541696168486E+03   -0.13095E-03   -0.13266E-04  3840   0.195E-01    0.356E-02
DAV:   8    -0.541696401216E+03   -0.23273E-03   -0.85494E-04  5300   0.419E-01    0.413E-02
DAV:   9    -0.541696486180E+03   -0.84965E-04   -0.23801E-04  5250   0.616E-02    0.335E-02
DAV:  10    -0.541696493262E+03   -0.70819E-05   -0.60503E-06  3030   0.380E-02    0.330E-02
DAV:  11    -0.541696373705E+03    0.11956E-03   -0.36084E-05  3680   0.180E-01    0.423E-02
DAV:  12    -0.541696477554E+03   -0.10385E-03   -0.23080E-05  3420   0.162E-01    0.334E-02
DAV:  13    -0.541696532928E+03   -0.55375E-04   -0.20534E-05  3500   0.116E-01    0.341E-02
DAV:  14    -0.541696659328E+03   -0.12640E-03   -0.55607E-04  5430   0.404E-01    0.610E-02
DAV:  15    -0.541696746938E+03   -0.87610E-04   -0.19980E-04  4500   0.150E-01    0.700E-02
DAV:  16    -0.541696723005E+03    0.23933E-04   -0.58978E-05  3300   0.108E-01    0.638E-02
DAV:  17    -0.541696736675E+03   -0.13670E-04   -0.17877E-05  3180   0.816E-02
   1 F= -.54169674E+03 E0= -.54169674E+03  d E =-.639364E-19  mag=     0.0000
```

```
 spin component 2
 k-point     2 :       0.3334   -0.3333    0.3333
  band No.  band energies     occupation
    289       1.4106      1.00000
    290       1.4365      1.00000
    291       1.5461      1.00000
    292       1.5780      1.00000
    293       1.7341      1.00000
    294       1.7952      1.00000
    295       4.3441      0.00000
    296       4.3577      0.00000
    297       4.7702      0.00000
    298       4.8066      0.00000
    299       4.9611      0.00000
    300       4.9688      0.00000
 spin component 2
 k-point     3 :       0.0000    0.3334    0.0000
  band No.  band energies     occupation
    289       1.4296      1.00000
    290       1.4388      1.00000
    291       1.5979      1.00000
    292       1.6323      1.00000
    293       1.7383      1.00000
    294       1.7749      1.00000
    295       4.3393      0.00000
    296       4.3555      0.00000
    297       4.7865      0.00000
    298       4.8234      0.00000
    299       4.9758      0.00000
    300       4.9806      0.00000
```

In the supercell's zone the valence edge lies at (0.333, −0.333, 0.333) in spin 2, and the conduction edge at (0, 0.333, 0) in spin 2. The gap at rest is 4.3393 − 1.7952 = 2.5441 eV, the energy is −541.6967 eV, and the root mean square force 0.037 eV/Å.

Vibrations mix levels that are closer than a phonon's energy, which here reaches 52 meV. So each edge is followed as the mean of a group of levels, cut off at the widest spacing that starts within 52 meV of the edge and ends beyond 35 meV. That is one level for the valence edge, at 1.7952 eV, and the mean of 2 levels within 0.016 eV for the conduction edge, at 4.3474 eV. Their separation at rest is 2.5522 eV, and its change is taken as the gap's shift.

Of this supercell's 19 runs that are shown, 10 met the energy's test with the density's residual, rms(c), still above 0.01, and were started once more from the orbitals reached. A second start is kept if it converges to an energy no more than 1 meV above the first's, as 10 did. Its results are then the ones shown, with both starts' cycles counted. The run at rest is one of those, so its cycles are in two parts.

#### Main supercell at 0 K

Pattern 1, forward: 126 cycles, last rms(c) 0.0081, energy −540.6135 eV, root mean square force 0.369 eV/Å.

```
 spin component 2
 k-point     2 :       0.3334   -0.3333    0.3333
  band No.  band energies     occupation
    289       1.5443      1.00000
    290       1.6010      1.00000
    291       1.6343      1.00000
    292       1.7131      1.00000
    293       1.7720      1.00000
    294       1.8871      1.00000
    295       4.1226      0.00000
    296       4.2863      0.00000
    297       4.6756      0.00000
    298       4.8444      0.00000
    299       4.8972      0.00000
    300       4.9490      0.00000
 spin component 2
 k-point     3 :       0.0000    0.3334    0.0000
  band No.  band energies     occupation
    289       1.5557      1.00000
    290       1.6102      1.00000
    291       1.6519      1.00000
    292       1.7456      1.00000
    293       1.7906      1.00000
    294       1.8851      1.00000
    295       4.1259      0.00000
    296       4.2851      0.00000
    297       4.6938      0.00000
    298       4.8227      0.00000
    299       4.9006      0.00000
    300       4.9896      0.00000
```

Pattern 1, reversed: 89 cycles, last rms(c) 0.0050, energy −540.6935 eV, root mean square force 0.371 eV/Å.

```
 spin component 2
 k-point     2 :       0.3334   -0.3333    0.3333
  band No.  band energies     occupation
    289       1.3187      1.00000
    290       1.3646      1.00000
    291       1.4932      1.00000
    292       1.5298      1.00000
    293       1.7375      1.00000
    294       1.7982      1.00000
    295       4.3715      0.00000
    296       4.4739      0.00000
    297       4.5528      0.00000
    298       4.7883      0.00000
    299       4.8548      0.00000
    300       4.9837      0.00000
 spin component 2
 k-point     3 :       0.0000    0.3334    0.0000
  band No.  band energies     occupation
    289       1.3300      1.00000
    290       1.4025      1.00000
    291       1.5085      1.00000
    292       1.5935      1.00000
    293       1.7355      1.00000
    294       1.7958      1.00000
    295       4.3609      0.00000
    296       4.4677      0.00000
    297       4.5706      0.00000
    298       4.8069      0.00000
    299       4.8959      0.00000
    300       4.9930      0.00000
```

Pattern 2, forward: 94 cycles, last rms(c) 0.0048, energy −540.6569 eV, root mean square force 0.382 eV/Å.

```
 spin component 2
 k-point     2 :       0.3334   -0.3333    0.3333
  band No.  band energies     occupation
    289       1.4904      1.00000
    290       1.5263      1.00000
    291       1.5772      1.00000
    292       1.7552      1.00000
    293       1.9021      1.00000
    294       1.9855      1.00000
    295       4.2605      0.00000
    296       4.3178      0.00000
    297       4.6973      0.00000
    298       4.8716      0.00000
    299       4.8918      0.00000
    300       5.0292      0.00000
 spin component 2
 k-point     3 :       0.0000    0.3334    0.0000
  band No.  band energies     occupation
    289       1.5238      1.00000
    290       1.5399      1.00000
    291       1.5748      1.00000
    292       1.7671      1.00000
    293       1.9165      1.00000
    294       1.9820      1.00000
    295       4.2560      0.00000
    296       4.3173      0.00000
    297       4.7278      0.00000
    298       4.8811      0.00000
    299       4.8942      0.00000
    300       5.0160      0.00000
```

Pattern 2, reversed: 90 cycles, last rms(c) 0.0149, energy −540.7492 eV, root mean square force 0.333 eV/Å.

```
 spin component 2
 k-point     2 :       0.3334   -0.3333    0.3333
  band No.  band energies     occupation
    289       1.3896      1.00000
    290       1.4550      1.00000
    291       1.5820      1.00000
    292       1.6294      1.00000
    293       1.6844      1.00000
    294       1.7907      1.00000
    295       4.3205      0.00000
    296       4.3746      0.00000
    297       4.5967      0.00000
    298       4.7491      0.00000
    299       4.8599      0.00000
    300       4.8704      0.00000
 spin component 2
 k-point     3 :       0.0000    0.3334    0.0000
  band No.  band energies     occupation
    289       1.4416      1.00000
    290       1.5098      1.00000
    291       1.6000      1.00000
    292       1.6302      1.00000
    293       1.7197      1.00000
    294       1.7852      1.00000
    295       4.3093      0.00000
    296       4.3730      0.00000
    297       4.6182      0.00000
    298       4.7649      0.00000
    299       4.8549      0.00000
    300       4.9806      0.00000
```

Pattern 3, forward: 94 cycles, last rms(c) 0.0308, energy −540.7298 eV, root mean square force 0.348 eV/Å.

```
 spin component 2
 k-point     2 :       0.3334   -0.3333    0.3333
  band No.  band energies     occupation
    289       1.4688      1.00000
    290       1.5095      1.00000
    291       1.5924      1.00000
    292       1.6433      1.00000
    293       1.7498      1.00000
    294       1.8354      1.00000
    295       4.2871      0.00000
    296       4.4233      0.00000
    297       4.8074      0.00000
    298       4.8246      0.00000
    299       4.9524      0.00000
    300       4.9825      0.00000
 spin component 2
 k-point     3 :       0.0000    0.3334    0.0000
  band No.  band energies     occupation
    289       1.4789      1.00000
    290       1.4984      1.00000
    291       1.6385      1.00000
    292       1.6997      1.00000
    293       1.7548      1.00000
    294       1.8228      1.00000
    295       4.2806      0.00000
    296       4.4190      0.00000
    297       4.8210      0.00000
    298       4.8568      0.00000
    299       4.9587      0.00000
    300       5.0079      0.00000
```

Pattern 3, reversed: 72 cycles, last rms(c) 0.0072, energy −540.7880 eV, root mean square force 0.335 eV/Å.

```
 spin component 2
 k-point     2 :       0.3334   -0.3333    0.3333
  band No.  band energies     occupation
    289       1.3685      1.00000
    290       1.4114      1.00000
    291       1.5233      1.00000
    292       1.5450      1.00000
    293       1.7541      1.00000
    294       1.8674      1.00000
    295       4.2710      0.00000
    296       4.3615      0.00000
    297       4.7018      0.00000
    298       4.7391      0.00000
    299       4.9040      0.00000
    300       4.9517      0.00000
 spin component 2
 k-point     3 :       0.0000    0.3334    0.0000
  band No.  band energies     occupation
    289       1.4054      1.00000
    290       1.4400      1.00000
    291       1.5518      1.00000
    292       1.5967      1.00000
    293       1.7470      1.00000
    294       1.8635      1.00000
    295       4.2679      0.00000
    296       4.3610      0.00000
    297       4.7166      0.00000
    298       4.7582      0.00000
    299       4.8805      0.00000
    300       4.9614      0.00000
```

| Pattern | Separation, forward (eV) | Reversed (eV) | Their mean (eV) | Less that at rest (meV) | Valence edge's shift (meV) | Conduction edge's shift (meV) |
| --- | --- | --- | --- | --- | --- | --- |
| 1 | 2.3184 | 2.6161 | 2.4672 | −85.0 | +47.4 | −37.5 |
| 2 | 2.3011 | 2.5505 | 2.4258 | −126.4 | +92.9 | −33.5 |
| 3 | 2.5144 | 2.4470 | 2.4807 | −71.5 | +56.2 | −15.3 |

The mean shift of the gap is −94.3 meV, with a standard error of 16.5 meV over the 3 patterns.

#### Main supercell at 300 K

Pattern 1, forward: 72 cycles, last rms(c) 0.0066, energy −538.9234 eV, root mean square force 0.536 eV/Å.

```
 spin component 2
 k-point     2 :       0.3334   -0.3333    0.3333
  band No.  band energies     occupation
    289       1.6444      1.00000
    290       1.6746      1.00000
    291       1.7524      1.00000
    292       1.8211      1.00000
    293       1.8653      1.00000
    294       2.0715      1.00000
    295       4.2002      0.00000
    296       4.3049      0.00000
    297       4.5244      0.00000
    298       4.5921      0.00000
    299       4.7460      0.00000
    300       4.8839      0.00000
 spin component 2
 k-point     3 :       0.0000    0.3334    0.0000
  band No.  band energies     occupation
    289       1.6525      1.00000
    290       1.7011      1.00000
    291       1.7638      1.00000
    292       1.8351      1.00000
    293       1.8706      1.00000
    294       2.0873      1.00000
    295       4.2069      0.00000
    296       4.3045      0.00000
    297       4.5441      0.00000
    298       4.5635      0.00000
    299       4.7637      0.00000
    300       4.9155      0.00000
```

Pattern 1, reversed: 86 cycles, last rms(c) 0.0048, energy −538.8214 eV, root mean square force 0.543 eV/Å.

```
 spin component 2
 k-point     2 :       0.3334   -0.3333    0.3333
  band No.  band energies     occupation
    289       1.3459      1.00000
    290       1.4268      1.00000
    291       1.5079      1.00000
    292       1.5457      1.00000
    293       1.7622      1.00000
    294       1.9175      1.00000
    295       4.2840      0.00000
    296       4.4319      0.00000
    297       4.5043      0.00000
    298       4.6594      0.00000
    299       4.8121      0.00000
    300       4.8923      0.00000
 spin component 2
 k-point     3 :       0.0000    0.3334    0.0000
  band No.  band energies     occupation
    289       1.3677      1.00000
    290       1.4452      1.00000
    291       1.4798      1.00000
    292       1.6513      1.00000
    293       1.7488      1.00000
    294       1.9237      1.00000
    295       4.2789      0.00000
    296       4.4446      0.00000
    297       4.4917      0.00000
    298       4.6898      0.00000
    299       4.8752      0.00000
    300       4.9084      0.00000
```

Pattern 2, forward: 95 cycles, last rms(c) 0.0022, energy −538.4843 eV, root mean square force 0.672 eV/Å.

```
 spin component 2
 k-point     2 :       0.3334   -0.3333    0.3333
  band No.  band energies     occupation
    289       1.5488      1.00000
    290       1.6369      1.00000
    291       1.6884      1.00000
    292       1.8382      1.00000
    293       2.1316      1.00000
    294       2.2054      1.00000
    295       4.2071      0.00000
    296       4.2861      0.00000
    297       4.5700      0.00000
    298       4.7945      0.00000
    299       4.8242      0.00000
    300       4.9124      0.00000
 spin component 2
 k-point     3 :       0.0000    0.3334    0.0000
  band No.  band energies     occupation
    289       1.5638      1.00000
    290       1.6459      1.00000
    291       1.6965      1.00000
    292       1.8343      1.00000
    293       2.1378      1.00000
    294       2.2051      1.00000
    295       4.2011      0.00000
    296       4.2880      0.00000
    297       4.6087      0.00000
    298       4.7967      0.00000
    299       4.8327      0.00000
    300       4.9322      0.00000
```

Pattern 2, reversed: 128 cycles, last rms(c) 0.0051, energy −539.2223 eV, root mean square force 0.456 eV/Å.

```
 spin component 2
 k-point     2 :       0.3334   -0.3333    0.3333
  band No.  band energies     occupation
    289       1.4420      1.00000
    290       1.4826      1.00000
    291       1.5863      1.00000
    292       1.6401      1.00000
    293       1.8240      1.00000
    294       1.8831      1.00000
    295       4.3422      0.00000
    296       4.4347      0.00000
    297       4.5234      0.00000
    298       4.6058      0.00000
    299       4.7359      0.00000
    300       4.8027      0.00000
 spin component 2
 k-point     3 :       0.0000    0.3334    0.0000
  band No.  band energies     occupation
    289       1.4623      1.00000
    290       1.5534      1.00000
    291       1.6069      1.00000
    292       1.6267      1.00000
    293       1.8528      1.00000
    294       1.9161      1.00000
    295       4.3257      0.00000
    296       4.4350      0.00000
    297       4.5669      0.00000
    298       4.6479      0.00000
    299       4.7158      0.00000
    300       4.8326      0.00000
```

Pattern 3, forward: 67 cycles, last rms(c) 0.0019, energy −538.7771 eV, root mean square force 0.567 eV/Å.

```
 spin component 2
 k-point     2 :       0.3334   -0.3333    0.3333
  band No.  band energies     occupation
    289       1.5393      1.00000
    290       1.5741      1.00000
    291       1.6798      1.00000
    292       1.7446      1.00000
    293       1.8988      1.00000
    294       1.9595      1.00000
    295       4.3365      0.00000
    296       4.3703      0.00000
    297       4.7104      0.00000
    298       4.7724      0.00000
    299       4.8254      0.00000
    300       4.9845      0.00000
 spin component 2
 k-point     3 :       0.0000    0.3334    0.0000
  band No.  band energies     occupation
    289       1.5721      1.00000
    290       1.6151      1.00000
    291       1.6914      1.00000
    292       1.7982      1.00000
    293       1.9032      1.00000
    294       1.9470      1.00000
    295       4.3308      0.00000
    296       4.3664      0.00000
    297       4.7697      0.00000
    298       4.8233      0.00000
    299       4.8646      0.00000
    300       4.9708      0.00000
```

Pattern 3, reversed: 87 cycles, last rms(c) 0.0094, energy −539.0792 eV, root mean square force 0.483 eV/Å.

```
 spin component 2
 k-point     2 :       0.3334   -0.3333    0.3333
  band No.  band energies     occupation
    289       1.4244      1.00000
    290       1.5048      1.00000
    291       1.5982      1.00000
    292       1.6266      1.00000
    293       1.8334      1.00000
    294       1.9506      1.00000
    295       4.2893      0.00000
    296       4.3636      0.00000
    297       4.6277      0.00000
    298       4.7195      0.00000
    299       4.7791      0.00000
    300       4.9204      0.00000
 spin component 2
 k-point     3 :       0.0000    0.3334    0.0000
  band No.  band energies     occupation
    289       1.4262      1.00000
    290       1.5508      1.00000
    291       1.6018      1.00000
    292       1.6595      1.00000
    293       1.8328      1.00000
    294       1.9467      1.00000
    295       4.2881      0.00000
    296       4.3673      0.00000
    297       4.6418      0.00000
    298       4.7148      0.00000
    299       4.7775      0.00000
    300       4.9362      0.00000
```

| Pattern | Separation, forward (eV) | Reversed (eV) | Their mean (eV) | Less that at rest (meV) | Valence edge's shift (meV) | Conduction edge's shift (meV) |
| --- | --- | --- | --- | --- | --- | --- |
| 1 | 2.1842 | 2.4443 | 2.3142 | −238.0 | +199.3 | −38.7 |
| 2 | 2.0392 | 2.4973 | 2.2682 | −284.0 | +249.0 | −35.0 |
| 3 | 2.3891 | 2.3771 | 2.3831 | −169.1 | +159.9 | −9.3 |

The mean shift of the gap is −230.4 meV, with a standard error of 33.4 meV over the 3 patterns.

#### Main supercell at 600 K

Pattern 1, forward: 89 cycles, last rms(c) 0.0132, energy −536.1124 eV, root mean square force 0.783 eV/Å.

```
 spin component 2
 k-point     2 :       0.3334   -0.3333    0.3333
  band No.  band energies     occupation
    289       1.7278      1.00000
    290       1.7940      1.00000
    291       1.8790      1.00000
    292       1.9247      1.00000
    293       1.9711      1.00000
    294       2.2400      1.00000
    295       4.1405      0.00000
    296       4.2274      0.00000
    297       4.3440      0.00000
    298       4.4969      0.00000
    299       4.5460      0.00000
    300       4.7592      0.00000
 spin component 2
 k-point     3 :       0.0000    0.3334    0.0000
  band No.  band energies     occupation
    289       1.7198      1.00000
    290       1.8336      1.00000
    291       1.8827      1.00000
    292       1.9095      1.00000
    293       1.9917      1.00000
    294       2.2605      1.00000
    295       4.1363      0.00000
    296       4.2350      0.00000
    297       4.3568      0.00000
    298       4.4759      0.00000
    299       4.5781      0.00000
    300       4.9126      0.00000
```

Pattern 1, reversed: 54 cycles, last rms(c) 0.0083, energy −535.9094 eV, root mean square force 0.795 eV/Å.

```
 spin component 2
 k-point     2 :       0.3334   -0.3333    0.3333
  band No.  band energies     occupation
    289       1.4171      1.00000
    290       1.4596      1.00000
    291       1.5593      1.00000
    292       1.6368      1.00000
    293       1.7969      1.00000
    294       2.0860      1.00000
    295       4.1368      0.00000
    296       4.3827      0.00000
    297       4.4981      0.00000
    298       4.5444      0.00000
    299       4.6855      0.00000
    300       4.7654      0.00000
 spin component 2
 k-point     3 :       0.0000    0.3334    0.0000
  band No.  band energies     occupation
    289       1.4285      1.00000
    290       1.4625      1.00000
    291       1.5480      1.00000
    292       1.7064      1.00000
    293       1.7895      1.00000
    294       2.0871      1.00000
    295       4.1440      0.00000
    296       4.3806      0.00000
    297       4.4906      0.00000
    298       4.5675      0.00000
    299       4.7456      0.00000
    300       4.8110      0.00000
```

Pattern 2, forward: 80 cycles, last rms(c) 0.0050, energy −534.8336 eV, root mean square force 1.235 eV/Å.

```
 spin component 2
 k-point     2 :       0.3334   -0.3333    0.3333
  band No.  band energies     occupation
    289       1.6259      1.00000
    290       1.7104      1.00000
    291       1.8518      1.00000
    292       1.9148      1.00000
    293       2.3690      1.00000
    294       2.4285      1.00000
    295       4.1331      0.00000
    296       4.2567      0.00000
    297       4.4051      0.00000
    298       4.6547      0.00000
    299       4.6879      0.00000
    300       4.7886      0.00000
 spin component 2
 k-point     3 :       0.0000    0.3334    0.0000
  band No.  band energies     occupation
    289       1.6135      1.00000
    290       1.7289      1.00000
    291       1.8568      1.00000
    292       1.9154      1.00000
    293       2.3650      1.00000
    294       2.4342      1.00000
    295       4.1240      0.00000
    296       4.2589      0.00000
    297       4.4528      0.00000
    298       4.6371      0.00000
    299       4.6740      0.00000
    300       4.8084      0.00000
```

Pattern 2, reversed: 94 cycles, last rms(c) 0.0117, energy −536.9783 eV, root mean square force 0.621 eV/Å.

```
 spin component 2
 k-point     2 :       0.3334   -0.3333    0.3333
  band No.  band energies     occupation
    289       1.4842      1.00000
    290       1.5448      1.00000
    291       1.6211      1.00000
    292       1.7205      1.00000
    293       1.9505      1.00000
    294       2.0005      1.00000
    295       4.3077      0.00000
    296       4.3391      0.00000
    297       4.4497      0.00000
    298       4.4778      0.00000
    299       4.6264      0.00000
    300       4.6853      0.00000
 spin component 2
 k-point     3 :       0.0000    0.3334    0.0000
  band No.  band energies     occupation
    289       1.4773      1.00000
    290       1.5956      1.00000
    291       1.6331      1.00000
    292       1.7120      1.00000
    293       1.9606      1.00000
    294       2.0662      1.00000
    295       4.2876      0.00000
    296       4.4044      0.00000
    297       4.4528      0.00000
    298       4.5419      0.00000
    299       4.5695      0.00000
    300       4.6821      0.00000
```

Pattern 3, forward: 64 cycles, last rms(c) 0.0022, energy −535.5972 eV, root mean square force 0.952 eV/Å.

```
 spin component 2
 k-point     2 :       0.3334   -0.3333    0.3333
  band No.  band energies     occupation
    289       1.6271      1.00000
    290       1.6848      1.00000
    291       1.7318      1.00000
    292       1.8910      1.00000
    293       2.0845      1.00000
    294       2.1817      1.00000
    295       4.2956      0.00000
    296       4.3206      0.00000
    297       4.5409      0.00000
    298       4.7099      0.00000
    299       4.8041      0.00000
    300       4.9404      0.00000
 spin component 2
 k-point     3 :       0.0000    0.3334    0.0000
  band No.  band energies     occupation
    289       1.6828      1.00000
    290       1.7139      1.00000
    291       1.7504      1.00000
    292       1.9339      1.00000
    293       2.0691      1.00000
    294       2.1765      1.00000
    295       4.2850      0.00000
    296       4.3296      0.00000
    297       4.6812      0.00000
    298       4.7252      0.00000
    299       4.7768      0.00000
    300       4.8995      0.00000
```

Pattern 3, reversed: 63 cycles, last rms(c) 0.0052, energy −536.4310 eV, root mean square force 0.731 eV/Å.

```
 spin component 2
 k-point     2 :       0.3334   -0.3333    0.3333
  band No.  band energies     occupation
    289       1.5072      1.00000
    290       1.5902      1.00000
    291       1.6737      1.00000
    292       1.7945      1.00000
    293       1.9395      1.00000
    294       2.0550      1.00000
    295       4.2523      0.00000
    296       4.3719      0.00000
    297       4.5557      0.00000
    298       4.6352      0.00000
    299       4.7028      0.00000
    300       4.8199      0.00000
 spin component 2
 k-point     3 :       0.0000    0.3334    0.0000
  band No.  band energies     occupation
    289       1.5027      1.00000
    290       1.6316      1.00000
    291       1.6989      1.00000
    292       1.7847      1.00000
    293       1.9468      1.00000
    294       2.0543      1.00000
    295       4.2519      0.00000
    296       4.3807      0.00000
    297       4.5627      0.00000
    298       4.6088      0.00000
    299       4.7213      0.00000
    300       4.8592      0.00000
```

| Pattern | Separation, forward (eV) | Reversed (eV) | Their mean (eV) | Less that at rest (meV) | Valence edge's shift (meV) | Conduction edge's shift (meV) |
| --- | --- | --- | --- | --- | --- | --- |
| 1 | 1.9457 | 2.1763 | 2.0610 | −491.2 | +367.8 | −123.4 |
| 2 | 1.7629 | 2.3455 | 2.0542 | −498.0 | +419.3 | −78.7 |
| 3 | 2.1256 | 2.2613 | 2.1934 | −358.8 | +323.2 | −35.6 |

The mean shift of the gap is −449.3 meV, with a standard error of 45.3 meV over the 3 patterns.

### The small supercell, of 30 atoms

At rest its 294 electrons fill 147 and 147 bands in the two spins. VASP's settings, its cycles and its levels round the gap were:

```
ENCUT = 500
EDIFF = 9e-06
NBANDS = 174
ISMEAR = 0
SIGMA = 0.02
ISPIN = 2
NUPDOWN = 0
LDAU = True
LDAUL = -1 2 -1
LDAUU = 0.0 2.4 0.0
METAGGA = R2SCAN
LUSE_VDW = True
BPARAM = 11.95
CPARAM = 0.0093
ISYM = -1
```

```
       N       E                     dE             d eps       ncg     rms          rms(c)
DAV:   1     0.456434821547E+04    0.45643E+04   -0.12959E+05  2752   0.212E+03
DAV:   2     0.620087352697E+03   -0.39443E+04   -0.37607E+04  3232   0.779E+02
DAV:   3    -0.194615068671E+03   -0.81470E+03   -0.76755E+03  3776   0.453E+02
DAV:   4    -0.336162325175E+03   -0.14155E+03   -0.13699E+03  4208   0.208E+02
DAV:   5    -0.352475927900E+03   -0.16314E+02   -0.15911E+02  3936   0.596E+01
DAV:   6    -0.354975758731E+03   -0.24998E+01   -0.24428E+01  4208   0.249E+01    0.437E+01
DAV:   7    -0.269041331577E+03    0.85934E+02   -0.13606E+02  3584   0.166E+02    0.342E+01
DAV:   8    -0.267578776246E+03    0.14626E+01   -0.23081E+01  3768   0.107E+02    0.133E+01
DAV:   9    -0.269004603691E+03   -0.14258E+01   -0.38873E+00  4080   0.190E+01    0.109E+01
DAV:  10    -0.269893753479E+03   -0.88915E+00   -0.52664E+00  3904   0.403E+01    0.500E+00
DAV:  11    -0.270444290898E+03   -0.55054E+00   -0.15637E+00  3736   0.131E+01    0.427E+00
DAV:  12    -0.270610755130E+03   -0.16646E+00   -0.32170E-01  4144   0.848E+00    0.368E+00
DAV:  13    -0.270698529801E+03   -0.87775E-01   -0.91619E-02  4144   0.533E+00    0.346E+00
DAV:  14    -0.270732260729E+03   -0.33731E-01   -0.81467E-02  4208   0.355E+00    0.295E+00
DAV:  15    -0.270759729645E+03   -0.27469E-01   -0.93459E-02  4112   0.556E+00    0.121E+00
DAV:  16    -0.270789235452E+03   -0.29506E-01   -0.52547E-02  3976   0.390E+00    0.984E-01
DAV:  17    -0.270796410268E+03   -0.71748E-02   -0.22864E-02  4216   0.158E+00    0.132E+00
DAV:  18    -0.270787337570E+03    0.90727E-02   -0.12015E-02  4152   0.193E+00    0.248E+00
DAV:  19    -0.270802831571E+03   -0.15494E-01   -0.16132E-02  3944   0.291E+00    0.178E+00
DAV:  20    -0.270806231297E+03   -0.33997E-02   -0.85943E-03  4184   0.758E-01    0.186E+00
DAV:  21    -0.270805983002E+03    0.24829E-03   -0.27401E-03  3992   0.223E-01    0.214E+00
DAV:  22    -0.270806909972E+03   -0.92697E-03   -0.13109E-03  3520   0.298E-01    0.225E+00
DAV:  23    -0.270813528994E+03   -0.66190E-02   -0.83842E-03  3904   0.218E+00    0.132E+00
DAV:  24    -0.270817456578E+03   -0.39276E-02   -0.11777E-02  3752   0.213E+00    0.381E-01
DAV:  25    -0.270819059391E+03   -0.16028E-02   -0.58691E-03  4112   0.164E+00    0.505E-01
DAV:  26    -0.270819948876E+03   -0.88948E-03   -0.15142E-03  3888   0.427E-01    0.210E-01
DAV:  27    -0.270821070101E+03   -0.11212E-02   -0.13150E-03  3576   0.852E-01    0.215E-01
DAV:  28    -0.270821968489E+03   -0.89839E-03   -0.19812E-03  3592   0.945E-01    0.309E-01
DAV:  29    -0.270822731335E+03   -0.76285E-03   -0.57588E-04  3216   0.404E-01    0.165E-01
DAV:  30    -0.270823224338E+03   -0.49300E-03   -0.34470E-04  3016   0.360E-01    0.113E-01
DAV:  31    -0.270823846472E+03   -0.62213E-03   -0.70987E-04  3152   0.650E-01    0.102E-01
DAV:  32    -0.270824355070E+03   -0.50860E-03   -0.34303E-04  2824   0.390E-01    0.876E-02
DAV:  33    -0.270824879650E+03   -0.52458E-03   -0.78555E-04  3112   0.676E-01    0.844E-02
DAV:  34    -0.270825414404E+03   -0.53475E-03   -0.15661E-03  3248   0.945E-01    0.800E-02
DAV:  35    -0.270825969297E+03   -0.55489E-03   -0.63693E-04  3296   0.436E-01    0.108E-01
DAV:  36    -0.270826142574E+03   -0.17328E-03   -0.57267E-05  2256   0.175E-01    0.987E-02
DAV:  37    -0.270826239733E+03   -0.97158E-04   -0.11521E-04  2296   0.248E-01    0.556E-02
DAV:  38    -0.270826547996E+03   -0.30826E-03   -0.69491E-04  3088   0.539E-01    0.595E-02
DAV:  39    -0.270826736918E+03   -0.18892E-03   -0.12054E-04  2248   0.208E-01    0.554E-02
DAV:  40    -0.270826937330E+03   -0.20041E-03   -0.18688E-04  2248   0.307E-01    0.591E-02
DAV:  41    -0.270827247969E+03   -0.31064E-03   -0.11397E-03  3144   0.691E-01    0.574E-02
DAV:  42    -0.270827472738E+03   -0.22477E-03   -0.17412E-04  2640   0.143E-01    0.494E-02
DAV:  43    -0.270827658959E+03   -0.18622E-03   -0.24226E-04  2472   0.343E-01    0.508E-02
DAV:  44    -0.270827876897E+03   -0.21794E-03   -0.36759E-03  3232   0.138E+00    0.737E-02
DAV:  45    -0.270828555817E+03   -0.67892E-03   -0.67235E-04  3440   0.163E-01    0.511E-02
DAV:  46    -0.270828825718E+03   -0.26990E-03   -0.11058E-03  2944   0.762E-01    0.567E-02
DAV:  47    -0.270828927166E+03   -0.10145E-03   -0.38603E-03  3320   0.139E+00    0.904E-02
DAV:  48    -0.270829443819E+03   -0.51665E-03   -0.42903E-03  3400   0.137E+00    0.820E-02
DAV:  49    -0.270830068233E+03   -0.62441E-03   -0.24642E-03  3304   0.114E+00    0.774E-02
DAV:  50    -0.270830774074E+03   -0.70584E-03   -0.43732E-04  3080   0.205E-01    0.532E-02
DAV:  51    -0.270829264079E+03    0.15100E-02   -0.93920E-03  3344   0.236E+00    0.115E-01
DAV:  52    -0.270831422695E+03   -0.21586E-02   -0.14388E-03  3224   0.312E-01    0.580E-02
DAV:  53    -0.270831555574E+03   -0.13288E-03   -0.14430E-04  2328   0.298E-01    0.522E-02
DAV:  54    -0.270831383436E+03    0.17214E-03   -0.24335E-03  3216   0.116E+00    0.700E-02
DAV:  55    -0.270831928044E+03   -0.54461E-03   -0.46461E-04  2976   0.300E-01    0.365E-02
DAV:  56    -0.270831975508E+03   -0.47464E-04   -0.14703E-04  2328   0.327E-01    0.399E-02
DAV:  57    -0.270831992258E+03   -0.16749E-04   -0.28960E-05  1832   0.152E-01    0.332E-02
DAV:  58    -0.270831991238E+03    0.10195E-05   -0.12931E-05  1544   0.346E-02
   1 F= -.27083199E+03 E0= -.27083199E+03  d E =-.387358E-29  mag=     0.0000
```

```
 spin component 2
 k-point     2 :      -0.3333    0.3333    0.0000
  band No.  band energies     occupation
    142       1.2192      1.00000
    143       1.2677      1.00000
    144       1.3049      1.00000
    145       1.4236      1.00000
    146       1.5463      1.00000
    147       1.7922      1.00000
    148       4.3633      0.00000
    149       4.7748      0.00000
    150       4.9696      0.00000
    151       5.0660      0.00000
    152       5.1751      0.00000
    153       5.4815      0.00000
 spin component 2
 k-point     3 :      -0.3333   -0.3333    0.3333
  band No.  band energies     occupation
    142       1.2181      1.00000
    143       1.2576      1.00000
    144       1.3710      1.00000
    145       1.4344      1.00000
    146       1.6338      1.00000
    147       1.7715      1.00000
    148       4.3445      0.00000
    149       4.8288      0.00000
    150       4.9767      0.00000
    151       5.0862      0.00000
    152       5.1959      0.00000
    153       5.4396      0.00000
```

In the supercell's zone the valence edge lies at (−0.333, 0.333, 0) in spin 2, and the conduction edge at (−0.333, −0.333, 0.333) in spin 2. The gap at rest is 4.3445 − 1.7922 = 2.5523 eV, the energy is −270.8320 eV, and the root mean square force 0.037 eV/Å.

Vibrations mix levels that are closer than a phonon's energy, which here reaches 52 meV. So each edge is followed as the mean of a group of levels, cut off at the widest spacing that starts within 52 meV of the edge and ends beyond 35 meV. That is one level for the valence edge, at 1.7922 eV, and one level for the conduction edge, at 4.3445 eV. Their separation at rest is 2.5523 eV, and its change is taken as the gap's shift.

Of this supercell's 5 runs that are shown, 2 met the energy's test with the density's residual, rms(c), still above 0.01, and were started once more from the orbitals reached. A second start is kept if it converges to an energy no more than 1 meV above the first's, as 2 did. Its results are then the ones shown, with both starts' cycles counted.

#### Small supercell at 300 K

Pattern 1, forward: 64 cycles, last rms(c) 0.0065, energy −269.5241 eV, root mean square force 0.499 eV/Å.

```
 spin component 2
 k-point     2 :      -0.3333    0.3333    0.0000
  band No.  band energies     occupation
    142       1.3192      1.00000
    143       1.3571      1.00000
    144       1.5011      1.00000
    145       1.5863      1.00000
    146       1.6603      1.00000
    147       1.8446      1.00000
    148       4.3238      0.00000
    149       4.7410      0.00000
    150       4.9108      0.00000
    151       5.0607      0.00000
    152       5.1683      0.00000
    153       5.4080      0.00000
 spin component 2
 k-point     3 :      -0.3333   -0.3333    0.3333
  band No.  band energies     occupation
    142       1.2795      1.00000
    143       1.3728      1.00000
    144       1.5133      1.00000
    145       1.6354      1.00000
    146       1.6787      1.00000
    147       1.8738      1.00000
    148       4.3158      0.00000
    149       4.7933      0.00000
    150       4.9401      0.00000
    151       4.9924      0.00000
    152       5.1834      0.00000
    153       5.3790      0.00000
```

Pattern 1, reversed: 14 cycles, last rms(c) 0.0092, energy −269.4538 eV, root mean square force 0.522 eV/Å.

```
 spin component 2
 k-point     2 :      -0.3333    0.3333    0.0000
  band No.  band energies     occupation
    142       1.2085      1.00000
    143       1.2714      1.00000
    144       1.4344      1.00000
    145       1.5743      1.00000
    146       1.7709      1.00000
    147       2.1695      1.00000
    148       4.2738      0.00000
    149       4.4890      0.00000
    150       4.7390      0.00000
    151       5.0090      0.00000
    152       5.0238      0.00000
    153       5.2597      0.00000
 spin component 2
 k-point     3 :      -0.3333   -0.3333    0.3333
  band No.  band energies     occupation
    142       1.2350      1.00000
    143       1.3162      1.00000
    144       1.4287      1.00000
    145       1.6429      1.00000
    146       1.7782      1.00000
    147       2.1533      1.00000
    148       4.2097      0.00000
    149       4.5682      0.00000
    150       4.7894      0.00000
    151       4.9855      0.00000
    152       5.1189      0.00000
    153       5.2034      0.00000
```

Pattern 2, forward: 102 cycles, last rms(c) 0.0325, energy −269.2788 eV, root mean square force 0.449 eV/Å.

```
 spin component 2
 k-point     2 :      -0.3333    0.3333    0.0000
  band No.  band energies     occupation
    142       1.3711      1.00000
    143       1.4359      1.00000
    144       1.4609      1.00000
    145       1.5416      1.00000
    146       1.7071      1.00000
    147       1.9692      1.00000
    148       3.6386      0.00000
    149       3.8648      0.00000
    150       4.8756      0.00000
    151       4.9719      0.00000
    152       5.2669      0.00000
    153       5.6625      0.00000
 spin component 2
 k-point     3 :      -0.3333   -0.3333    0.3333
  band No.  band energies     occupation
    142       1.3936      1.00000
    143       1.4254      1.00000
    144       1.4796      1.00000
    145       1.5125      1.00000
    146       1.7243      1.00000
    147       1.9605      1.00000
    148       3.6402      0.00000
    149       3.8678      0.00000
    150       4.9000      0.00000
    151       4.9626      0.00000
    152       5.3309      0.00000
    153       5.6236      0.00000
```

Pattern 2, reversed: 73 cycles, last rms(c) 0.0041, energy −269.5945 eV, root mean square force 0.473 eV/Å.

```
 spin component 2
 k-point     2 :      -0.3333    0.3333    0.0000
  band No.  band energies     occupation
    142       1.1234      1.00000
    143       1.2497      1.00000
    144       1.3105      1.00000
    145       1.4708      1.00000
    146       1.5933      1.00000
    147       1.8057      1.00000
    148       4.5406      0.00000
    149       4.6737      0.00000
    150       4.8332      0.00000
    151       5.0940      0.00000
    152       5.2707      0.00000
    153       5.5274      0.00000
 spin component 2
 k-point     3 :      -0.3333   -0.3333    0.3333
  band No.  band energies     occupation
    142       1.1344      1.00000
    143       1.1951      1.00000
    144       1.3527      1.00000
    145       1.5162      1.00000
    146       1.7035      1.00000
    147       1.7874      1.00000
    148       4.4489      0.00000
    149       4.7265      0.00000
    150       4.9194      0.00000
    151       5.0908      0.00000
    152       5.2343      0.00000
    153       5.4219      0.00000
```

| Pattern | Separation, forward (eV) | Reversed (eV) | Their mean (eV) | Less that at rest (meV) | Valence edge's shift (meV) | Conduction edge's shift (meV) |
| --- | --- | --- | --- | --- | --- | --- |
| 1 | 2.4712 | 2.0402 | 2.2557 | −296.6 | +214.8 | −81.7 |
| 2 | 1.6710 | 2.6432 | 2.1571 | −395.2 | +95.3 | −299.9 |

The mean shift of the gap is −345.9 meV, with a standard error of 49.3 meV over the 2 patterns.

### Wider groups of levels

Displacements also make the edge's levels repel those a little further out. That narrows the gap in the real crystal too, but a supercell holds only a few of those levels, and one that happens to lie close can push far too hard. In a flat band the outermost level is also just that of the site which the displacements favour most. The mean of a wider group, cut off at the widest spacing between 0.15 and 0.35 eV from the edge, has none of these effects among its own levels, real or not, though it keeps those with deeper ones, and may take in other bands that move differently. Its difference from the edge's own shift is counted as an error. In the main supercell the wide groups have 2 and 2 of the valence and conduction levels, whose means lie 2.5828 eV apart at rest. In the small supercell the wide groups have 1 and 1 of the valence and conduction levels, whose means lie 2.5523 eV apart at rest.

| Supercell | T (K) | Pattern | Separation, forward (eV) | Reversed (eV) | Their mean less that at rest (meV) |
| --- | --- | --- | --- | --- | --- |
| Main | 0 | 1 | 2.3759 | 2.6464 | −71.6 |
| Main | 0 | 2 | 2.3428 | 2.6036 | −109.5 |
| Main | 0 | 3 | 2.5572 | 2.5037 | −52.3 |
| Main | 300 | 1 | 2.2873 | 2.5219 | −178.2 |
| Main | 300 | 2 | 2.0761 | 2.5268 | −281.3 |
| Main | 300 | 3 | 2.4194 | 2.4357 | −155.2 |
| Main | 600 | 1 | 2.0801 | 2.3209 | −382.3 |
| Main | 600 | 2 | 1.7927 | 2.3705 | −501.2 |
| Main | 600 | 3 | 2.1742 | 2.3190 | −336.1 |
| Small | 300 | 1 | 2.4712 | 2.0402 | −296.6 |
| Small | 300 | 2 | 1.6710 | 2.6432 | −395.2 |

### The amplitudes against DFT's forces

The displaced supercells also test the amplitudes. DFT's forces F do the work W = −F·u against the displacements u, which for harmonic motion is twice the energy E above rest. So 2E − W/2 is the quadratic part of DFT's energy, which should equal the potential's harmonic energy, and W/2 − E is the quartic part.

| T (K) | Pattern | Potential's harmonic energy (eV) | E, mean of the pair (eV) | W, mean of the pair (eV) | Quadratic part (eV) | Quartic part (eV) |
| --- | --- | --- | --- | --- | --- | --- |
| 0 | 1 | 0.934 | 1.043 | 2.001 | 1.086 | −0.043 |
| 0 | 2 | 0.934 | 0.994 | 1.976 | 0.999 | −0.006 |
| 0 | 3 | 0.934 | 0.938 | 1.873 | 0.939 | −0.001 |
| 300 | 1 | 2.451 | 2.824 | 5.921 | 2.688 | 0.136 |
| 300 | 2 | 2.451 | 2.843 | 6.063 | 2.655 | 0.188 |
| 300 | 3 | 2.451 | 2.769 | 5.902 | 2.586 | 0.182 |
| 600 | 1 | 4.659 | 5.686 | 12.227 | 5.258 | 0.428 |
| 600 | 2 | 4.659 | 5.791 | 12.875 | 5.144 | 0.647 |
| 600 | 3 | 4.659 | 5.683 | 12.902 | 4.914 | 0.768 |

The mean work over twice the potential's mean harmonic energy is r = 1.044 at 0 K, r = 1.216 at 300 K and r = 1.360 at 600 K. A ratio above 1, from either part, means that DFT's own amplitudes would be smaller. Their squares, and with them the shift, go as 1/√r at 0 K and nearer to 1/r when warm.

### Polar waves longer than the supercell

A periodic supercell holds no wave longer than itself, and so misses the long-range field of those longitudinal optical phonons, which binds a free electron and a free hole. That part is added by Fröhlich's model, to lowest order, over a sphere of wave vectors with the volume of the supercell's zone. Its radius is q = (6π²/1447)^(1/3) = 0.3446 Å⁻¹. A phonon of energy ħω and strength s moves an edge of mass m into the gap by s (e²k/π) [(n + 1) arctan(q/k) + (n/2) ln|(q − k)/(q + k)|], where k = √(2mω/ħ), n is its Bose occupation and e² = 14.400 eV Å. The second term, for absorption, works against the first, so this part need not grow on warming. Its singularity at q = k is rounded off over a tenth of k.

The phonons and strengths are the poles of the inverse of the direction-averaged permittivity, from this polymorph's Born charges, modes at Γ and electronic permittivity, ε∞ = 3.846. Those three are taken from the calculation of the permittivity and Born charges, by perturbation theory and finite displacements. Poles with strengths under 0.0001 are left out. The rest add up to 0.1717, and all together would give 1/ε∞ less the inverse of the static permittivity. The bands' curvatures are second differences of VASP's r²SCAN levels in the relaxed structure, at each edge and 0.05 Å⁻¹ to either side of it:

| Inverse mass (1/mₑ) | Along x | Along y | Along z |
| --- | --- | --- | --- |
| Holes | 0.084 | 0.157 | 0.115 |
| Electrons | 0.010 | 0.042 | 0.094 |

The masses are the inverses of these, and are capped at 50 electron masses. An inverse mass under 0.1 means that the level moves by under 1 meV over that step, or the wrong way, so it shows little more than that the band is flat there. The formula is averaged over 400 directions d, along each of which the inverse mass is the sum of d²/m over x, y and z. Those masses are from a run without a U that started from parallel spins, and the permittivity has its own calculation's spin order and U, so they need not be of the supercell's electronic state.

| Phonon (meV) | Strength s | Hole at 0 K (meV) | Electron at 0 K (meV) | Hole at 300 K (meV) | Electron at 300 K (meV) | Hole at 600 K (meV) | Electron at 600 K (meV) |
| --- | --- | --- | --- | --- | --- | --- | --- |
| 3.14 | 0.0039 | 2.0 | 2.9 | 14.6 | 17.0 | 28.1 | 31.9 |
| 4.14 | 0.0051 | 2.9 | 4.1 | 16.1 | 17.3 | 30.3 | 31.5 |
| 4.97 | 0.0025 | 1.5 | 2.1 | 6.9 | 6.9 | 12.8 | 12.3 |
| 5.54 | 0.0030 | 1.9 | 2.6 | 7.8 | 7.4 | 14.3 | 12.8 |
| 5.74 | 0.0007 | 0.5 | 0.6 | 1.8 | 1.7 | 3.3 | 2.9 |
| 6.22 | 0.0041 | 2.7 | 3.7 | 9.9 | 9.0 | 18.0 | 14.9 |
| 6.43 | 0.0014 | 0.9 | 1.3 | 3.3 | 2.9 | 5.9 | 4.7 |
| 6.85 | 0.0010 | 0.7 | 0.9 | 2.2 | 1.9 | 4.0 | 3.1 |
| 7.44 | 0.0004 | 0.3 | 0.4 | 0.9 | 0.7 | 1.6 | 1.1 |
| 7.58 | 0.0009 | 0.7 | 0.9 | 2.0 | 1.6 | 3.5 | 2.4 |
| 7.77 | 0.0035 | 2.5 | 3.4 | 7.3 | 5.7 | 12.8 | 8.4 |
| 8.68 | 0.0041 | 3.1 | 4.1 | 8.0 | 5.7 | 13.8 | 7.6 |
| 9.00 | 0.0001 | 0.1 | 0.1 | 0.2 | 0.2 | 0.4 | 0.2 |
| 9.51 | 0.0003 | 0.2 | 0.3 | 0.5 | 0.3 | 0.8 | 0.4 |
| 9.77 | 0.0005 | 0.4 | 0.5 | 0.9 | 0.6 | 1.6 | 0.7 |
| 9.93 | 0.0003 | 0.3 | 0.3 | 0.6 | 0.4 | 1.0 | 0.4 |
| 10.08 | 0.0008 | 0.7 | 0.8 | 1.5 | 0.9 | 2.4 | 1.0 |
| 10.39 | 0.0003 | 0.2 | 0.3 | 0.5 | 0.3 | 0.8 | 0.3 |
| 10.59 | 0.0026 | 2.1 | 2.7 | 4.4 | 2.6 | 7.4 | 2.5 |
| 11.12 | 0.0008 | 0.6 | 0.8 | 1.3 | 0.7 | 2.1 | 0.6 |
| 11.48 | 0.0009 | 0.8 | 1.0 | 1.6 | 0.9 | 2.5 | 0.7 |
| 11.87 | 0.0016 | 1.4 | 1.8 | 2.6 | 1.4 | 4.2 | 1.0 |
| 12.30 | 0.0001 | 0.1 | 0.1 | 0.2 | 0.1 | 0.3 | 0.1 |
| 12.45 | 0.0009 | 0.7 | 1.0 | 1.4 | 0.7 | 2.2 | 0.4 |
| 12.79 | 0.0003 | 0.3 | 0.3 | 0.5 | 0.2 | 0.7 | 0.1 |
| 13.09 | 0.0004 | 0.3 | 0.4 | 0.6 | 0.3 | 0.9 | 0.1 |
| 13.36 | 0.0009 | 0.8 | 1.0 | 1.3 | 0.7 | 2.1 | 0.2 |
| 13.70 | 0.0001 | 0.1 | 0.1 | 0.2 | 0.1 | 0.3 | 0.0 |
| 14.09 | 0.0018 | 1.6 | 2.0 | 2.6 | 1.3 | 4.0 | 0.3 |
| 14.35 | 0.0009 | 0.8 | 1.0 | 1.3 | 0.6 | 2.0 | 0.1 |
| 14.55 | 0.0004 | 0.4 | 0.5 | 0.6 | 0.3 | 1.0 | 0.0 |
| 15.04 | 0.0035 | 3.1 | 4.0 | 4.9 | 2.3 | 7.3 | 0.2 |
| 15.36 | 0.0005 | 0.4 | 0.5 | 0.6 | 0.3 | 0.9 | 0.0 |
| 15.50 | 0.0020 | 1.8 | 2.3 | 2.8 | 1.3 | 4.1 | 0.0 |
| 15.99 | 0.0015 | 1.4 | 1.8 | 2.1 | 1.0 | 3.0 | −0.1 |
| 16.15 | 0.0005 | 0.4 | 0.5 | 0.6 | 0.3 | 0.9 | 0.0 |
| 16.45 | 0.0004 | 0.4 | 0.5 | 0.6 | 0.3 | 0.9 | 0.0 |
| 16.94 | 0.0044 | 4.2 | 5.2 | 5.9 | 2.9 | 8.3 | −0.4 |
| 17.49 | 0.0006 | 0.5 | 0.7 | 0.7 | 0.4 | 1.0 | −0.1 |
| 17.57 | 0.0005 | 0.5 | 0.6 | 0.6 | 0.3 | 0.9 | −0.1 |
| 18.05 | 0.0004 | 0.4 | 0.5 | 0.5 | 0.3 | 0.7 | −0.1 |
| 18.38 | 0.0002 | 0.2 | 0.3 | 0.3 | 0.1 | 0.4 | 0.0 |
| 18.57 | 0.0016 | 1.6 | 2.0 | 2.1 | 1.1 | 2.8 | −0.2 |
| 18.81 | 0.0013 | 1.3 | 1.5 | 1.6 | 0.8 | 2.2 | −0.2 |
| 19.29 | 0.0022 | 2.2 | 2.7 | 2.8 | 1.5 | 3.6 | −0.3 |
| 19.97 | 0.0004 | 0.4 | 0.5 | 0.5 | 0.3 | 0.6 | 0.0 |
| 20.33 | 0.0001 | 0.1 | 0.1 | 0.1 | 0.1 | 0.2 | 0.0 |
| 20.71 | 0.0010 | 1.0 | 1.2 | 1.2 | 0.7 | 1.5 | −0.1 |
| 20.88 | 0.0004 | 0.4 | 0.5 | 0.5 | 0.3 | 0.6 | 0.0 |
| 22.02 | 0.0003 | 0.3 | 0.4 | 0.3 | 0.2 | 0.4 | 0.0 |
| 22.29 | 0.0007 | 0.7 | 0.9 | 0.8 | 0.5 | 1.0 | 0.0 |
| 22.65 | 0.0006 | 0.6 | 0.7 | 0.7 | 0.4 | 0.8 | 0.0 |
| 23.01 | 0.0009 | 1.0 | 1.2 | 1.1 | 0.7 | 1.3 | 0.0 |
| 23.37 | 0.0022 | 2.3 | 2.8 | 2.6 | 1.7 | 3.0 | 0.0 |
| 23.83 | 0.0008 | 0.8 | 1.0 | 0.9 | 0.6 | 1.1 | 0.0 |
| 24.68 | 0.0032 | 3.4 | 4.0 | 3.6 | 2.6 | 4.1 | 0.3 |
| 25.19 | 0.0025 | 2.6 | 3.1 | 2.8 | 2.0 | 3.1 | 0.3 |
| 25.82 | 0.0014 | 1.4 | 1.7 | 1.5 | 1.1 | 1.6 | 0.2 |
| 26.31 | 0.0003 | 0.3 | 0.3 | 0.3 | 0.2 | 0.3 | 0.0 |
| 26.43 | 0.0008 | 0.9 | 1.1 | 0.9 | 0.7 | 1.0 | 0.1 |
| 27.70 | 0.0027 | 2.9 | 3.4 | 2.9 | 2.4 | 3.0 | 0.6 |
| 28.30 | 0.0036 | 3.9 | 4.7 | 3.9 | 3.3 | 3.9 | 1.0 |
| 28.85 | 0.0006 | 0.6 | 0.7 | 0.6 | 0.5 | 0.6 | 0.2 |
| 29.77 | 0.0038 | 4.2 | 4.9 | 4.1 | 3.6 | 3.9 | 1.3 |
| 30.59 | 0.0043 | 4.7 | 5.6 | 4.5 | 4.2 | 4.2 | 1.6 |
| 31.35 | 0.0078 | 8.6 | 10.1 | 8.2 | 7.7 | 7.4 | 3.2 |
| 32.74 | 0.0037 | 4.2 | 4.9 | 3.9 | 3.8 | 3.3 | 1.8 |
| 33.64 | 0.0025 | 2.8 | 3.3 | 2.6 | 2.6 | 2.2 | 1.3 |
| 34.86 | 0.0052 | 5.9 | 6.9 | 5.4 | 5.6 | 4.3 | 3.0 |
| 35.07 | 0.0027 | 3.1 | 3.6 | 2.8 | 2.9 | 2.2 | 1.6 |
| 35.72 | 0.0032 | 3.7 | 4.3 | 3.3 | 3.5 | 2.6 | 2.0 |
| 36.66 | 0.0072 | 8.3 | 9.6 | 7.4 | 8.0 | 5.6 | 4.7 |
| 37.38 | 0.0038 | 4.4 | 5.1 | 3.9 | 4.3 | 2.9 | 2.6 |
| 39.59 | 0.0001 | 0.2 | 0.2 | 0.1 | 0.2 | 0.1 | 0.1 |
| 40.01 | 0.0009 | 1.1 | 1.2 | 0.9 | 1.1 | 0.6 | 0.7 |
| 41.06 | 0.0002 | 0.2 | 0.2 | 0.2 | 0.2 | 0.1 | 0.1 |
| 41.81 | 0.0001 | 0.1 | 0.1 | 0.1 | 0.1 | 0.1 | 0.1 |
| 42.32 | 0.0079 | 9.4 | 10.8 | 8.2 | 9.6 | 5.3 | 6.9 |
| 44.24 | 0.0069 | 8.2 | 9.4 | 7.1 | 8.5 | 4.5 | 6.4 |
| 45.72 | 0.0026 | 3.1 | 3.5 | 2.7 | 3.2 | 1.7 | 2.5 |
| 46.19 | 0.0045 | 5.5 | 6.2 | 4.7 | 5.7 | 2.9 | 4.4 |
| 49.04 | 0.0129 | 15.8 | 17.9 | 13.7 | 16.7 | 8.5 | 13.6 |
| 51.81 | 0.0052 | 6.4 | 7.2 | 5.6 | 6.8 | 3.5 | 5.7 |
| Sum | 0.1717 | 173.1 | 208.4 | 244.3 | 219.8 | 315.8 | 207.7 |

Both edges move into the gap, so its shift is minus their sum. A band isn't parabolic over the whole sphere, so the sum is repeated with every mass halved and doubled, and the larger change is its error bar.

| T (K) | Shift of the gap (meV) | With the masses halved | Doubled | Error bar |
| --- | --- | --- | --- | --- |
| 0 | −381.5 | −323.2 | −432.3 | 58.3 |
| 300 | −464.2 | −468.1 | −412.0 | 52.1 |
| 600 | −523.6 | −630.3 | −343.3 | 180.3 |

Fröhlich's coupling constant, the sum of s e²k/2ħω averaged over directions, is 13.69 for holes and 21.68 for electrons with these masses. Thermally averaged masses and one effective phonon would give other constants.

### Thermal expansion

The gap's change with volume hasn't been calculated, so the shifts are at a fixed lattice.

### Error bars and the sum

The sampling error is the standard error over the patterns. The error from the choice of levels is the difference from the wide groups' mean shifts, of −77.8 meV at 0 K, −204.9 meV at 300 K and −406.5 meV at 600 K. The error from the size is the difference between the two supercells' wide groups at 300 K, |−204.9 − (−345.9)| = 141.0 meV, or that difference's standard error of 62.7 meV if it is more. It includes the smaller supercell's sampling noise and its coarser sum over the electrons' wave vectors, and tests no direction in which the two are equally long. At another temperature it is multiplied by the ratio of the wide groups' shifts, capped at 2. The error from the amplitudes is the shift times |1/√r − 1| at 0 K, and times |1/r − 1| above.

| T (K) | Sampling (meV) | Choice of levels (meV) | Supercell's size, by the wider groups (meV) | Amplitudes (meV) | In quadrature (meV) | DFT's restoring work over the harmonic one |
| --- | --- | --- | --- | --- | --- | --- |
| 0 | 16.5 | 16.5 | 53.5 | 2.0 | 58.4 | 1.04 |
| 300 | 33.4 | 25.5 | 141.0 | 41.0 | 152.7 | 1.22 |
| 600 | 45.3 | 42.8 | 279.8 | 118.8 | 310.3 | 1.36 |

The parts add up as follows, and their bars in quadrature.

| T (K) | In the supercell (meV) | By longer polar waves (meV) | In all (meV) | In all, as a share of the gap at rest (%) |
| --- | --- | --- | --- | --- |
| 0 | −94 ± 58 | −382 ± 58 | −476 ± 83 | −18.7 ± 3.3 |
| 300 | −230 ± 153 | −464 ± 52 | −694 ± 161 | −27.3 ± 6.3 |
| 600 | −449 ± 310 | −524 ± 180 | −973 ± 359 | −38.2 ± 14.1 |

Between 300 and 600 K the slope is (−973 − (−694))/300 = −0.930 meV/K. The patterns' own slopes in the supercell are −0.844, −0.713 and −0.632 meV/K, with a standard error of 0.062. The errors from the levels, the size and the amplitudes change between those temperatures by 0.058, 0.463 and 0.259 meV/K, and all four in quadrature give ±0.537 meV/K.

If one phonon of energy E did it all, the supercell's shift would be A coth(E/2kT). A least-squares fit to the three temperatures gives A = −93.6 meV and E = 21.9 meV, and misses by at most 3.3 meV. Fitted one at a time, the patterns give 17.8, 27.3 and 20.5 meV, a standard error of 2.8. Fitted in the same way, the wider groups of levels give 19.9. The supercell's mean phonon has 21.1 meV.

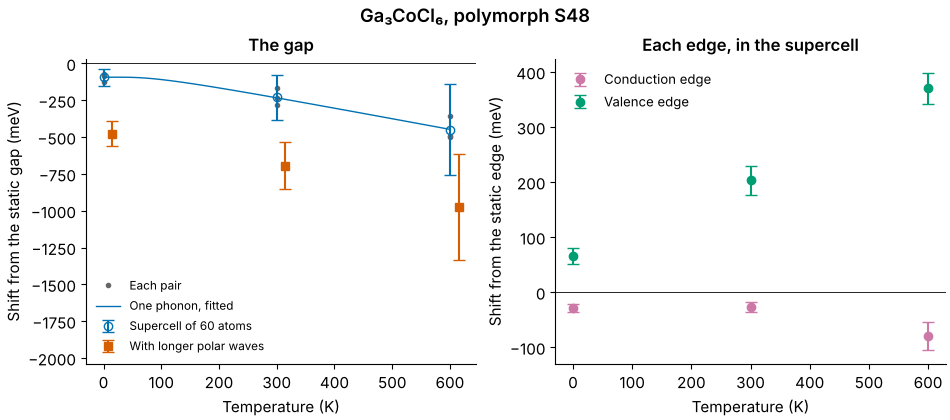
The gap's shift from its value with the atoms at rest, with its error bars (left), and each edge's shift in the main supercell, with its standard error (right). Points of one temperature are set a little apart.

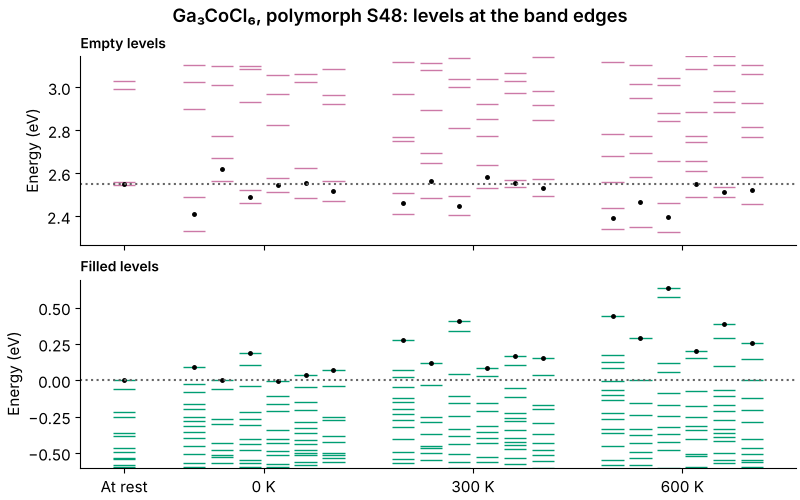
The levels at each band edge's wave vector in the main supercell, at rest and in each displaced arrangement that is used, measured from the highest filled level at rest. Black dots are the means that stand for the edges, and the dotted lines are those at rest.

### Limits

In 4 of the main supercell's 19 runs the energy had converged but the density's residual, rms(c), was still above 0.01, at up to 0.031. Such a run's levels may not have settled, which no bar covers.

Each supercell started afresh, with no control of the orbitals' filling. In 1 of the 3 pairs at 0 K the mean energy above rest exceeds half the restoring work, by up to 0.04 eV, so some runs may have another filling than the one at rest, which no bar covers.

No bar covers the functional's error in the coupling. Self-trapping, spin disorder and spin–orbit coupling are left out. Each edge is followed at one wave vector and in one spin, and another may pass it.

The potential takes no account of this state's spins, on which its structure and stiffness can depend.

The phonons are those of the potential's own structure, whose atoms lie up to 0.28 Å from DFT's.

At 600 K DFT's restoring work is over 1.25 times the harmonic one. The amplitudes' error is then one-sided, towards a smaller shift.

Fröhlich's coupling constant is 13.7 for holes and 21.7 for electrons, from the masses at the very edges and summed over all polar phonons (thermally averaged masses and one effective phonon would give other values). The longer polar waves are taken only to lowest order, which no bar covers.

The longer polar waves' part is for a free electron and a free hole, and would be smaller for a bound pair. Its bar is from halving and doubling the masses. They come from a run without a U that started from parallel spins, so this state's own may lie outside that range.

Thermal expansion is left out.

### Wall time and hardware

Phonons by finite displacements in PET-MAD, supercells of 60 and 30 atoms: 117 s of wall time on 16 virtual x86-64 CPUs (Intel(R) Xeon(R) Processor @ 2.80GHz), loading included
VASP, r²SCAN+rVV10+U with spin, self-consistent supercell of 60 atoms: a median of 35 min of wall time each (21 to 58 over 4 runs, to the nearest minute), on 60 virtual x86-64 CPUs of shared hosts
VASP, r²SCAN+rVV10+U with spin, self-consistent supercell of 60 atoms: a median of 74 min of wall time each (41 to 254 over 15 runs, to the nearest minute), on 16 virtual x86-64 CPUs of shared hosts
VASP, r²SCAN+rVV10+U with spin, self-consistent supercell of 30 atoms: a median of 23 min of wall time each (13 to 57 over 5 runs, to the nearest minute), on 16 virtual x86-64 CPUs of shared hosts
VASP, r²SCAN+rVV10+U with spin, the cell of 30 atoms on a 3×3×3 mesh: 12 min of wall time on 60 virtual x86-64 CPUs
The supercells ran on VASP 6.6.1 with local patches, in revision r10 of those patches

## Absorption with the atoms in motion, of Ga3CoCl6 in polymorph S48

Structure: S48 (P1), 30 atoms
Spins: collinear, with opposed sublattices (Co↑, Co↓), held fully ordered at every temperature; U − J: Co 2.4 eV, from the calculation of the Hubbard U in polymorph F2

Displacing a supercell's atoms lets light drive transitions that the static crystal forbids, by momentum or by symmetry, and it shifts and smears the allowed ones. So the independent-particle spectrum of the main supercell of 60 atoms, from the calculation of the gap against temperature, is compared at rest and as displaced for 300 K. Each is VASP's, in r²SCAN+rVV10+U at the held density, on a 3×2×2 mesh of 6 distinct wave vectors, with Gaussians of 0.1 eV. It is used up to 6.19 eV, within which the empty bands cover every transition. The density comes from one wave vector and the mesh need not have the crystal's symmetry, so directions that should be alike can differ a little.

### At rest

The least gap on the mesh is 2.5496 eV. VASP printed these diagonal components:

```
  frequency dependent IMAGINARY DIELECTRIC FUNCTION (independent particle, no local field effects) density-density
     E(ev)      X         Y         Z
    1.500000    0.000000    0.000000    0.000000
    1.600000    0.000000    0.000000    0.000000
    1.700000    0.000000    0.000000    0.000000
    1.800000    0.000000    0.000000    0.000000
    1.900000    0.000000    0.000000    0.000000
    2.000000    0.000000    0.000000    0.000000
    2.100000    0.000000    0.000000    0.000000
    2.200000    0.000000    0.000000    0.000000
    2.300000    0.000005    0.000003    0.000021
    2.400000    0.000519    0.000356    0.002129
    2.500000    0.007658    0.006051    0.030987
    2.600000    0.021103    0.020863    0.079175
    2.700000    0.080515    0.056187    0.113878
    2.800000    0.313227    0.132211    0.151957
    2.900000    0.303981    0.123172    0.278336
    3.000000    0.278525    0.187986    0.825132
    3.100000    0.631075    0.449903    1.368691
    3.200000    1.520742    1.014882    2.603022
    3.300000    2.093469    1.337411    3.543267
    3.400000    1.844688    1.156556    2.588150
    3.500000    2.122239    1.467850    1.726915
    3.600000    2.910319    2.266133    1.834764
    3.700000    3.220686    2.530454    1.918178
    3.800000    2.806024    2.685367    1.931996
    3.900000    2.403137    3.088807    2.195453
    4.000000    2.417817    2.992759    2.318934
    4.100000    2.484395    2.963893    2.067045
    4.200000    2.845754    2.912487    1.908224
    4.300000    3.055158    2.692135    1.815387
    4.400000    2.822497    2.805872    1.646371
    4.500000    2.891200    2.718491    1.600475
    4.600000    3.069972    3.030566    1.818755
    4.700000    3.050238    3.395195    2.195282
    4.800000    2.894002    3.537896    2.724269
    4.900000    2.949396    3.541079    3.536832
    5.000000    3.395913    3.554808    3.939964
    5.100000    3.691768    3.493638    4.211596
    5.200000    3.895348    3.649142    4.984995
    5.300000    4.210440    3.707687    5.023777
    5.400000    4.382216    3.967325    4.729355
    5.500000    4.138934    4.061553    4.943622
    5.600000    3.719701    3.715721    5.722286
    5.700000    3.750761    3.497957    6.024009
    5.800000    3.856910    3.507561    5.918617
    5.900000    3.797812    3.457608    5.608381
    6.000000    3.655421    3.458444    5.557508
    6.100000    3.677571    3.392255    5.601455
```

### At 300 K, pattern 1, forward

The least gap on the mesh is 2.0484 eV. VASP printed these diagonal components:

```
  frequency dependent IMAGINARY DIELECTRIC FUNCTION (independent particle, no local field effects) density-density
     E(ev)      X         Y         Z
    1.500000    0.000000    0.000000    0.000000
    1.600000    0.000000    0.000000    0.000000
    1.700000    0.000000    0.000000    0.000000
    1.800000    0.000028    0.000114    0.000078
    1.900000    0.001655    0.006908    0.004569
    2.000000    0.014167    0.058867    0.037281
    2.100000    0.024832    0.074805    0.051953
    2.200000    0.030239    0.038311    0.047474
    2.300000    0.044135    0.082560    0.080273
    2.400000    0.092867    0.149319    0.157456
    2.500000    0.214798    0.145842    0.290064
    2.600000    0.294553    0.149186    0.389972
    2.700000    0.371897    0.211664    0.516962
    2.800000    0.646333    0.299005    0.699783
    2.900000    1.211172    0.466717    1.212087
    3.000000    1.500828    0.693855    1.641893
    3.100000    1.787587    0.844573    1.713368
    3.200000    2.340863    0.869154    2.177936
    3.300000    2.569050    1.018924    2.605051
    3.400000    2.444127    1.414664    2.065521
    3.500000    2.624056    1.971271    2.029342
    3.600000    2.701616    2.436202    2.055072
    3.700000    2.644360    2.861108    2.093643
    3.800000    2.513230    2.912058    1.979825
    3.900000    2.203012    3.014098    1.933390
    4.000000    2.123543    3.046695    1.969707
    4.100000    2.634374    2.858401    2.097824
    4.200000    2.798357    2.946965    2.022821
    4.300000    2.779301    3.201027    1.842731
    4.400000    2.710860    2.919917    1.827470
    4.500000    2.792309    2.883111    2.137061
    4.600000    2.927258    2.992237    2.360293
    4.700000    2.960416    3.051091    2.500626
    4.800000    2.959258    3.238747    2.996006
    4.900000    2.984671    3.465085    3.349003
    5.000000    3.395140    3.712990    3.853102
    5.100000    3.984367    4.028688    4.492676
    5.200000    4.315444    4.138787    4.856888
    5.300000    4.317663    3.927399    4.871169
    5.400000    3.807607    3.632098    4.907337
    5.500000    3.512099    3.322615    5.382255
    5.600000    3.418011    3.157748    5.550460
    5.700000    3.403738    3.158822    5.515228
    5.800000    3.517648    3.185427    5.471654
    5.900000    3.607044    3.238631    5.526662
    6.000000    3.639725    3.278308    5.185449
    6.100000    3.559558    3.332683    4.856695
```

### At 300 K, pattern 1, reversed

The least gap on the mesh is 2.3337 eV. VASP printed these diagonal components:

```
  frequency dependent IMAGINARY DIELECTRIC FUNCTION (independent particle, no local field effects) density-density
     E(ev)      X         Y         Z
    1.500000    0.000000    0.000000    0.000000
    1.600000    0.000000    0.000000    0.000000
    1.700000    0.000000    0.000000    0.000000
    1.800000    0.000000    0.000000    0.000000
    1.900000    0.000000    0.000000    0.000000
    2.000000    0.000000    0.000000    0.000000
    2.100000    0.000022    0.000017    0.000033
    2.200000    0.002288    0.001604    0.003228
    2.300000    0.035504    0.022151    0.047728
    2.400000    0.115293    0.068939    0.140855
    2.500000    0.198036    0.143208    0.221551
    2.600000    0.236649    0.182045    0.270744
    2.700000    0.402974    0.308800    0.517702
    2.800000    0.524394    0.569364    0.712444
    2.900000    0.675434    0.920515    0.921789
    3.000000    0.835348    1.018115    1.196355
    3.100000    0.965329    0.935311    1.824739
    3.200000    1.303927    1.068609    2.789798
    3.300000    1.726270    1.317445    2.986532
    3.400000    2.525003    1.595837    2.485371
    3.500000    3.161303    1.987149    2.275214
    3.600000    2.737753    2.356095    2.263426
    3.700000    1.962773    2.387223    1.959504
    3.800000    1.933478    2.366139    1.924750
    3.900000    2.479975    2.484908    2.071359
    4.000000    2.523852    2.555731    2.057341
    4.100000    2.403764    2.642299    2.083286
    4.200000    2.503461    2.620775    2.057416
    4.300000    2.777090    2.758183    1.951667
    4.400000    2.980015    3.184351    2.192035
    4.500000    3.157840    3.519813    2.627016
    4.600000    3.372384    3.356557    2.886324
    4.700000    3.394564    3.256693    3.166316
    4.800000    3.410853    3.452881    3.519087
    4.900000    3.496035    3.692216    3.897027
    5.000000    3.758524    3.909211    4.398496
    5.100000    4.037682    3.959019    4.582906
    5.200000    4.000717    4.193251    4.382878
    5.300000    3.928811    4.274161    4.418324
    5.400000    4.167692    4.018847    4.810295
    5.500000    4.233829    4.031358    5.356310
    5.600000    4.068691    4.165195    5.705333
    5.700000    3.991046    4.102459    5.488297
    5.800000    4.030934    3.944250    5.276652
    5.900000    4.036761    3.793047    5.142359
    6.000000    3.895760    3.623723    5.129639
    6.100000    3.880465    3.477172    5.285464
```

### At 300 K, pattern 2, forward

The least gap on the mesh is 2.0004 eV. VASP printed these diagonal components:

```
  frequency dependent IMAGINARY DIELECTRIC FUNCTION (independent particle, no local field effects) density-density
     E(ev)      X         Y         Z
    1.500000    0.000000    0.000000    0.000000
    1.600000    0.000000    0.000000    0.000000
    1.700000    0.000000    0.000000    0.000001
    1.800000    0.000034    0.000060    0.000196
    1.900000    0.000988    0.002398    0.005302
    2.000000    0.005826    0.024314    0.023749
    2.100000    0.023134    0.063164    0.026340
    2.200000    0.060985    0.071694    0.020448
    2.300000    0.076927    0.075233    0.042158
    2.400000    0.105430    0.076033    0.109113
    2.500000    0.198978    0.090484    0.196075
    2.600000    0.230917    0.181825    0.258283
    2.700000    0.257900    0.358383    0.382831
    2.800000    0.286961    0.461234    0.596685
    2.900000    0.381737    0.539071    0.767525
    3.000000    0.823368    0.865241    1.114902
    3.100000    1.362150    1.275756    1.555111
    3.200000    1.181380    1.268664    1.486539
    3.300000    1.046006    1.224485    1.568929
    3.400000    1.366490    1.573520    2.039510
    3.500000    1.650680    2.423240    2.194548
    3.600000    1.933144    2.709108    2.113511
    3.700000    2.125151    2.581375    1.830881
    3.800000    2.237022    2.872061    1.793062
    3.900000    2.743093    3.239008    1.835569
    4.000000    3.035040    3.020010    1.765786
    4.100000    2.805352    2.919793    2.027888
    4.200000    2.761125    3.179507    2.405001
    4.300000    3.088994    3.421313    2.449284
    4.400000    3.138908    3.025180    2.477393
    4.500000    3.266663    2.786006    2.457358
    4.600000    3.313265    3.244845    2.426397
    4.700000    3.111633    3.437904    2.803704
    4.800000    3.140923    3.286114    3.517262
    4.900000    3.334248    3.123453    3.798526
    5.000000    3.564012    3.040156    3.848604
    5.100000    3.845462    3.137233    4.035110
    5.200000    3.879837    3.314937    4.410265
    5.300000    3.610435    3.370987    4.480926
    5.400000    3.440057    3.364054    4.500605
    5.500000    3.383733    3.247644    4.602806
    5.600000    3.535380    3.305674    4.898108
    5.700000    3.778315    3.434586    5.194142
    5.800000    3.647914    3.502431    5.428427
    5.900000    3.509447    3.609577    5.621072
    6.000000    3.475312    3.676902    5.669717
    6.100000    3.414337    3.622793    5.388636
```

### At 300 K, pattern 2, reversed

The least gap on the mesh is 2.3898 eV. VASP printed these diagonal components:

```
  frequency dependent IMAGINARY DIELECTRIC FUNCTION (independent particle, no local field effects) density-density
     E(ev)      X         Y         Z
    1.500000    0.000000    0.000000    0.000000
    1.600000    0.000000    0.000000    0.000000
    1.700000    0.000000    0.000000    0.000000
    1.800000    0.000000    0.000000    0.000000
    1.900000    0.000000    0.000000    0.000000
    2.000000    0.000000    0.000000    0.000000
    2.100000    0.000001    0.000001    0.000014
    2.200000    0.000201    0.000254    0.002597
    2.300000    0.005760    0.007567    0.072993
    2.400000    0.036961    0.049900    0.381192
    2.500000    0.102490    0.101840    0.503188
    2.600000    0.191537    0.151093    0.645294
    2.700000    0.480182    0.299894    1.614717
    2.800000    1.036013    0.406115    2.068730
    2.900000    1.705808    0.566322    2.136748
    3.000000    1.874449    0.794491    1.925497
    3.100000    2.503854    1.118528    1.846098
    3.200000    2.596230    1.293671    1.842684
    3.300000    2.266917    1.369280    1.529764
    3.400000    2.342355    1.614939    1.489026
    3.500000    2.454452    1.939412    1.742342
    3.600000    2.849958    2.170604    2.098728
    3.700000    2.797365    2.157483    2.133963
    3.800000    2.331890    2.288414    1.973082
    3.900000    2.344009    2.487774    2.232100
    4.000000    2.431797    2.514890    2.530950
    4.100000    2.463302    2.665358    2.594817
    4.200000    2.617524    2.903950    2.504446
    4.300000    2.888514    3.366225    2.293987
    4.400000    3.059562    3.377440    2.234142
    4.500000    3.004122    3.285005    2.353197
    4.600000    2.955492    3.036395    2.506674
    4.700000    3.162127    2.861846    2.776644
    4.800000    3.338701    2.880251    3.110354
    4.900000    3.667691    3.096937    3.371931
    5.000000    4.144627    3.349627    3.640399
    5.100000    4.244189    3.520854    3.822081
    5.200000    4.205031    3.701641    4.084242
    5.300000    4.074858    3.907728    4.644346
    5.400000    3.999418    4.130850    5.165017
    5.500000    3.895651    4.172020    5.615733
    5.600000    3.698847    3.982119    5.903313
    5.700000    3.560994    3.817619    5.817855
    5.800000    3.689318    3.820610    5.857279
    5.900000    3.696936    3.939659    5.937437
    6.000000    3.718035    4.054690    5.760556
    6.100000    3.748399    3.826316    5.371781
```

### The onset and the weight

VASP's data file has the same curves more finely. Averaged over the three directions, over steps of 0.02 eV, and over each pair of arrangements, they are:

```
E (eV), at rest, pattern 1, pattern 2
1.82 0.0000 0.0001 0.0001
1.84 0.0000 0.0002 0.0002
1.86 0.0000 0.0006 0.0005
1.88 0.0000 0.0012 0.0009
1.90 0.0000 0.0022 0.0015
1.92 0.0000 0.0040 0.0024
1.94 0.0000 0.0065 0.0036
1.96 0.0000 0.0100 0.0051
1.98 0.0000 0.0140 0.0069
2.00 0.0000 0.0184 0.0090
2.02 0.0000 0.0223 0.0112
2.04 0.0000 0.0252 0.0133
2.06 0.0000 0.0267 0.0153
2.08 0.0000 0.0266 0.0172
2.10 0.0000 0.0252 0.0188
2.12 0.0000 0.0233 0.0202
2.14 0.0000 0.0213 0.0216
2.16 0.0000 0.0200 0.0230
2.18 0.0000 0.0197 0.0245
2.20 0.0000 0.0206 0.0260
2.22 0.0000 0.0230 0.0279
2.24 0.0000 0.0272 0.0304
2.26 0.0000 0.0333 0.0339
2.28 0.0000 0.0417 0.0392
2.30 0.0000 0.0522 0.0470
2.32 0.0000 0.0645 0.0577
2.34 0.0001 0.0781 0.0716
2.36 0.0002 0.0922 0.0883
2.38 0.0005 0.1064 0.1069
2.40 0.0010 0.1208 0.1264
2.42 0.0020 0.1357 0.1455
2.44 0.0038 0.1515 0.1630
2.46 0.0064 0.1684 0.1779
2.48 0.0102 0.1857 0.1897
2.50 0.0150 0.2021 0.1987
2.52 0.0205 0.2161 0.2064
2.54 0.0263 0.2270 0.2149
2.56 0.0317 0.2355 0.2275
2.58 0.0364 0.2435 0.2473
2.60 0.0404 0.2542 0.2772
2.62 0.0444 0.2701 0.3187
2.64 0.0495 0.2926 0.3713
2.66 0.0570 0.3213 0.4327
2.68 0.0682 0.3540 0.4990
2.70 0.0838 0.3883 0.5654
2.72 0.1038 0.4223 0.6276
2.74 0.1273 0.4558 0.6827
2.76 0.1527 0.4907 0.7301
2.78 0.1774 0.5297 0.7713
2.80 0.1988 0.5758 0.8093
2.82 0.2146 0.6305 0.8472
2.84 0.2240 0.6933 0.8872
2.86 0.2281 0.7618 0.9297
2.88 0.2304 0.8323 0.9734
2.90 0.2357 0.9010 1.0160
2.92 0.2495 0.9645 1.0560
2.94 0.2759 1.0209 1.0940
2.96 0.3162 1.0697 1.1330
2.98 0.3691 1.1113 1.1780
3.00 0.4308 1.1475 1.2338
3.02 0.4975 1.1807 1.3025
3.04 0.5668 1.2138 1.3820
3.06 0.6396 1.2503 1.4657
3.08 0.7207 1.2934 1.5444
3.10 0.8181 1.3459 1.6089
3.12 0.9406 1.4096 1.6522
3.14 1.0943 1.4849 1.6714
3.16 1.2802 1.5707 1.6677
3.18 1.4911 1.6636 1.6454
3.20 1.7123 1.7580 1.6112
3.22 1.9234 1.8471 1.5724
3.24 2.1035 1.9235 1.5362
3.26 2.2350 1.9814 1.5093
3.28 2.3080 2.0184 1.4969
3.30 2.3214 2.0364 1.5021
3.32 2.2817 2.0414 1.5254
3.34 2.2010 2.0419 1.5648
3.36 2.0940 2.0463 1.6163
3.38 1.9767 2.0610 1.6752
3.40 1.8644 2.0893 1.7377
3.42 1.7715 2.1305 1.8014
3.44 1.7103 2.1814 1.8660
3.46 1.6893 2.2370 1.9318
3.48 1.7115 2.2918 1.9992
3.50 1.7744 2.3408 2.0673
3.52 1.8697 2.3803 2.1337
3.54 1.9858 2.4083 2.1945
3.56 2.1097 2.4243 2.2461
3.58 2.2296 2.4292 2.2856
3.60 2.3358 2.4246 2.3117
3.62 2.4224 2.4122 2.3242
3.64 2.4866 2.3937 2.3242
3.66 2.5285 2.3706 2.3136
3.68 2.5504 2.3447 2.2947
3.70 2.5556 2.3182 2.2710
3.72 2.5479 2.2940 2.2472
3.74 2.5312 2.2753 2.2286
3.76 2.5099 2.2647 2.2206
3.78 2.4894 2.2637 2.2274
3.80 2.4752 2.2721 2.2502
3.82 2.4718 2.2878 2.2875
3.84 2.4816 2.3080 2.3350
3.86 2.5032 2.3293 2.3867
3.88 2.5322 2.3488 2.4366
3.90 2.5621 2.3641 2.4796
3.92 2.5867 2.3738 2.5125
3.94 2.6012 2.3781 2.5344
3.96 2.6036 2.3785 2.5462
3.98 2.5942 2.3780 2.5502
4.00 2.5762 2.3798 2.5497
4.02 2.5541 2.3866 2.5480
4.04 2.5326 2.3992 2.5483
4.06 2.5160 2.4164 2.5529
4.08 2.5069 2.4354 2.5633
4.10 2.5055 2.4531 2.5798
4.12 2.5108 2.4670 2.6016
4.14 2.5205 2.4765 2.6279
4.16 2.5324 2.4824 2.6579
4.18 2.5445 2.4867 2.6915
4.20 2.5553 2.4918 2.7288
4.22 2.5629 2.4992 2.7694
4.24 2.5649 2.5097 2.8119
4.26 2.5589 2.5227 2.8534
4.28 2.5437 2.5371 2.8899
4.30 2.5206 2.5516 2.9173
4.32 2.4932 2.5654 2.9324
4.34 2.4668 2.5790 2.9344
4.36 2.4459 2.5937 2.9246
4.38 2.4324 2.6120 2.9067
4.40 2.4251 2.6363 2.8856
4.42 2.4204 2.6683 2.8663
4.44 2.4148 2.7084 2.8529
4.46 2.4077 2.7549 2.8474
4.48 2.4021 2.8043 2.8500
4.50 2.4043 2.8525 2.8590
4.52 2.4210 2.8952 2.8713
4.54 2.4563 2.9294 2.8841
4.56 2.5088 2.9542 2.8955
4.58 2.5728 2.9710 2.9050
4.60 2.6394 2.9824 2.9140
4.62 2.7010 2.9915 2.9248
4.64 2.7537 3.0012 2.9402
4.66 2.7985 3.0140 2.9622
4.68 2.8394 3.0316 2.9911
4.70 2.8803 3.0554 3.0258
4.72 2.9221 3.0863 3.0641
4.74 2.9626 3.1242 3.1031
4.76 2.9982 3.1680 3.1412
4.78 3.0272 3.2151 3.1774
4.80 3.0522 3.2627 3.2123
4.82 3.0802 3.3083 3.2468
4.84 3.1197 3.3512 3.2822
4.86 3.1774 3.3924 3.3193
4.88 3.2537 3.4346 3.3582
4.90 3.3425 3.4812 3.3989
4.92 3.4327 3.5353 3.4405
4.94 3.5119 3.5988 3.4821
4.96 3.5716 3.6720 3.5228
4.98 3.6093 3.7528 3.5615
5.00 3.6297 3.8379 3.5978
5.02 3.6424 3.9226 3.6317
5.04 3.6584 4.0022 3.6642
5.06 3.6873 4.0728 3.6970
5.08 3.7344 4.1322 3.7312
5.10 3.7999 4.1803 3.7676
5.12 3.8792 4.2184 3.8056
5.14 3.9643 4.2492 3.8433
5.16 4.0464 4.2749 3.8784
5.18 4.1181 4.2967 3.9084
5.20 4.1756 4.3143 3.9323
5.22 4.2188 4.3260 3.9508
5.24 4.2508 4.3299 3.9660
5.26 4.2754 4.3246 3.9805
5.28 4.2960 4.3103 3.9966
5.30 4.3138 4.2894 4.0150
5.32 4.3287 4.2659 4.0350
5.34 4.3403 4.2444 4.0550
5.36 4.3485 4.2290 4.0730
5.38 4.3544 4.2222 4.0880
5.40 4.3597 4.2245 4.0999
5.42 4.3654 4.2344 4.1098
5.44 4.3716 4.2499 4.1192
5.46 4.3773 4.2683 4.1292
5.48 4.3807 4.2876 4.1404
5.50 4.3812 4.3063 4.1530
5.52 4.3793 4.3229 4.1665
5.54 4.3770 4.3360 4.1804
5.56 4.3765 4.3444 4.1944
5.58 4.3795 4.3471 4.2079
5.60 4.3860 4.3439 4.2205
5.62 4.3947 4.3354 4.2318
5.64 4.4036 4.3230 4.2419
5.66 4.4115 4.3080 4.2508
5.68 4.4183 4.2922 4.2590
5.70 4.4242 4.2767 4.2673
5.72 4.4297 4.2628 4.2762
5.74 4.4343 4.2514 4.2863
5.76 4.4368 4.2432 4.2979
5.78 4.4351 4.2389 4.3107
5.80 4.4272 4.2379 4.3243
5.82 4.4117 4.2390 4.3382
5.84 4.3881 4.2402 4.3516
5.86 4.3575 4.2392 4.3641
5.88 4.3228 4.2340 4.3755
5.90 4.2882 4.2238 4.3856
5.92 4.2583 4.2085 4.3942
5.94 4.2366 4.1894 4.4006
5.96 4.2245 4.1680 4.4035
5.98 4.2211 4.1462 4.4012
6.00 4.2240 4.1256 4.3920
6.02 4.2295 4.1075 4.3742
6.04 4.2343 4.0926 4.3472
6.06 4.2357 4.0810 4.3120
6.08 4.2321 4.0722 4.2713
6.10 4.2236 4.0654 4.2289
6.12 4.2116 4.0599 4.1891
6.14 4.1989 4.0548 4.1557
6.16 4.1890 4.0495 4.1305
```

Each is summed from zero, a row standing for 0.01 eV on either side, and the table gives the photon energy by which the area reaches each value. Areas are used since the mesh leaves spikes in the curve itself.

| Area under ε₂ from zero (eV) | Reached at rest by (eV) | At 300 K, pattern 1 (eV) | At 300 K, pattern 2 (eV) | Shift (meV) |
| --- | --- | --- | --- | --- |
| 0.01 | 2.711 | 2.321 | 2.342 | −379 ± 10 |
| 0.03 | 2.832 | 2.483 | 2.487 | −347 ± 2 |
| 0.1 | 3.047 | 2.730 | 2.707 | −329 ± 12 |
| 0.3 | 3.223 | 2.989 | 2.941 | −258 ± 24 |
| 1 | 3.572 | 3.406 | 3.406 | −166 ± 1 |
| 3 | 4.367 | 4.251 | 4.249 | −117 ± 1 |

The area in each window, in eV, shows how the motion changes the absorption there.

| Window (eV) | At rest | At 300 K |
| --- | --- | --- |
| 1.5 to 2.0 | 0.0000 | 0.0007 ± 0.0002 |
| 2.0 to 2.5 | 0.0006 | 0.0322 ± 0.0002 |
| 2.5 to 3.0 | 0.0757 | 0.3075 ± 0.0288 |
| 3.0 to 3.5 | 0.7811 | 0.8538 ± 0.0431 |
| 3.5 to 4.0 | 1.2148 | 1.1703 ± 0.0053 |
| 4.0 to 4.5 | 1.2486 | 1.3270 ± 0.0539 |
| 4.5 to 5.0 | 1.4930 | 1.5941 ± 0.0170 |
| 5.0 to 5.5 | 2.0659 | 2.0404 ± 0.0705 |
| 5.5 to 6.0 | 2.1825 | 2.1397 ± 0.0083 |

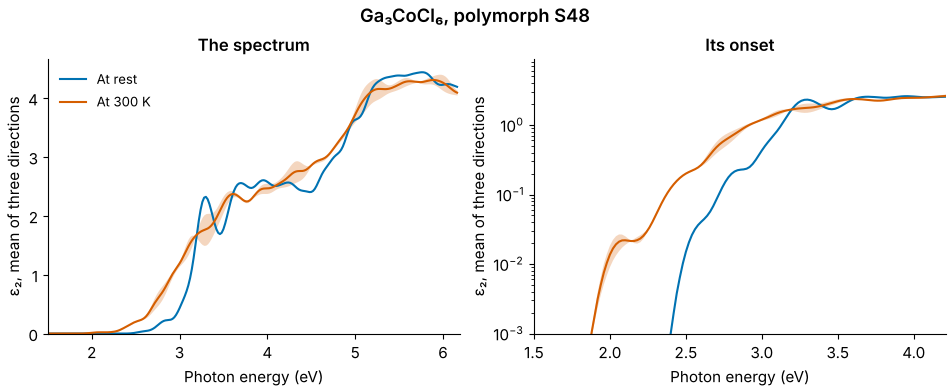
The imaginary part of the permittivity in a supercell of 60 atoms, at rest and displaced as at 300 K, on a linear and a logarithmic scale. The shading spans the two pairs of arrangements. Both curves have the same Gaussian smearing of 0.1 eV.

### Limits

The mesh's least gap at rest is 2.55 eV, against 2.54 eV at the wave vectors that the calculation of the gap against temperature follows, and 2.55 eV in the crystal's own cell, whose run has its own cutoff and wave vectors. A mesh this coarse can leave false peaks in either curve, and no finer one was tried.

The smallest areas can follow the smearing's tail and each arrangement's outermost levels, whose least gaps on the mesh are 2.05, 2.33, 2.00 and 2.39 eV. Those depend on the supercell's size, so these shifts aren't the gap's.

Electrons and holes don't interact, the gap is that of r²SCAN+rVV10+U, and spin–orbit coupling, thermal expansion and polar waves longer than the supercell are left out.

The bars are half the difference between two pairs of arrangements, and at least one in the last digit. They cover sampling alone, and two pairs can agree by chance.

The displacements are those of PET-MAD's harmonic phonons, and DFT's restoring work on them is 1.22 times the harmonic one.

These arrangements are among those used for the gap against temperature, so agreement with its shifts is no independent check.

### Wall time and hardware

VASP, r²SCAN+rVV10+U with spin, self-consistent density and optical spectrum of a supercell of 60 atoms: 54 min of wall time in one run, on 60 virtual x86-64 CPUs of shared hosts
VASP, r²SCAN+rVV10+U with spin, self-consistent density and optical spectrum of a supercell of 60 atoms: a median of 90 min of wall time each (79 to 120 over 4 runs, to the nearest minute), on 16 virtual x86-64 CPUs of shared hosts
The supercells ran on VASP 6.6.1 with local patches, in revision r10 of those patches

## Field gradients and hyperfine fields at the nuclei of Ga3CoCl6, polymorph S48

A nucleus with a spin above 1/2 isn't spherical, so its energy depends on its direction in the gradient of the electric field at its site. That gradient is a traceless tensor, zero at a cubic site, and comes mostly from the atom's own p and d electrons close to the nucleus. It is therefore a sensitive mark of how a site is bonded. Its principal values are ordered so that |Vxx| ≤ |Vyy| ≤ |Vzz|, and it is described by Vzz and the asymmetry η = |Vxx − Vyy|/|Vzz|. The sign of Vzz means little where η is near 1.

VASP finds the tensor from the all-electron density that the PAW method rebuilds inside each atom. The structures are held as they were relaxed in r²SCAN+rVV10, and the dispersion term, which hardly touches the density, is left out here. Each run is made in r²SCAN+U and again in LAK, a meta-GGA of another design, and the difference is the error bar. Each functional has its own zero of total energy, so the two energies can't be compared. The bar shows how far a value hangs on the functional, and leaves out the error of the structure, vibrations and spin–orbit coupling. Like atoms' values are averaged. A gradient under 0.005×10²¹ V/m² gets no η or coupling, as all of it could be numerical noise. VASP freezes the atoms' inner shells, so their response is missing from its field gradients, and from their ±. In tests with a second program, our DFT code, freezing them usually left the gradients too small at Ga, often by more than such a ±. Any quadrupole coupling, splitting or resonance there would share that error.

The coupling C_Q = eQVzz/h sets the levels of H = h C_Q [3Iz² − I(I + 1) + η(Ix² − Iy²)]/(4I(2I − 1)), whose transitions in no magnetic field are the lines of quadrupole resonance. Nuclear constants, which are inputs: ³⁵Cl, spin 3/2, Q = -81.7 mb; ⁵⁹Co, spin 7/2, Q = 420 mb; ⁶⁹Ga, spin 3/2, Q = 171 mb.

In a magnet, the spin density at and around a nucleus gives it a field. The contact part has a share from the valence electrons and one from the core, which their exchange polarises. VASP estimates the core's share afterwards, and in PBE whatever the valence's functional. The field at an ion with a large moment also hangs strongly on how exchange is treated, so it is far less sure than the change between two meta-GGAs says. The core here is only what the PAW file freezes, so a semicore s shell that the file treats as valence counts in the valence share. The two shares have opposite signs at an ion with a large moment. The dipolar part, from the spin density round the nucleus, is a traceless tensor, of which the principal value of largest size is given. The orbital part is left out.

Polymorph S48 has the space group P1 and 30 atoms in its cell. Taken as metals: GaCo.

Spins in S48 are parallel (ferromagnetic), as relaxed, which need not be the lowest order; in GaCo are parallel (ferromagnetic), as relaxed, which need not be the lowest order. U − J is 2.4 eV on Co (set by HSE06's moment in polymorph F2), in r²SCAN and LAK alike. The orbitals' filling isn't controlled, so a shell that can be filled in several ways need not be in the lowest, or in the same one in every run. There is no Hubbard U in GaCo, since metals and phases without spin get none, so a comparison between a phase with it and one without mixes two methods, which ± leaves out.

For reference, GaCl3 and GaCo are relaxed in r²SCAN+rVV10 with no U and put through the same calculation, but for the U. They made up the lowest mixture of competing phases at 0 K in the learned potential of the structure search. DFT may favour another mixture, so a sample that split could hold other phases, with other spectra.

### Ga3CoCl6, polymorph S48

Within 0.02 Å its space group is P1, and its cell of 30 atoms has these vectors in Å, which fix x, y and z: a₁ = (9.1201, 0.0009, 0.0296); a₂ = (3.9363, 8.5600, -0.0118); a₃ = (3.1450, -1.3310, 9.2800). Each atom's number in VASP's tables for this cell (a supercell has its own), its site and its fractional coordinates are:

```
  1 Cl1   0.59905 0.03655 0.33522
  2 Cl2   0.18394 0.19392 0.33618
  3 Cl3   0.41767 0.59409 0.69386
  4 Cl4   0.54376 0.88178 0.72557
  5 Cl5   0.47556 0.09748 0.02820
  6 Cl6   0.80062 0.20475 0.45264
  7 Cl7   0.30523 0.42760 0.48549
  8 Cl8   0.26889 0.49018 0.13880
  9 Cl9   0.84916 0.65302 0.12903
 10 Cl10  0.87901 0.48332 0.58950
 11 Cl11  0.59998 0.61065 0.96019
 12 Cl12  0.05710 0.31925 0.85633
 13 Cl13  0.17334 0.96863 0.62921
 14 Cl14  0.76918 0.20528 0.81864
 15 Cl15  0.66453 0.32172 0.17251
 16 Cl16  0.98082 0.78066 0.44684
 17 Cl17  0.37744 0.72939 0.32682
 18 Cl18  0.97484 0.72345 0.78599
 19 Co1   0.10878 0.92784 0.05554
 20 Co2   0.19826 0.70381 0.56334
 21 Co3   0.41348 0.27217 0.25000
 22 Ga1   0.65689 0.71384 0.45885
 23 Ga2   0.81871 0.41750 0.79935
 24 Ga3   0.50484 0.21897 0.62102
 25 Ga4   0.04689 0.05837 0.87406
 26 Ga5   0.23399 0.05831 0.12702
 27 Ga6   0.36463 0.78740 0.87276
 28 Ga7   0.17646 0.75726 0.21708
 29 Ga8   0.99175 0.77767 0.00730
 30 Ga9   0.84971 0.09228 0.22915
```

| Site | Atoms in the cell | Neighbours (within 1.2 times either atom's nearest, as they are or scaled by covalent radii, with no atom but hydrogen between; a cation among anions lists only those) |
| --- | --- | --- |
| Cl1 | 1 | 1 Ga at 2.46 Å; 1 Co at 2.50 Å; 2 Ga at 3.00–3.17 Å |
| Cl2 | 1 | 1 Ga at 2.25 Å; 1 Co at 2.41 Å |
| Cl3 | 1 | 1 Ga at 2.34 Å; 1 Co at 2.58 Å; 1 Ga at 3.19 Å |
| Cl4 | 1 | 1 Ga at 2.29 Å; 1 Ga at 2.74 Å |
| Cl5 | 1 | 1 Ga at 2.29 Å; 1 Co at 2.52 Å |
| Cl6 | 1 | 2 Ga at 2.28–2.62 Å |
| Cl7 | 1 | 2 Co at 2.40–2.43 Å; 1 Ga at 2.74 Å |
| Cl8 | 1 | 1 Ga at 2.34 Å; 1 Co at 2.41 Å |
| Cl9 | 1 | 1 Ga at 2.18 Å; 1 Ga at 3.09 Å |
| Cl10 | 1 | 1 Ga at 2.13 Å; 1 Ga at 2.91 Å |
| Cl11 | 1 | 2 Ga at 2.19–2.51 Å |
| Cl12 | 1 | 2 Ga at 2.24–2.50 Å |
| Cl13 | 1 | 1 Ga at 2.31 Å; 1 Co at 2.48 Å |
| Cl14 | 1 | 2 Ga at 2.22–2.56 Å |
| Cl15 | 1 | 1 Ga at 2.32 Å; 1 Co at 2.41 Å |
| Cl16 | 1 | 1 Ga at 2.34 Å; 1 Co at 2.46 Å; 1 Ga at 3.24 Å |
| Cl17 | 1 | 1 Ga at 2.34 Å; 1 Co at 2.46 Å; 1 Ga at 3.17 Å |
| Cl18 | 1 | 1 Ga at 2.32 Å; 1 Co at 2.42 Å |
| Co1 | 1 | 6 Ga at 2.23–2.31 Å |
| Co2 | 1 | 6 Cl at 2.40–2.58 Å |
| Co3 | 1 | 6 Cl at 2.41–2.52 Å |
| Ga1 | 1 | 7 Cl at 2.74–3.24 Å |
| Ga2 | 1 | 4 Cl at 2.13–2.24 Å |
| Ga3 | 1 | 3 Cl at 2.62–3.00 Å |
| Ga4 | 1 | 3 Cl at 2.31–2.56 Å |
| Ga5 | 1 | 2 Cl at 2.25–2.29 Å |
| Ga6 | 1 | 3 Cl at 2.29–2.51 Å |
| Ga7 | 1 | 3 Cl at 2.34 Å |
| Ga8 | 1 | 2 Cl at 2.18–2.32 Å |
| Ga9 | 1 | 3 Cl at 2.28–2.46 Å |

The main run is in r²SCAN+U, on a 3×3×3 mesh of k-points. Its settings, its last cycles and its gradients are:

```
ENCUT = 600
LASPH = True
EDIFF = 9e-06
ISMEAR = 0
SIGMA = 0.03
ISPIN = 2
LDAU = True
LDAUL = -1 2 -1
LDAUU = 0.0 2.4 0.0
METAGGA = R2SCAN
LEFG = True
LHYPERFINE = True
NGYROMAG = 1 1 1

       N       E                     dE             d eps       ncg     rms          rms(c)
DAV:  81    -0.281012428108E+03   -0.14362E-03   -0.49961E-04 13072   0.504E-01    0.286E-02
DAV:  82    -0.281012542661E+03   -0.11455E-03   -0.13179E-04 11032   0.247E-01    0.238E-02
DAV:  83    -0.281012534645E+03    0.80162E-05   -0.64234E-05 10448   0.231E-01
   1 F= -.28101253E+03 E0= -.28101253E+03  d E =-.234940E-46  mag=     6.0002

Electric field gradients (V/A^2)
---------------------------------------------------------------------
 ion       V_xx      V_yy      V_zz      V_xy      V_xz      V_yz
---------------------------------------------------------------------
   1      33.177   -11.561   -21.615   -16.080   -46.049   -33.988
   2       3.375   -42.531    39.156    60.852    50.827    50.986
   3     -28.132     2.181    25.950    10.125    73.402    51.030
   4      -2.668   -34.876    37.544    67.799   -78.168   -37.625
   5      92.603   -51.769   -40.834    53.733   -29.259    13.385
   6     -30.835   -75.982   106.817    16.780     2.787    59.952
   7     -68.959    58.945    10.014    -9.205    34.801    43.753
   8     -82.286   127.761   -45.475     5.742    36.962    19.433
   9       6.457    -2.053    -4.403    80.454   -88.384   -70.285
  10     -95.075   -46.663   141.738    -8.310   -17.520  -124.352
  11     -35.142    27.702     7.440  -118.080   -25.892    98.453
  12      76.144    45.619  -121.763   -50.826    40.880   -28.862
  13     -82.785   -11.713    94.499    42.706     6.207    60.595
  14      27.898   108.159  -136.057    47.820    24.900   -52.667
  15      44.904    50.578   -95.482   -44.977   -17.529   -38.457
  16      16.393   -99.322    82.929   -23.651   -16.038   -25.613
  17      61.661   -97.135    35.474   -17.561    51.982   -48.029
  18     -26.058   -83.726   109.783     4.359    27.769    12.261
  19      15.071   -13.762    -1.308    -3.984    10.709    -8.895
  20      13.982    34.726   -48.708    -7.703   -19.786    37.834
  21      -8.460    17.959    -9.499   -50.549   -30.880    26.943
  22      18.786    11.204   -29.990     0.104   -10.782    -9.339
  23      39.355    -6.903   -32.452     7.458    20.551    21.982
  24      -5.545    19.959   -14.413    10.105    27.475    21.063
  25      77.367    14.624   -91.992    18.000   -25.705    49.232
  26     -86.966    91.414    -4.448   -96.385   -33.711   -64.064
  27      10.062    38.084   -48.146    -4.574    84.601   -56.010
  28      53.909   -32.539   -21.370    19.581   -25.845    71.447
  29     -56.479    46.739     9.740  -146.776   -13.059    28.501
  30      37.073     1.286   -38.359    63.492    32.597   -70.769
```

For an error bar it is repeated in LAK+U, on a 3×3×3 mesh of k-points. Its settings, its last cycles and its gradients are:

```
ENCUT = 600
LASPH = True
EDIFF = 6e-06
ISMEAR = 0
SIGMA = 0.03
ISPIN = 2
LDAU = True
LDAUL = -1 2 -1
LDAUU = 0.0 2.4 0.0
METAGGA = LAK
LEFG = True
LHYPERFINE = True
NGYROMAG = 1 1 1

       N       E                     dE             d eps       ncg     rms          rms(c)
DAV:  61     0.118346226043E+03   -0.13061E-03   -0.54760E-05 11056   0.677E-02    0.365E-01
DAV:  62     0.118345843439E+03   -0.38260E-03   -0.19303E-04 12760   0.732E-02    0.358E-01
DAV:  63     0.118345841108E+03   -0.23310E-05   -0.50818E-05 11008   0.489E-02
   1 F= 0.11834584E+03 E0= 0.11834584E+03  d E =-.155100E-32  mag=     5.9997

Electric field gradients (V/A^2)
---------------------------------------------------------------------
 ion       V_xx      V_yy      V_zz      V_xy      V_xz      V_yz
---------------------------------------------------------------------
   1      33.884   -13.034   -20.850   -14.643   -43.900   -32.395
   2      -0.103   -37.804    37.907    56.102    50.342    47.445
   3     -27.137     1.978    25.159     9.826    69.746    48.393
   4       0.808   -32.939    32.131    63.747   -75.242   -38.460
   5      88.181   -47.351   -40.830    48.568   -28.512    10.213
   6     -32.532   -68.518   101.050    15.210     5.208    55.860
   7     -64.223    54.721     9.502    -6.787    30.789    41.374
   8     -77.318   118.531   -41.214     7.055    34.027    20.053
   9       6.425     1.006    -7.430    74.851   -84.465   -67.944
  10     -90.318   -45.468   135.786    -6.364   -17.290  -117.956
  11     -33.167    26.726     6.442  -110.371   -25.309    94.778
  12      73.385    41.368  -114.753   -48.894    38.633   -26.391
  13     -77.129   -12.624    89.753    40.863     5.406    57.813
  14      26.058   104.046  -130.104    46.496    23.003   -49.896
  15      42.764    47.884   -90.648   -41.498   -14.850   -36.079
  16      13.436   -92.804    79.368   -21.369   -15.914   -22.007
  17      57.806   -90.071    32.265   -15.807    49.179   -45.149
  18     -25.392   -77.305   102.698     2.216    25.916    11.555
  19      14.634   -14.521    -0.113    -3.245    11.314    -8.796
  20      16.569    34.890   -51.459    -0.942   -17.304    36.716
  21     -10.684    16.854    -6.170   -47.894   -26.118    31.122
  22      17.407    10.599   -28.006     0.591   -10.062    -8.381
  23      40.144    -6.804   -33.341     7.529    20.828    22.363
  24      -5.551    18.649   -13.098     9.400    26.238    19.936
  25      78.964    15.117   -94.081    18.751   -26.451    52.195
  26     -88.401    91.077    -2.676   -97.988   -35.888   -64.615
  27      10.042    39.596   -49.638    -3.223    88.517   -58.415
  28      56.143   -34.196   -21.948    20.881   -26.990    75.773
  29     -59.089    46.160    12.929  -149.133   -13.182    27.976
  30      38.218     1.406   -39.623    65.617    34.921   -74.194
```

In r²SCAN, every nucleus was given a gyromagnetic ratio of 1 MHz/T, so a coupling in MHz, times half of the cell's moment of 6.000 μB, is a field in tesla.

```
Fermi contact (isotropic) hyperfine coupling parameter (MHz)
 -------------------------------------------------------------
  ion      A_pw      A_1PS     A_1AE     A_1c      A_tot
 -------------------------------------------------------------
   1      -0.027    -0.026     1.085    -0.032     1.083
   2      -0.033    -0.031     1.067    -0.041     1.065
   3      -0.022    -0.021     1.047    -0.024     1.046
   4      -0.001    -0.001     0.047    -0.001     0.047
   5      -0.029    -0.027     0.979    -0.036     0.978
   6      -0.001    -0.001     0.059    -0.001     0.059
   7      -0.059    -0.056     2.384    -0.068     2.381
   8      -0.028    -0.027     1.248    -0.031     1.246
   9      -0.002    -0.002     0.053    -0.003     0.053
  10      -0.001    -0.000     0.017    -0.001     0.017
  11      -0.001    -0.001     0.071    -0.002     0.071
  12      -0.002    -0.002     0.043    -0.002     0.043
  13      -0.026    -0.024     1.075    -0.029     1.074
  14      -0.000    -0.000     0.012    -0.001     0.012
  15      -0.028    -0.026     1.074    -0.032     1.072
  16      -0.030    -0.028     1.089    -0.036     1.087
  17      -0.029    -0.028     0.990    -0.037     0.988
  18      -0.029    -0.027     1.119    -0.034     1.117
  19       0.039     0.039     0.066    -0.061     0.066
  20      15.868    15.871    16.132   -24.636    16.129
  21      15.832    15.834    16.195   -24.577    16.193
  22      -0.001    -0.001     0.201     0.001     0.201
  23      -0.000    -0.000     0.028     0.000     0.028
  24      -0.001    -0.001     0.160     0.001     0.160
  25      -0.000    -0.000     0.198     0.002     0.198
  26      -0.000    -0.000     0.072     0.000     0.072
  27      -0.000    -0.000     0.200     0.002     0.200
  28       0.001     0.001    -0.114    -0.001    -0.114
  29       0.001     0.001     0.223     0.002     0.223
  30       0.001     0.001    -0.205    -0.002    -0.205

Dipolar hyperfine coupling parameters (MHz)
 ---------------------------------------------------------------------
  ion      A_xx      A_yy      A_zz      A_xy      A_xz      A_yz
 ---------------------------------------------------------------------
   1      -0.150     0.302    -0.152    -0.320     0.063    -0.174
   2       0.441    -0.196    -0.245     0.214    -0.342    -0.101
   3       0.224    -0.083    -0.140    -0.293     0.237    -0.131
   4       0.006    -0.005    -0.001     0.007     0.015     0.008
   5      -0.236    -0.066     0.303     0.110     0.218     0.401
   6       0.036     0.001    -0.037    -0.013    -0.005    -0.008
   7      -0.250     0.162     0.088     0.103    -0.005     0.368
   8      -0.113     0.170    -0.057    -0.284     0.090    -0.274
   9      -0.010    -0.001     0.011    -0.016     0.002    -0.018
  10       0.029    -0.014    -0.015     0.003    -0.015     0.005
  11       0.003    -0.018     0.014     0.008     0.007    -0.009
  12      -0.017     0.009     0.008     0.013    -0.002     0.010
  13      -0.089     0.362    -0.273     0.227     0.025     0.130
  14      -0.007    -0.004     0.011    -0.010    -0.017     0.009
  15       0.415    -0.207    -0.208     0.123    -0.267     0.024
  16       0.326    -0.121    -0.205    -0.264     0.318    -0.084
  17      -0.166    -0.238     0.404     0.094    -0.380    -0.156
  18       0.008    -0.155     0.147     0.006    -0.397    -0.011
  19       0.004     0.016    -0.019    -0.028    -0.033    -0.000
  20      -0.089     1.194    -1.106    -0.009    -0.795     1.242
  21       0.185     0.400    -0.585    -1.149    -1.081     0.618
  22       0.035    -0.003    -0.033     0.012    -0.005    -0.001
  23       0.001    -0.005     0.004     0.005    -0.012    -0.003
  24      -0.017    -0.007     0.023    -0.015     0.022    -0.020
  25      -0.014    -0.003     0.017     0.007    -0.006     0.003
  26       0.020    -0.015    -0.004     0.018     0.015     0.005
  27      -0.001    -0.009     0.011     0.002     0.016    -0.001
  28      -0.034     0.035    -0.000     0.014     0.017    -0.009
  29      -0.002    -0.012     0.014    -0.007     0.003    -0.002
  30       0.024     0.001    -0.025    -0.026    -0.004     0.001
```

In LAK, every nucleus was given a gyromagnetic ratio of 1 MHz/T, so a coupling in MHz, times half of the cell's moment of 6.000 μB, is a field in tesla.

```
Fermi contact (isotropic) hyperfine coupling parameter (MHz)
 -------------------------------------------------------------
  ion      A_pw      A_1PS     A_1AE     A_1c      A_tot
 -------------------------------------------------------------
   1      -0.030    -0.030     1.281    -0.038     1.281
   2      -0.033    -0.032     1.175    -0.044     1.175
   3      -0.023    -0.023     1.138    -0.027     1.138
   4      -0.005    -0.004     0.165    -0.006     0.165
   5      -0.030    -0.029     1.104    -0.039     1.104
   6      -0.003    -0.003     0.098    -0.004     0.098
   7      -0.062    -0.061     2.690    -0.075     2.688
   8      -0.028    -0.028     1.372    -0.033     1.372
   9      -0.004    -0.004     0.085    -0.006     0.085
  10      -0.001    -0.001     0.011    -0.002     0.011
  11      -0.002    -0.002     0.096    -0.003     0.096
  12      -0.002    -0.002     0.056    -0.004     0.056
  13      -0.027    -0.026     1.185    -0.033     1.185
  14      -0.001    -0.001     0.025    -0.002     0.025
  15      -0.028    -0.027     1.180    -0.035     1.179
  16      -0.031    -0.030     1.220    -0.039     1.220
  17      -0.030    -0.029     1.140    -0.039     1.140
  18      -0.029    -0.028     1.227    -0.036     1.226
  19       0.016     0.016     0.188    -0.025     0.188
  20      16.237    16.222    15.486   -25.183    15.501
  21      16.208    16.193    15.452   -25.136    15.467
  22       0.013     0.021    -1.968    -0.004    -1.976
  23      -0.000    -0.000    -0.014    -0.001    -0.014
  24      -0.011    -0.042     2.007     0.036     2.037
  25      -0.000    -0.001     0.255     0.000     0.255
  26      -0.001    -0.001     0.190    -0.001     0.191
  27       0.001     0.001     0.160     0.001     0.160
  28       0.002     0.001    -0.073    -0.002    -0.073
  29       0.002     0.002     0.274     0.002     0.275
  30       0.003     0.003    -0.258    -0.001    -0.258

Dipolar hyperfine coupling parameters (MHz)
 ---------------------------------------------------------------------
  ion      A_xx      A_yy      A_zz      A_xy      A_xz      A_yz
 ---------------------------------------------------------------------
   1      -0.159     0.319    -0.160    -0.338     0.073    -0.188
   2       0.452    -0.202    -0.251     0.235    -0.327    -0.096
   3       0.225    -0.091    -0.134    -0.294     0.249    -0.135
   4      -0.010    -0.015     0.025     0.010     0.028     0.020
   5      -0.227    -0.071     0.298     0.123     0.233     0.409
   6       0.048    -0.015    -0.033    -0.010    -0.026    -0.011
   7      -0.299     0.203     0.097     0.115     0.027     0.397
   8      -0.136     0.197    -0.061    -0.290     0.108    -0.293
   9      -0.016    -0.009     0.025    -0.013     0.002    -0.012
  10       0.026    -0.012    -0.014     0.000    -0.014    -0.001
  11       0.003    -0.018     0.014     0.006     0.009    -0.008
  12      -0.020     0.011     0.010     0.013    -0.003     0.009
  13      -0.083     0.361    -0.279     0.242     0.031     0.143
  14      -0.008    -0.004     0.012    -0.013    -0.015     0.008
  15       0.436    -0.217    -0.219     0.127    -0.259     0.022
  16       0.332    -0.136    -0.196    -0.259     0.336    -0.100
  17      -0.165    -0.245     0.410     0.103    -0.362    -0.175
  18       0.010    -0.183     0.173     0.017    -0.407    -0.009
  19       0.008     0.014    -0.022    -0.025    -0.035     0.005
  20      -0.029     1.200    -1.171     0.199    -0.768     1.229
  21       0.134     0.366    -0.499    -1.057    -1.032     0.687
  22       0.037    -0.019    -0.018     0.008     0.015    -0.003
  23       0.000    -0.003     0.003     0.005    -0.011    -0.003
  24      -0.021    -0.007     0.027    -0.012     0.017    -0.030
  25      -0.013    -0.003     0.016     0.007    -0.007     0.001
  26       0.020    -0.017    -0.003     0.015     0.017     0.004
  27       0.000    -0.010     0.010     0.004     0.014    -0.004
  28      -0.033     0.039    -0.006     0.015     0.016    -0.009
  29      -0.001    -0.013     0.013    -0.002     0.001    -0.004
  30       0.022    -0.000    -0.022    -0.025    -0.001     0.001
```

At Co3, atom 21 of the table, the tensor's principal values are -26.01, -50.00 and 76.01 V/Å². As 1 V/Å² is 10²⁰ V/m², Vzz = 7.601×10²¹ V/m², and η = |-2.601 − (-5.000)|/7.601 = 0.32. Its coupling is C_Q = eQVzz/h = 0.02418 × (420) × (7.601) = 77.191 MHz.

| Site | Atoms | Vzz (10²¹ V/m²) | η |
| --- | --- | --- | --- |
| Cl1 | 1 | -7.134 ± 0.328 | 0.67 ± 0.05 |
| Cl2 | 1 | +11.359 ± 0.572 | 0.52 ± 0.06 |
| Cl3 | 1 | +10.075 ± 0.481 | 0.69 ± 0.01 |
| Cl4 | 1 | +12.991 ± 0.484 | 0.43 ± 0.06 |
| Cl5 | 1 | +11.405 ± 0.633 | 0.44 ± 0.06 |
| Cl6 | 1 | +12.509 ± 0.670 | 0.56 ± 0.06 |
| Cl7 | 1 | -8.648 ± 0.650 | 0.97 ± <0.01 |
| Cl8 | 1 | +13.038 ± 0.872 | 0.62 ± 0.01 |
| Cl9 | 1 | +15.996 ± 0.801 | 0.10 ± 0.02 |
| Cl10 | 1 | +20.402 ± 0.955 | 0.16 ± 0.01 |
| Cl11 | 1 | +17.328 ± 0.854 | 0.61 ± 0.02 |
| Cl12 | 1 | -13.195 ± 0.780 | 0.88 ± 0.02 |
| Cl13 | 1 | +12.468 ± 0.639 | 0.69 ± <0.01 |
| Cl14 | 1 | -15.356 ± 0.716 | 0.77 ± 0.02 |
| Cl15 | 1 | -11.028 ± 0.653 | 0.71 ± <0.01 |
| Cl16 | 1 | -10.816 ± 0.782 | 0.64 ± 0.05 |
| Cl17 | 1 | -11.271 ± 0.778 | 0.98 ± 0.01 |
| Cl18 | 1 | +11.607 ± 0.758 | 0.46 ± 0.02 |
| Co1 | 1 | +2.200 ± 0.017 | 0.68 ± 0.02 |
| Co2 | 1 | -6.644 ± 0.153 | 0.64 ± 0.18 |
| Co3 | 1 | +7.601 ± 0.244 | 0.32 ± 0.04 |
| Ga1 | 1 | -3.410 ± 0.242 | 0.26 ± 0.01 |
| Ga2 | 1 | +4.808 ± 0.084 | 0.98 ± 0.01 |
| Ga3 | 1 | +4.089 ± 0.224 | 0.93 ± <0.01 |
| Ga4 | 1 | -11.606 ± 0.396 | 0.43 ± 0.02 |
| Ga5 | 1 | -15.189 ± 0.343 | 0.95 ± 0.04 |
| Ga6 | 1 | -12.065 ± 0.561 | 0.61 ± 0.02 |
| Ga7 | 1 | -10.504 ± 0.584 | 0.18 ± 0.01 |
| Ga8 | 1 | -16.066 ± 0.412 | 0.96 ± 0.04 |
| Ga9 | 1 | -11.944 ± 0.553 | 0.48 ± 0.02 |

| Site | Nucleus | C_Q (MHz) | Lines with no applied or hyperfine field (MHz) |
| --- | --- | --- | --- |
| Cl1 | ³⁵Cl | +14.09 ± 0.65 | 7.55 |
| Cl2 | ³⁵Cl | -22.44 ± 1.13 | 11.72 |
| Cl3 | ³⁵Cl | -19.90 ± 0.95 | 10.72 |
| Cl4 | ³⁵Cl | -25.66 ± 0.96 | 13.22 |
| Cl5 | ³⁵Cl | -22.53 ± 1.25 | 11.62 |
| Cl6 | ³⁵Cl | -24.71 ± 1.32 | 12.98 |
| Cl7 | ³⁵Cl | +17.08 ± 1.28 | 9.79 |
| Cl8 | ³⁵Cl | -25.76 ± 1.72 | 13.67 |
| Cl9 | ³⁵Cl | -31.6 ± 1.6 | 15.8 |
| Cl10 | ³⁵Cl | -40.3 ± 1.9 | 20.2 |
| Cl11 | ³⁵Cl | -34.2 ± 1.7 | 18.2 |
| Cl12 | ³⁵Cl | +26.07 ± 1.54 | 14.62 |
| Cl13 | ³⁵Cl | -24.63 ± 1.26 | 13.25 |
| Cl14 | ³⁵Cl | +30.3 ± 1.4 | 16.6 |
| Cl15 | ³⁵Cl | +21.79 ± 1.29 | 11.77 |
| Cl16 | ³⁵Cl | +21.37 ± 1.54 | 11.39 |
| Cl17 | ³⁵Cl | +22.26 ± 1.54 | 12.78 |
| Cl18 | ³⁵Cl | -22.93 ± 1.50 | 11.86 |
| Co1 | ⁵⁹Co | +22.35 ± 0.17 | 3.23, 2.90, 4.55 |
| Co2 | ⁵⁹Co | -67.5 ± 1.6 | 9.4, 8.8, 13.8 |
| Co3 | ⁵⁹Co | +77.2 ± 2.5 | 7.2, 10.6, 16.4 |
| Ga1 | ⁶⁹Ga | -14.10 ± 1.00 | 7.13 |
| Ga2 | ⁶⁹Ga | +19.88 ± 0.35 | 11.41 |
| Ga3 | ⁶⁹Ga | +16.91 ± 0.93 | 9.61 |
| Ga4 | ⁶⁹Ga | -48.0 ± 1.6 | 24.7 |
| Ga5 | ⁶⁹Ga | -62.8 ± 1.4 | 35.8 |
| Ga6 | ⁶⁹Ga | -49.9 ± 2.3 | 26.4 |
| Ga7 | ⁶⁹Ga | -43.4 ± 2.4 | 21.8 |
| Ga8 | ⁶⁹Ga | -66.4 ± 1.7 | 37.9 |
| Ga9 | ⁶⁹Ga | -49.4 ± 2.3 | 25.6 |

A contact field is the valence coupling A_tot and the core's A_1c together. The table's values are r²SCAN's, but for its last column. At Co2 the field is (16.129 + (-24.636)) × 3.000 = -25.52 T. A negative field opposes the cell's net magnetic moment. Moments are those inside a sphere round each atom.

| Site | Moment (μB) | Valence part (T) | Core part (T) | Contact field (T) | Largest dipolar part (T) | Contact field in LAK (T) |
| --- | --- | --- | --- | --- | --- | --- |
| Cl1 | +0.028 | +3.25 | -0.10 | +3.15 ± 0.58 | +1.55 | +3.73 |
| Cl2 | +0.033 | +3.20 | -0.12 | +3.07 ± 0.32 | +1.95 | +3.39 |
| Cl3 | +0.023 | +3.14 | -0.07 | +3.07 ± 0.27 | +1.54 | +3.33 |
| Cl4 | +0.001 | +0.14 | +0.00 | +0.14 ± 0.34 | +0.07 | +0.48 |
| Cl5 | +0.029 | +2.93 | -0.11 | +2.83 ± 0.37 | +1.88 | +3.19 |
| Cl6 | +0.001 | +0.18 | +0.00 | +0.17 ± 0.11 | +0.12 | +0.28 |
| Cl7 | +0.060 | +7.14 | -0.20 | +6.94 ± 0.90 | +1.51 | +7.84 |
| Cl8 | +0.029 | +3.74 | -0.09 | +3.65 ± 0.37 | +1.47 | +4.02 |
| Cl9 | +0.002 | +0.16 | -0.01 | +0.15 ± 0.09 | +0.08 | +0.24 |
| Cl10 | +0.000 | +0.05 | +0.00 | +0.05 ± 0.02 | +0.10 | +0.03 |
| Cl11 | +0.002 | +0.21 | -0.01 | +0.21 ± 0.07 | -0.07 | +0.28 |
| Cl12 | +0.002 | +0.13 | -0.01 | +0.12 ± 0.03 | -0.07 | +0.16 |
| Cl13 | +0.026 | +3.22 | -0.09 | +3.14 ± 0.32 | +1.44 | +3.46 |
| Cl14 | +0.000 | +0.04 | +0.00 | +0.03 ± 0.04 | +0.08 | +0.07 |
| Cl15 | +0.028 | +3.22 | -0.10 | +3.12 ± 0.31 | +1.59 | +3.43 |
| Cl16 | +0.030 | +3.26 | -0.11 | +3.15 ± 0.39 | +1.75 | +3.54 |
| Cl17 | +0.029 | +2.96 | -0.11 | +2.85 ± 0.45 | +1.90 | +3.30 |
| Cl18 | +0.029 | +3.35 | -0.10 | +3.25 ± 0.32 | +1.44 | +3.57 |
| Co1 | +0.006 | +0.20 | -0.18 | +0.02 ± 0.47 | -0.14 | +0.49 |
| Co2 | +2.648 | +48.39 | -73.91 | -25.52 ± 3.52 | -5.81 | -29.04 |
| Co3 | +2.639 | +48.58 | -73.73 | -25.15 ± 3.85 | +6.00 | -29.01 |
| Ga1 | +0.001 | +0.60 | +0.00 | +0.61 ± 6.55 | +0.12 | -5.94 |
| Ga2 | +0.000 | +0.08 | +0.00 | +0.08 ± 0.13 | +0.05 | -0.04 |
| Ga3 | +0.001 | +0.48 | +0.00 | +0.48 ± 5.74 | +0.13 | +6.22 |
| Ga4 | +0.001 | +0.59 | +0.01 | +0.60 ± 0.16 | -0.06 | +0.76 |
| Ga5 | +0.000 | +0.22 | +0.00 | +0.22 ± 0.35 | +0.10 | +0.57 |
| Ga6 | +0.000 | +0.60 | +0.01 | +0.61 ± 0.12 | +0.07 | +0.48 |
| Ga7 | +0.000 | -0.34 | +0.00 | -0.35 ± 0.12 | -0.13 | -0.22 |
| Ga8 | +0.000 | +0.67 | +0.01 | +0.68 ± 0.16 | -0.05 | +0.83 |
| Ga9 | +0.000 | -0.62 | -0.01 | -0.62 ± 0.16 | +0.12 | -0.78 |

### GaCl3, a competing phase

Within 0.02 Å its space group is P21/c, and its cell of 16 atoms has these vectors in Å, which fix x, y and z: a₁ = (0.0000, -5.2182, 0.0000); a₂ = (-8.2776, 0.0000, 0.0096); a₃ = (3.1380, 0.0000, -9.8057). Each atom's number in VASP's tables for this cell (a supercell has its own), its site and its fractional coordinates are:

```
  1 Cl1   0.74810 0.67003 0.28928
  2 Cl1   0.24810 0.32997 0.21072
  3 Cl1   0.25190 0.32997 0.71072
  4 Cl1   0.75190 0.67003 0.78928
  5 Cl2   0.25462 0.66952 0.54700
  6 Cl2   0.75462 0.33048 0.95300
  7 Cl2   0.74538 0.33048 0.45300
  8 Cl2   0.24538 0.66952 0.04700
  9 Cl3   0.77838 0.99937 0.61416
 10 Cl3   0.27838 0.00063 0.88584
 11 Cl3   0.22162 0.00063 0.38584
 12 Cl3   0.72162 0.99937 0.11416
 13 Ga1   0.00082 0.79418 0.44913
 14 Ga1   0.50082 0.20582 0.05087
 15 Ga1   0.99918 0.20582 0.55087
 16 Ga1   0.49918 0.79418 0.94913
```

| Site | Atoms in the cell | Neighbours (within 1.2 times either atom's nearest, as they are or scaled by covalent radii, with no atom but hydrogen between; a cation among anions lists only those) |
| --- | --- | --- |
| Cl1 | 4 | 1 Ga at 2.11 Å |
| Cl2 | 4 | 1 Ga at 2.11 Å |
| Cl3 | 4 | 2 Ga at 2.31 Å |
| Ga1 | 4 | 4 Cl at 2.11–2.31 Å |

The main run is in r²SCAN, on a 5×3×3 mesh of k-points. Its settings, its last cycles and its gradients are:

```
ENCUT = 600
LASPH = True
EDIFF = 3.2e-06
ISMEAR = 0
SIGMA = 0.03
METAGGA = R2SCAN
LEFG = True

       N       E                     dE             d eps       ncg     rms          rms(c)
DAV:  13    -0.138996796149E+03    0.39115E-04   -0.24691E-06  2112   0.129E-02    0.117E-01
DAV:  14    -0.138996766235E+03    0.29914E-04   -0.34481E-05  2800   0.357E-02    0.598E-02
DAV:  15    -0.138996765445E+03    0.78967E-06   -0.95090E-06  2188   0.156E-02
   1 F= -.13899677E+03 E0= -.13899677E+03  d E =-.371834E-13

Electric field gradients (V/A^2)
---------------------------------------------------------------------
 ion       V_xx      V_yy      V_zz      V_xy      V_xz      V_yz
---------------------------------------------------------------------
   1     -88.678    19.061    69.617    47.946    56.700   144.972
   2     -88.678    19.061    69.617   -47.946    56.700  -144.972
   3     -88.678    19.061    69.617    47.946    56.700   144.972
   4     -88.678    19.061    69.617   -47.946    56.700  -144.972
   5      18.725    19.869   -38.594  -123.902   -92.636    89.080
   6      18.725    19.869   -38.594   123.902   -92.636   -89.080
   7      18.725    19.869   -38.594  -123.902   -92.636    89.080
   8      18.725    19.869   -38.594   123.902   -92.636   -89.080
   9      86.784   -52.741   -34.043    29.562    43.038   -94.172
  10      86.784   -52.741   -34.043   -29.562    43.038    94.172
  11      86.784   -52.741   -34.043    29.562    43.038   -94.172
  12      86.784   -52.741   -34.043   -29.562    43.038    94.172
  13      13.583    -6.878    -6.705    32.245     7.105   -99.054
  14      13.583    -6.878    -6.705   -32.245     7.105    99.054
  15      13.583    -6.878    -6.705    32.245     7.105   -99.054
  16      13.583    -6.878    -6.705   -32.245     7.105    99.054
```

For an error bar it is repeated in LAK, on a 5×3×3 mesh of k-points. Its settings, its last cycles and its gradients are:

```
ENCUT = 600
LASPH = True
EDIFF = 3.2e-06
ISMEAR = 0
SIGMA = 0.03
METAGGA = LAK
LEFG = True

       N       E                     dE             d eps       ncg     rms          rms(c)
DAV:  17     0.398016227633E+02    0.14652E-04   -0.64814E-08  1768   0.166E-03    0.103E-03
DAV:  18     0.398016130643E+02   -0.96990E-05   -0.63192E-08  1712   0.143E-03    0.389E-04
DAV:  19     0.398016127742E+02   -0.29012E-06   -0.42560E-08  1664   0.135E-03
   1 F= 0.39801613E+02 E0= 0.39801613E+02  d E =-.530235E-18

Electric field gradients (V/A^2)
---------------------------------------------------------------------
 ion       V_xx      V_yy      V_zz      V_xy      V_xz      V_yz
---------------------------------------------------------------------
   1     -83.733    18.178    65.555    44.603    53.011   136.858
   2     -83.733    18.178    65.555   -44.603    53.011  -136.858
   3     -83.733    18.178    65.555    44.603    53.011   136.858
   4     -83.733    18.178    65.555   -44.603    53.011  -136.858
   5      17.126    18.902   -36.028  -116.468   -87.221    84.420
   6      17.126    18.902   -36.028   116.468   -87.221   -84.420
   7      17.126    18.902   -36.028  -116.468   -87.221    84.420
   8      17.126    18.902   -36.028   116.468   -87.221   -84.420
   9      82.243   -49.982   -32.261    28.022    40.807   -89.309
  10      82.243   -49.982   -32.261   -28.022    40.807    89.309
  11      82.243   -49.982   -32.261    28.022    40.807   -89.309
  12      82.243   -49.982   -32.261   -28.022    40.807    89.309
  13      13.957    -7.094    -6.864    32.716     7.296  -100.488
  14      13.957    -7.094    -6.864   -32.716     7.296   100.488
  15      13.957    -7.094    -6.864    32.716     7.296  -100.488
  16      13.957    -7.094    -6.864   -32.716     7.296   100.488
```

At Ga1, atom 13 of the table, the tensor's principal values are 15.82, 96.26 and -112.09 V/Å². As 1 V/Å² is 10²⁰ V/m², Vzz = -11.209×10²¹ V/m², and η = |1.582 − (9.626)|/11.209 = 0.72. Its coupling is C_Q = eQVzz/h = 0.02418 × (171) × (-11.209) = -46.345 MHz.

| Site | Atoms | Vzz (10²¹ V/m²) | η |
| --- | --- | --- | --- |
| Cl1 | 4 | +20.996 ± 1.215 | 0.02 ± <0.01 |
| Cl2 | 4 | +20.970 ± 1.215 | 0.02 ± <0.01 |
| Cl3 | 4 | -14.901 ± 0.773 | 0.35 ± <0.01 |
| Ga1 | 4 | -11.209 ± 0.173 | 0.72 ± <0.01 |

| Site | Nucleus | C_Q (MHz) | Lines with no applied or hyperfine field (MHz) |
| --- | --- | --- | --- |
| Cl1 | ³⁵Cl | -41.5 ± 2.4 | 20.7 |
| Cl2 | ³⁵Cl | -41.4 ± 2.4 | 20.7 |
| Cl3 | ³⁵Cl | +29.44 ± 1.53 | 15.01 |
| Ga1 | ⁶⁹Ga | -46.3 ± 0.7 | 25.1 |

### GaCo, a competing phase

Within 0.02 Å its space group is Pm-3m, and its cell of 2 atoms has these vectors in Å, which fix x, y and z: a₁ = (2.8410, 0.0000, 0.0000); a₂ = (0.0000, 2.8410, 0.0000); a₃ = (0.0000, 0.0000, 2.8410). Each atom's number in VASP's tables for this cell (a supercell has its own), its site and its fractional coordinates are:

```
  1 Co1   0.00000 0.00000 0.00000
  2 Ga1   0.50000 0.50000 0.50000
```

| Site | Atoms in the cell | Neighbours (within 1.2 times either atom's nearest, as they are or scaled by covalent radii, with no atom but hydrogen between; a cation among anions lists only those) |
| --- | --- | --- |
| Co1 | 1 | 8 Ga at 2.46 Å; 6 Co at 2.84 Å |
| Ga1 | 1 | 8 Co at 2.46 Å; 6 Ga at 2.84 Å |

The main run is in r²SCAN, on a 14×14×14 mesh of k-points. Its settings, its last cycles and its gradients are:

```
ENCUT = 600
LASPH = True
EDIFF = 4e-07
ISMEAR = 0
SIGMA = 0.1
ISPIN = 2
METAGGA = R2SCAN
LEFG = True
LHYPERFINE = True
NGYROMAG = 1 1

       N       E                     dE             d eps       ncg     rms          rms(c)
DAV:  20    -0.261687987444E+02    0.10640E-05   -0.73847E-06 15744   0.636E-02    0.149E-02
DAV:  21    -0.261687964839E+02    0.22605E-05   -0.47658E-06 14608   0.457E-02    0.404E-03
DAV:  22    -0.261687963769E+02    0.10703E-06   -0.26424E-07  8000   0.108E-02
   1 F= -.26168796E+02 E0= -.26166384E+02  d E =-.482437E-02  mag=     0.3555

Electric field gradients (V/A^2)
---------------------------------------------------------------------
 ion       V_xx      V_yy      V_zz      V_xy      V_xz      V_yz
---------------------------------------------------------------------
   1      -0.000    -0.000     0.000     0.000    -0.000    -0.000
   2      -0.000     0.000    -0.000    -0.000     0.000     0.000
```

For an error bar it is repeated in LAK, on a 14×14×14 mesh of k-points. Its settings, its last cycles and its gradients are:

```
ENCUT = 600
LASPH = True
EDIFF = 4e-07
ISMEAR = 0
SIGMA = 0.1
ISPIN = 2
METAGGA = LAK
LEFG = True
LHYPERFINE = True
NGYROMAG = 1 1

       N       E                     dE             d eps       ncg     rms          rms(c)
DAV:  22     0.182395269193E+02   -0.38920E-04   -0.87323E-05 18288   0.186E-01    0.298E-03
DAV:  23     0.182395257253E+02   -0.11941E-05   -0.21115E-06 14952   0.298E-02    0.189E-03
DAV:  24     0.182395259698E+02    0.24455E-06   -0.20113E-07  7248   0.171E-02
   1 F= 0.18239526E+02 E0= 0.18242178E+02  d E =-.530405E-02  mag=     0.4875

Electric field gradients (V/A^2)
---------------------------------------------------------------------
 ion       V_xx      V_yy      V_zz      V_xy      V_xz      V_yz
---------------------------------------------------------------------
   1      -0.000    -0.000     0.000    -0.000    -0.000    -0.000
   2      -0.000    -0.000     0.000    -0.000    -0.000    -0.000
```

Every gradient is under 0.005×10²¹ V/m², which is the numerical noise.

| Site | Atoms | Vzz (10²¹ V/m²) | η |
| --- | --- | --- | --- |
| Co1 | 1 | +0.000 ± <0.001 | none |
| Ga1 | 1 | +0.000 ± <0.001 | none |

No fields are given, since they need both runs, each with a net moment, by which VASP divides its couplings.

### Pictures

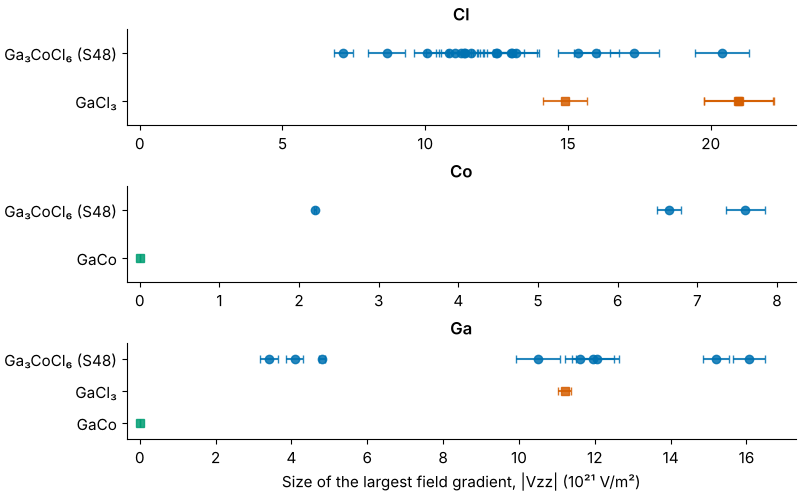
The size of the largest principal field gradient, |Vzz|, at each site of Ga3CoCl6 (S48), as circles, and of its competing phases, as squares, in VASP's r²SCAN+U (with no U in GaCo). A bar is the change to LAK. Each element has its own scale.

### Wall times

Each is the whole time from the start to the converged result. Like runs can differ several times over from one machine to another.

```
VASP, r²SCAN+U, field gradients and hyperfine couplings with parallel spins, Ga3CoCl6 (S48), 30 atoms, 600 eV, 3×3×3 k-points: 180.8 min on 16 virtual CPU cores (AMD EPYC)
VASP, LAK+U, field gradients and hyperfine couplings with parallel spins, Ga3CoCl6 (S48), 30 atoms, 600 eV, 3×3×3 k-points: 255.9 min on 16 virtual CPU cores (Intel(R) Xeon(R) Processor)
VASP, r²SCAN, field gradients, GaCl3, 16 atoms, 600 eV, 5×3×3 k-points: 3.8 min on 16 virtual CPU cores (AMD EPYC)
VASP, LAK, field gradients, GaCl3, 16 atoms, 600 eV, 5×3×3 k-points: 4.4 min on 16 virtual CPU cores (Intel(R) Xeon(R) Processor)
VASP, r²SCAN, field gradients and hyperfine couplings with parallel spins, GaCo, 2 atoms, 600 eV, 14×14×14 k-points: 1.6 min on 16 virtual CPU cores (AMD EPYC)
VASP, LAK, field gradients and hyperfine couplings with parallel spins, GaCo, 2 atoms, 600 eV, 14×14×14 k-points: 1.4 min on 16 virtual CPU cores (Intel(R) Xeon(R) Processor)
```

Further known sources of error: the PAW files or their frozen cores.

## Core-level photoemission of Ga3CoCl6, polymorph S48

A core electron's binding energy is the cost of taking it out, and has two parts. The first is the depth of its level in the ground state, which follows the electrostatic potential at the atom. The second is the energy that the other electrons gain as they screen the hole. The second's change between crystals can outweigh the first's, so both are calculated. What the hole adds to the depth is E(hole) − E(ground) + the level in that supercell + the images' correction, or in a metal less the Fermi level in place of that correction. Softer PAW files move the zero of all levels, so a supercell's level differs from that in the crystal's own cell.

The depths come from the crystal's own cell, in r²SCAN+U at a cutoff of 500 eV, on the structure that r²SCAN+rVV10 relaxed. They are repeated in LAK, a meta-GGA of another design, for an error bar. A level includes exchange and correlation, and feels the potential over its own shell, so its shifts differ from shell to shell, and from those of the electrostatic potential at the core. The holes are made one at a time in supercells, in the same functional at 450 eV with the atoms held, and with softer PAW files for the atoms that only screen. They are made on sites that are picked to differ in depth and in neighbours, and each other site takes the screening of the one that is most like it in both.

Every energy with a hole holds a constant of that atom's PAW file, so the sums below aren't binding energies, and only their differences between crystals or sites have meaning. Each crystal's energies are counted from its own valence top, or from its Fermi level if it has no gap. A spectrometer counts from the Fermi level, whose place in a gap depends on the sample, so a measurement would shift all of one insulator's lines together, and their spacings are the safer test. Spin–orbit partners, multiplets and satellites aren't calculated.

Polymorph S48 has the space group P1 and 30 atoms in its cell. Taken as metals: GaCo.

Spins in S48 are parallel (ferromagnetic), as relaxed, which need not be the lowest order; in GaCo are parallel (ferromagnetic), as relaxed, which need not be the lowest order. U − J is 2.4 eV on Co (set by HSE06's moment in polymorph F2), in r²SCAN and LAK alike. The orbitals' filling isn't controlled, so a shell that can be filled in several ways need not be in the lowest, or in the same one in every run. There is no Hubbard U in GaCo, since metals and phases without spin get none, so a comparison between a phase with it and one without mixes two methods, which ± leaves out.

For reference, GaCl3 and GaCo are relaxed in r²SCAN+rVV10 with no U and put through the same calculation, but for the U. They made up the lowest mixture of competing phases at 0 K in the learned potential of the structure search. DFT may favour another mixture, so a sample that split could hold other phases, with other spectra.

### Ga3CoCl6, polymorph S48

Within 0.02 Å its space group is P1, and its cell of 30 atoms has these vectors in Å, which fix x, y and z: a₁ = (9.1201, 0.0009, 0.0296); a₂ = (3.9363, 8.5600, -0.0118); a₃ = (3.1450, -1.3310, 9.2800). Each atom's number in VASP's tables for this cell (a supercell has its own), its site and its fractional coordinates are:

(This output is printed above, under “Field gradients and hyperfine fields at the nuclei of Ga3CoCl6, polymorph S48”.)

(This table is printed above, under “Field gradients and hyperfine fields at the nuclei of Ga3CoCl6, polymorph S48”.)

The ground state in r²SCAN+U, on a 3×3×3 mesh, where the highest filled level is at 0.8882 and the lowest empty one at 3.4214 eV. Its core levels, by atom, are:

```
       N       E                     dE             d eps       ncg     rms          rms(c)
DAV:  32    -0.280959875848E+03   -0.34970E-05   -0.20126E-05  8352   0.120E-01
   1 F= -.28095988E+03 E0= -.28095988E+03  d E =-.716001E-29  mag=     6.0002

the core state eigenenergies are
   1-  1s  -2776.3772  2s   -254.4073  2p   -193.2972
   2-  1s  -2776.3556  2s   -254.4024  2p   -193.2908
   3-  1s  -2776.5961  2s   -254.6293  2p   -193.5189
   4-  1s  -2776.1742  2s   -254.2126  2p   -193.1018
   5-  1s  -2776.3635  2s   -254.3927  2p   -193.2827
   6-  1s  -2775.9663  2s   -254.0108  2p   -192.8995
   7-  1s  -2776.1559  2s   -254.2055  2p   -193.0935
   8-  1s  -2776.1724  2s   -254.2112  2p   -193.1002
   9-  1s  -2775.9981  2s   -254.0356  2p   -192.9249
  10-  1s  -2776.4856  2s   -254.5326  2p   -193.4209
  11-  1s  -2777.1272  2s   -255.1664  2p   -194.0555
  12-  1s  -2777.2839  2s   -255.3072  2p   -194.1978
  13-  1s  -2776.4745  2s   -254.5100  2p   -193.3994
  14-  1s  -2777.1275  2s   -255.1564  2p   -194.0464
  15-  1s  -2776.1276  2s   -254.1771  2p   -193.0653
  16-  1s  -2776.4011  2s   -254.4357  2p   -193.3252
  17-  1s  -2776.3817  2s   -254.4184  2p   -193.3076
  18-  1s  -2776.5154  2s   -254.5483  2p   -193.4379
  19-  1s  -7639.2655  2s   -906.9036  2p   -778.8791
  20-  1s  -7641.2391  2s   -908.5610  2p   -780.5522
  21-  1s  -7640.9210  2s   -908.2528  2p   -780.2430
  22-  1s -10288.7673  2s  -1277.2610  2p  -1115.0663  3s   -150.2897  3p   -100.2440
  23-  1s -10290.0863  2s  -1278.5482  2p  -1116.3450  3s   -151.8750  3p   -101.8255
  24-  1s -10288.5563  2s  -1277.0514  2p  -1114.8564  3s   -150.0822  3p   -100.0356
  25-  1s -10289.3174  2s  -1277.8001  2p  -1115.6011  3s   -150.9476  3p   -100.8962
  26-  1s -10289.0503  2s  -1277.5501  2p  -1115.3497  3s   -150.6929  3p   -100.6413
  27-  1s -10289.1123  2s  -1277.5956  2p  -1115.3957  3s   -150.7677  3p   -100.7161
  28-  1s -10288.9502  2s  -1277.4270  2p  -1115.2269  3s   -150.6187  3p   -100.5670
  29-  1s -10289.0459  2s  -1277.5490  2p  -1115.3477  3s   -150.7058  3p   -100.6543
  30-  1s -10288.8153  2s  -1277.2930  2p  -1115.0931  3s   -150.4755  3p   -100.4236
```

The ground state in LAK+U, on a 3×3×3 mesh, where the highest filled level is at 1.0143 and the lowest empty one at 3.7178 eV. Its core levels, by atom, are:

```
       N       E                     dE             d eps       ncg     rms          rms(c)
DAV:  45     0.117753835072E+03   -0.54795E-05   -0.22960E-05  8112   0.430E-02
   1 F= 0.11775384E+03 E0= 0.11775384E+03  d E =-.760953E-27  mag=     6.0000

the core state eigenenergies are
   1-  1s  -2781.1113  2s   -256.9950  2p   -195.7340
   2-  1s  -2781.1293  2s   -257.0238  2p   -195.7618
   3-  1s  -2781.3747  2s   -257.2594  2p   -195.9983
   4-  1s  -2780.9320  2s   -256.8191  2p   -195.5578
   5-  1s  -2781.1554  2s   -257.0300  2p   -195.7696
   6-  1s  -2780.7322  2s   -256.6233  2p   -195.3617
   7-  1s  -2780.8958  2s   -256.7969  2p   -195.5346
   8-  1s  -2780.9572  2s   -256.8444  2p   -195.5831
   9-  1s  -2780.7814  2s   -256.6627  2p   -195.4018
  10-  1s  -2781.2613  2s   -257.1546  2p   -195.8927
  11-  1s  -2781.9249  2s   -257.8124  2p   -196.5510
  12-  1s  -2782.1066  2s   -257.9760  2p   -196.7159
  13-  1s  -2781.2674  2s   -257.1508  2p   -195.8898
  14-  1s  -2781.9348  2s   -257.8102  2p   -196.5497
  15-  1s  -2780.9050  2s   -256.8030  2p   -195.5409
  16-  1s  -2781.1706  2s   -257.0539  2p   -195.7929
  17-  1s  -2781.1415  2s   -257.0285  2p   -195.7672
  18-  1s  -2781.3044  2s   -257.1847  2p   -195.9239
  19-  1s  -7649.9272  2s   -911.8243  2p   -784.4722
  20-  1s  -7651.7765  2s   -913.4970  2p   -786.1133
  21-  1s  -7651.4476  2s   -913.1745  2p   -785.7904
  22-  1s -10300.9498  2s  -1283.1129  2p  -1121.6560  3s   -153.0327  3p   -102.6425
  23-  1s -10302.2555  2s  -1284.3764  2p  -1122.9073  3s   -154.6697  3p   -104.2684
  24-  1s -10300.7787  2s  -1282.9378  2p  -1121.4812  3s   -152.8536  3p   -102.4617
  25-  1s -10301.5280  2s  -1283.6718  2p  -1122.2095  3s   -153.7504  3p   -103.3496
  26-  1s -10301.1957  2s  -1283.3573  2p  -1121.8931  3s   -153.4529  3p   -103.0521
  27-  1s -10301.2952  2s  -1283.4404  2p  -1121.9765  3s   -153.5559  3p   -103.1547
  28-  1s -10301.1143  2s  -1283.2538  2p  -1121.7893  3s   -153.3946  3p   -102.9931
  29-  1s -10301.1774  2s  -1283.3426  2p  -1121.8774  3s   -153.4596  3p   -103.0587
  30-  1s -10300.9812  2s  -1283.1210  2p  -1121.6570  3s   -153.2485  3p   -102.8469
```

A level's depth is the highest filled level less its own energy:

| Site | Shell | Depth in r²SCAN (eV) | Depth in LAK (eV) |
| --- | --- | --- | --- |
| Cl1 | 2p | 194.185 | 196.748 |
| Cl2 | 2p | 194.179 | 196.776 |
| Cl3 | 2p | 194.407 | 197.013 |
| Cl4 | 2p | 193.990 | 196.572 |
| Cl5 | 2p | 194.171 | 196.784 |
| Cl6 | 2p | 193.788 | 196.376 |
| Cl7 | 2p | 193.982 | 196.549 |
| Cl8 | 2p | 193.988 | 196.597 |
| Cl9 | 2p | 193.813 | 196.416 |
| Cl10 | 2p | 194.309 | 196.907 |
| Cl11 | 2p | 194.944 | 197.565 |
| Cl12 | 2p | 195.086 | 197.730 |
| Cl13 | 2p | 194.288 | 196.904 |
| Cl14 | 2p | 194.935 | 197.564 |
| Cl15 | 2p | 193.954 | 196.555 |
| Cl16 | 2p | 194.213 | 196.807 |
| Cl17 | 2p | 194.196 | 196.781 |
| Cl18 | 2p | 194.326 | 196.938 |
| Co1 | 2p | 779.767 | 785.487 |
| Co2 | 2p | 781.440 | 787.128 |
| Co3 | 2p | 781.131 | 786.805 |
| Ga1 | 2p | 1115.955 | 1122.670 |
| Ga2 | 2p | 1117.233 | 1123.922 |
| Ga3 | 2p | 1115.745 | 1122.495 |
| Ga4 | 2p | 1116.489 | 1123.224 |
| Ga5 | 2p | 1116.238 | 1122.907 |
| Ga6 | 2p | 1116.284 | 1122.991 |
| Ga7 | 2p | 1116.115 | 1122.804 |
| Ga8 | 2p | 1116.236 | 1122.892 |
| Ga9 | 2p | 1115.981 | 1122.671 |

Its holes are made in a supercell of 30 atoms, in which a hole's images lie at least 9.1 Å away. The electron leaves the cell, whose charge a uniform background cancels.

The charge's images are screened by the electrons' permittivity, which r²SCAN gives, for independent particles, at zero frequency and on a 4×3×3 mesh, as:

```
  frequency dependent      REAL DIELECTRIC FUNCTION (independent particle, no local field effects) density-density
     E(ev)        X           Y           Z          XY          YZ          ZX
  --------------------------------------------------------------------------------------------------------------
    0.000000    4.307447    4.207163    4.458445    0.013309   -0.041930    0.047028
```

With it, Ewald's sum for a point charge in this supercell gives 0.532 eV, which the images have taken off the hole's energy and is added back.

A hole in Cl1's 2p shell, on a 3×3×3 mesh, with a net moment of 6 μB before it. The net moment is held, since making a hole flips no spin. The settings with the hole are below, and then the last cycles without it and with it.

```
ENCUT = 450
LREAL = Auto
NBANDS = 114
ISMEAR = 0
SIGMA = 0.03
ISPIN = 2
LDAU = True
LDAUL = -1 -1 2 -1
LDAUU = 0.0 0.0 2.4 0.0
METAGGA = R2SCAN
ICORELEVEL = 2
CLNT = 1
CLN = 2
CLL = 1
CLZ = 1
NELECT = 204.0
NUPDOWN = 6

       N       E                     dE             d eps       ncg     rms          rms(c)
DAV:  34    -0.281203664882E+03   -0.28917E-03   -0.17813E-04  6064   0.194E-01    0.221E-02
DAV:  35    -0.281203683607E+03   -0.18725E-04   -0.12112E-04  5256   0.272E-01
   1 F= -.28120368E+03 E0= -.28120368E+03  d E =-.496475E-25  mag=     5.9998
the core state eigenenergies are
   1-  1s  -2776.8176  2s   -254.8483  2p   -193.7382

       N       E                     dE             d eps       ncg     rms          rms(c)
DAV:  17    -0.368480818226E+03   -0.16055E-03   -0.43372E-04  6456   0.361E-01    0.376E-02
DAV:  18    -0.368480794327E+03    0.23899E-04   -0.12137E-04  4944   0.187E-01
   1 F= -.36848079E+03 E0= -.36848079E+03  d E =-.655199E-12  mag=     6.0000
```

VASP's list of core levels for the supercell without the hole has it at -193.7382 eV. So the hole adds (-368.481) − (-281.204) + (-193.738) + 0.532 = -280.483 eV to the level's depth.

A hole in Cl6's 2p shell, on a 3×3×3 mesh, with a net moment of 6 μB before it. The net moment is held, since making a hole flips no spin. The settings with the hole are below, and then the last cycles without it and with it.

```
ENCUT = 450
LREAL = Auto
NBANDS = 114
ISMEAR = 0
SIGMA = 0.03
ISPIN = 2
LDAU = True
LDAUL = -1 -1 2 -1
LDAUU = 0.0 0.0 2.4 0.0
METAGGA = R2SCAN
ICORELEVEL = 2
CLNT = 1
CLN = 2
CLL = 1
CLZ = 1
NELECT = 204.0
NUPDOWN = 6

       N       E                     dE             d eps       ncg     rms          rms(c)
DAV:  34    -0.281200404620E+03   -0.45614E-03   -0.45793E-04  7598   0.210E-01    0.514E-02
DAV:  35    -0.281200386085E+03    0.18534E-04   -0.42424E-05  4352   0.203E-01
   1 F= -.28120039E+03 E0= -.28120039E+03  d E =-.876987E-15  mag=     6.0005
the core state eigenenergies are
   1-  1s  -2776.4053  2s   -254.4521  2p   -193.3406

       N       E                     dE             d eps       ncg     rms          rms(c)
DAV:  14    -0.368810024418E+03   -0.10560E-03   -0.93888E-05  5408   0.239E-01    0.228E-02
DAV:  15    -0.368810042893E+03   -0.18474E-04   -0.12013E-04  5392   0.135E-01
   1 F= -.36881004E+03 E0= -.36881004E+03  d E =-.115422E-58  mag=     6.0000
```

VASP's list of core levels for the supercell without the hole has it at -193.3406 eV. So the hole adds (-368.810) − (-281.200) + (-193.341) + 0.532 = -280.418 eV to the level's depth.

A hole in Cl8's 2p shell, on a 3×3×3 mesh, with a net moment of 6 μB before it. The net moment is held, since making a hole flips no spin. The settings with the hole are below, and then the last cycles without it and with it.

```
ENCUT = 450
LREAL = Auto
NBANDS = 114
ISMEAR = 0
SIGMA = 0.03
ISPIN = 2
LDAU = True
LDAUL = -1 -1 2 -1
LDAUU = 0.0 0.0 2.4 0.0
METAGGA = R2SCAN
ICORELEVEL = 2
CLNT = 1
CLN = 2
CLL = 1
CLZ = 1
NELECT = 204.0
NUPDOWN = 6

       N       E                     dE             d eps       ncg     rms          rms(c)
DAV:  39    -0.281202041882E+03   -0.74988E-04   -0.28217E-04  6320   0.279E-01    0.160E-02
DAV:  40    -0.281202035817E+03    0.60651E-05   -0.77972E-05  4904   0.121E-01
   1 F= -.28120204E+03 E0= -.28120204E+03  d E =-.630764E-12  mag=     6.0002
the core state eigenenergies are
   1-  1s  -2776.6114  2s   -254.6528  2p   -193.5416

       N       E                     dE             d eps       ncg     rms          rms(c)
DAV:  29    -0.368535173924E+03   -0.25524E-03   -0.24707E-04  6616   0.248E-01    0.270E-02
DAV:  30    -0.368535189385E+03   -0.15461E-04   -0.22186E-04  5744   0.437E-01
   1 F= -.36853519E+03 E0= -.36853519E+03  d E =-.728698E-54  mag=     6.0000
```

VASP's list of core levels for the supercell without the hole has it at -193.5416 eV. So the hole adds (-368.535) − (-281.202) + (-193.542) + 0.532 = -280.343 eV to the level's depth.

A hole in Cl12's 2p shell, on a 3×3×3 mesh, with a net moment of 6 μB before it. The net moment is held, since making a hole flips no spin. The settings with the hole are below, and then the last cycles without it and with it.

```
ENCUT = 450
LREAL = Auto
NBANDS = 114
ISMEAR = 0
SIGMA = 0.03
ISPIN = 2
LDAU = True
LDAUL = -1 -1 2 -1
LDAUU = 0.0 0.0 2.4 0.0
METAGGA = R2SCAN
ICORELEVEL = 2
CLNT = 1
CLN = 2
CLL = 1
CLZ = 1
NELECT = 204.0
NUPDOWN = 6

       N       E                     dE             d eps       ncg     rms          rms(c)
DAV:  39    -0.281199671790E+03   -0.45231E-03   -0.36870E-04  6280   0.381E-01    0.488E-02
DAV:  40    -0.281199649475E+03    0.22315E-04   -0.27022E-04  5822   0.489E-01
   1 F= -.28119965E+03 E0= -.28119965E+03  d E =-.146034E-11  mag=     6.0000
the core state eigenenergies are
   1-  1s  -2777.7158  2s   -255.7430  2p   -194.6332

       N       E                     dE             d eps       ncg     rms          rms(c)
DAV:  14    -0.367459252870E+03   -0.75811E-04   -0.19550E-04  6768   0.177E-01    0.216E-02
DAV:  15    -0.367459263117E+03   -0.10247E-04   -0.26509E-05  4368   0.123E-01
   1 F= -.36745926E+03 E0= -.36745926E+03  d E =-.273006E-52  mag=     6.0000
```

VASP's list of core levels for the supercell without the hole has it at -194.6332 eV. So the hole adds (-367.459) − (-281.200) + (-194.633) + 0.532 = -280.361 eV to the level's depth.

A hole in Co1's 2p shell, on a 3×3×3 mesh, with a net moment of 6 μB before it. The net moment is held, since making a hole flips no spin. The settings with the hole are below, and then the last cycles without it and with it.

```
ENCUT = 450
LREAL = Auto
NBANDS = 114
ISMEAR = 0
SIGMA = 0.03
ISPIN = 2
LDAU = True
LDAUL = -1 2 2 -1
LDAUU = 0.0 2.4 2.4 0.0
METAGGA = R2SCAN
ICORELEVEL = 2
CLNT = 2
CLN = 2
CLL = 1
CLZ = 1
NELECT = 204.0
NUPDOWN = 6

       N       E                     dE             d eps       ncg     rms          rms(c)
DAV:  36    -0.281206280222E+03   -0.26981E-03   -0.53905E-04  7180   0.185E-01    0.218E-02
DAV:  37    -0.281206305147E+03   -0.24925E-04   -0.66239E-05  4592   0.136E-01
   1 F= -.28120631E+03 E0= -.28120631E+03  d E =-.744525E-13  mag=     6.0001
the core state eigenenergies are
  19-  1s  -7639.6085  2s   -907.2745  2p   -779.2453

       N       E                     dE             d eps       ncg     rms          rms(c)
DAV:  15    -0.787236848645E+03    0.33157E-03   -0.29454E-03 10808   0.110E+00    0.261E-01
DAV:  16    -0.787236826078E+03    0.22567E-04   -0.18394E-04  6816   0.116E-01
   1 F= -.78723683E+03 E0= -.78723683E+03  d E =-.432676E-58  mag=     6.0000
```

VASP's list of core levels for the supercell without the hole has it at -779.2453 eV. So the hole adds (-787.237) − (-281.206) + (-779.245) + 0.532 = -1284.744 eV to the level's depth.

A hole in Co3's 2p shell, on a 3×3×3 mesh, with a net moment of 6 μB before it. The atom's own moment goes from 2.64 to 1.67 μB. The net moment is held, since making a hole flips no spin. The settings with the hole are below, and then the last cycles without it and with it.

```
ENCUT = 450
LREAL = Auto
NBANDS = 114
ISMEAR = 0
SIGMA = 0.1
ISPIN = 2
LDAU = True
LDAUL = -1 2 2 -1
LDAUU = 0.0 2.4 2.4 0.0
METAGGA = R2SCAN
ICORELEVEL = 2
CLNT = 2
CLN = 2
CLL = 1
CLZ = 1
NELECT = 204.0
NUPDOWN = 6

       N       E                     dE             d eps       ncg     rms          rms(c)
DAV:  38    -0.281206496714E+03   -0.62482E-04   -0.74221E-05  5176   0.183E-01    0.154E-02
DAV:  39    -0.281206493733E+03    0.29804E-05   -0.93187E-05  4808   0.193E-01
   1 F= -.28120649E+03 E0= -.28120649E+03  d E =-.638274E-14  mag=     6.0000
the core state eigenenergies are
  19-  1s  -7641.2468  2s   -908.6212  2p   -780.6052

       N       E                     dE             d eps       ncg     rms          rms(c)
DAV:  38    -0.786377102070E+03   -0.68796E-04   -0.29651E-04  6296   0.159E-01    0.439E-02
DAV:  39    -0.786377117275E+03   -0.15205E-04   -0.48271E-05  4400   0.122E-01
   1 F= -.78637712E+03 E0= -.78637712E+03  d E =-.751326E-14  mag=     6.0000
```

VASP's list of core levels for the supercell without the hole has it at -780.6052 eV. So the hole adds (-786.377) − (-281.206) + (-780.605) + 0.532 = -1285.244 eV to the level's depth.

A hole in Ga1's 2p shell, on a 3×3×3 mesh, with a net moment of 6 μB before it. The net moment is held, since making a hole flips no spin. The settings with the hole are below, and then the last cycles without it and with it.

```
ENCUT = 450
LREAL = Auto
NBANDS = 119
ISMEAR = 0
SIGMA = 0.03
ISPIN = 2
LDAU = True
LDAUL = -1 2 -1 -1
LDAUU = 0.0 2.4 0.0 0.0
NELECT = 214.0
METAGGA = R2SCAN
ICORELEVEL = 2
CLNT = 3
CLN = 2
CLL = 1
CLZ = 1
NUPDOWN = 6

       N       E                     dE             d eps       ncg     rms          rms(c)
DAV:  42    -0.281221744525E+03   -0.35022E-04   -0.49034E-05  4664   0.122E-01    0.164E-02
DAV:  43    -0.281221768305E+03   -0.23780E-04   -0.19485E-04  5664   0.379E-01
   1 F= -.28122177E+03 E0= -.28122177E+03  d E =-.419929E-77  mag=     6.0001
the core state eigenenergies are
  22-  1s -10289.1456  2s  -1277.6385  2p  -1115.4440  3s   -150.6638  3p   -100.6181

       N       E                     dE             d eps       ncg     rms          rms(c)
DAV:  18    -0.637631305909E+03   -0.11148E-03   -0.22792E-03 11648   0.391E-01    0.652E-02
DAV:  19    -0.637631322604E+03   -0.16694E-04   -0.17394E-04  5768   0.201E-01
   1 F= -.63763132E+03 E0= -.63763132E+03  d E =-.119076E-14  mag=     6.0000
```

VASP's list of core levels for the supercell without the hole has it at -1115.4440 eV. So the hole adds (-637.631) − (-281.222) + (-1115.444) + 0.532 = -1471.321 eV to the level's depth.

A hole in Ga2's 2p shell, on a 3×3×3 mesh, with a net moment of 6 μB before it. The net moment is held, since making a hole flips no spin. The settings with the hole are below, and then the last cycles without it and with it.

```
ENCUT = 450
LREAL = Auto
NBANDS = 119
ISMEAR = 0
SIGMA = 0.03
ISPIN = 2
LDAU = True
LDAUL = -1 2 -1 -1
LDAUU = 0.0 2.4 0.0 0.0
NELECT = 214.0
METAGGA = R2SCAN
ICORELEVEL = 2
CLNT = 3
CLN = 2
CLL = 1
CLZ = 1
NUPDOWN = 6

       N       E                     dE             d eps       ncg     rms          rms(c)
DAV:  63    -0.281174574112E+03   -0.14278E-03   -0.17387E-05  4128   0.167E-01    0.926E-02
DAV:  64    -0.281174550594E+03    0.23518E-04   -0.12082E-05  3920   0.641E-02
   1 F= -.28117455E+03 E0= -.28117455E+03  d E =-.142339E-72  mag=     6.0001
the core state eigenenergies are
  22-  1s -10290.4540  2s  -1278.9157  2p  -1116.7126  3s   -152.2391  3p   -102.1895

       N       E                     dE             d eps       ncg     rms          rms(c)
DAV:  12    -0.636912358058E+03    0.56241E-04   -0.61728E-04  9040   0.211E-01    0.172E-01
DAV:  13    -0.636912375755E+03   -0.17697E-04   -0.20484E-04  6584   0.295E-01
   1 F= -.63691238E+03 E0= -.63691238E+03  d E =-.162369E-12  mag=     6.0000
```

VASP's list of core levels for the supercell without the hole has it at -1116.7126 eV. So the hole adds (-636.912) − (-281.175) + (-1116.713) + 0.532 = -1471.918 eV to the level's depth.

A hole in Ga3's 2p shell, on a 3×3×3 mesh, with a net moment of 6 μB before it. The net moment is held, since making a hole flips no spin. The settings with the hole are below, and then the last cycles without it and with it.

```
ENCUT = 450
LREAL = Auto
NBANDS = 119
ISMEAR = 0
SIGMA = 0.03
ISPIN = 2
LDAU = True
LDAUL = -1 2 -1 -1
LDAUU = 0.0 2.4 0.0 0.0
NELECT = 214.0
METAGGA = R2SCAN
ICORELEVEL = 2
CLNT = 3
CLN = 2
CLL = 1
CLZ = 1
NUPDOWN = 6

       N       E                     dE             d eps       ncg     rms          rms(c)
DAV:  35    -0.281220624276E+03   -0.77223E-04   -0.24700E-04  6016   0.191E-01    0.178E-02
DAV:  36    -0.281220652541E+03   -0.28265E-04   -0.95406E-05  5184   0.141E-01
   1 F= -.28122065E+03 E0= -.28122065E+03  d E =-.151631E-71  mag=     6.0001
the core state eigenenergies are
  22-  1s -10288.9319  2s  -1277.4262  2p  -1115.2314  3s   -150.4535  3p   -100.4069

       N       E                     dE             d eps       ncg     rms          rms(c)
DAV:  22    -0.637884218989E+03   -0.61694E-04   -0.12079E-04  5240   0.198E-01    0.284E-02
DAV:  23    -0.637884248107E+03   -0.29118E-04   -0.16592E-04  6128   0.108E-01
   1 F= -.63788425E+03 E0= -.63788425E+03  d E =-.137512E-35  mag=     6.0000
```

VASP's list of core levels for the supercell without the hole has it at -1115.2314 eV. So the hole adds (-637.884) − (-281.221) + (-1115.231) + 0.532 = -1471.363 eV to the level's depth.

A hole in Ga8's 2p shell, on a 3×3×3 mesh, with a net moment of 6 μB before it. The net moment is held, since making a hole flips no spin. The settings with the hole are below, and then the last cycles without it and with it.

```
ENCUT = 450
LREAL = Auto
NBANDS = 119
ISMEAR = 0
SIGMA = 0.03
ISPIN = 2
LDAU = True
LDAUL = -1 2 -1 -1
LDAUU = 0.0 2.4 0.0 0.0
NELECT = 214.0
METAGGA = R2SCAN
ICORELEVEL = 2
CLNT = 3
CLN = 2
CLL = 1
CLZ = 1
NUPDOWN = 6

       N       E                     dE             d eps       ncg     rms          rms(c)
DAV:  49    -0.281167757380E+03   -0.55715E-03   -0.39073E-04  7608   0.383E-01    0.155E-01
DAV:  50    -0.281167762089E+03   -0.47091E-05   -0.80105E-05  5112   0.502E-01
   1 F= -.28116776E+03 E0= -.28116776E+03  d E =-.329894E-79  mag=     6.0015
the core state eigenenergies are
  22-  1s -10289.4045  2s  -1277.9075  2p  -1115.7063  3s   -151.0633  3p   -101.0117

       N       E                     dE             d eps       ncg     rms          rms(c)
DAV:  14    -0.638218159852E+03   -0.17292E-03   -0.97486E-04 11280   0.265E-01    0.842E-02
DAV:  15    -0.638218158861E+03    0.99100E-06   -0.33500E-05  4800   0.134E-01
   1 F= -.63821816E+03 E0= -.63821816E+03  d E =-.128595E-24  mag=     6.0000
```

VASP's list of core levels for the supercell without the hole has it at -1115.7063 eV. So the hole adds (-638.218) − (-281.168) + (-1115.706) + 0.532 = -1472.225 eV to the level's depth.

| Site | Depth (eV) | Hole taken from | What it adds (eV) | Sum (eV) |
| --- | --- | --- | --- | --- |
| Cl1 | 194.185 | Cl1 | -280.483 | -86.298 |
| Cl2 | 194.179 | Cl8 | -280.343 | -86.164 |
| Cl3 | 194.407 | Cl1 | -280.483 | -86.076 |
| Cl4 | 193.990 | Cl6 | -280.418 | -86.428 |
| Cl5 | 194.171 | Cl8 | -280.343 | -86.172 |
| Cl6 | 193.788 | Cl6 | -280.418 | -86.630 |
| Cl7 | 193.982 | Cl8 | -280.343 | -86.361 |
| Cl8 | 193.988 | Cl8 | -280.343 | -86.354 |
| Cl9 | 193.813 | Cl6 | -280.418 | -86.605 |
| Cl10 | 194.309 | Cl6 | -280.418 | -86.109 |
| Cl11 | 194.944 | Cl12 | -280.361 | -85.417 |
| Cl12 | 195.086 | Cl12 | -280.361 | -85.275 |
| Cl13 | 194.288 | Cl8 | -280.343 | -86.055 |
| Cl14 | 194.935 | Cl12 | -280.361 | -85.426 |
| Cl15 | 193.954 | Cl8 | -280.343 | -86.389 |
| Cl16 | 194.213 | Cl8 | -280.343 | -86.129 |
| Cl17 | 194.196 | Cl8 | -280.343 | -86.147 |
| Cl18 | 194.326 | Cl8 | -280.343 | -86.017 |
| Co1 | 779.767 | Co1 | -1284.744 | -504.976 |
| Co2 | 781.440 | Co3 | -1285.244 | -503.803 |
| Co3 | 781.131 | Co3 | -1285.244 | -504.113 |
| Ga1 | 1115.955 | Ga1 | -1471.321 | -355.367 |
| Ga2 | 1117.233 | Ga2 | -1471.918 | -354.685 |
| Ga3 | 1115.745 | Ga3 | -1471.363 | -355.618 |
| Ga4 | 1116.489 | Ga8 | -1472.225 | -355.735 |
| Ga5 | 1116.238 | Ga8 | -1472.225 | -355.987 |
| Ga6 | 1116.284 | Ga8 | -1472.225 | -355.941 |
| Ga7 | 1116.115 | Ga8 | -1472.225 | -356.109 |
| Ga8 | 1116.236 | Ga8 | -1472.225 | -355.989 |
| Ga9 | 1115.981 | Ga8 | -1472.225 | -356.243 |

### GaCl3, a competing phase

Within 0.02 Å its space group is P21/c, and its cell of 16 atoms has these vectors in Å, which fix x, y and z: a₁ = (0.0000, -5.2182, 0.0000); a₂ = (-8.2776, 0.0000, 0.0096); a₃ = (3.1380, 0.0000, -9.8057). Each atom's number in VASP's tables for this cell (a supercell has its own), its site and its fractional coordinates are:

(This output is printed above, under “Field gradients and hyperfine fields at the nuclei of Ga3CoCl6, polymorph S48”.)

(This table is printed above, under “Field gradients and hyperfine fields at the nuclei of Ga3CoCl6, polymorph S48”.)

The ground state in r²SCAN, on a 5×3×3 mesh, where the highest filled level is at -1.0515 and the lowest empty one at 3.5950 eV. Its core levels, by atom, are:

```
       N       E                     dE             d eps       ncg     rms          rms(c)
DAV:   9    -0.138937772811E+03   -0.13761E-05   -0.28511E-06  1736   0.290E-02
   1 F= -.13893777E+03 E0= -.13893777E+03  d E =-.532533E-17

the core state eigenenergies are
   1-  1s  -2777.0100  2s   -255.0295  2p   -193.9202
   2-  1s  -2777.0099  2s   -255.0295  2p   -193.9202
   3-  1s  -2777.0099  2s   -255.0295  2p   -193.9202
   4-  1s  -2777.0100  2s   -255.0295  2p   -193.9202
   5-  1s  -2777.0174  2s   -255.0359  2p   -193.9268
   6-  1s  -2777.0174  2s   -255.0359  2p   -193.9268
   7-  1s  -2777.0174  2s   -255.0359  2p   -193.9268
   8-  1s  -2777.0174  2s   -255.0359  2p   -193.9268
   9-  1s  -2778.1418  2s   -256.1617  2p   -195.0526
  10-  1s  -2778.1418  2s   -256.1617  2p   -195.0526
  11-  1s  -2778.1418  2s   -256.1617  2p   -195.0526
  12-  1s  -2778.1418  2s   -256.1617  2p   -195.0526
  13-  1s -10290.5880  2s  -1279.0523  2p  -1116.8493  3s   -152.3659  3p   -102.3163
  14-  1s -10290.5880  2s  -1279.0523  2p  -1116.8493  3s   -152.3659  3p   -102.3163
  15-  1s -10290.5880  2s  -1279.0523  2p  -1116.8493  3s   -152.3659  3p   -102.3163
  16-  1s -10290.5880  2s  -1279.0523  2p  -1116.8493  3s   -152.3659  3p   -102.3163
```

The ground state in LAK, on a 5×3×3 mesh, where the highest filled level is at -1.0966 and the lowest empty one at 3.7530 eV. Its core levels, by atom, are:

```
       N       E                     dE             d eps       ncg     rms          rms(c)
DAV:  10     0.395670281860E+02   -0.11883E-05   -0.11218E-06  1680   0.103E-02
   1 F= 0.39567028E+02 E0= 0.39567028E+02  d E =-.232694E-19

the core state eigenenergies are
   1-  1s  -2781.8845  2s   -257.7431  2p   -196.4839
   2-  1s  -2781.8845  2s   -257.7431  2p   -196.4839
   3-  1s  -2781.8845  2s   -257.7431  2p   -196.4839
   4-  1s  -2781.8845  2s   -257.7431  2p   -196.4839
   5-  1s  -2781.8926  2s   -257.7502  2p   -196.4911
   6-  1s  -2781.8926  2s   -257.7502  2p   -196.4911
   7-  1s  -2781.8926  2s   -257.7502  2p   -196.4911
   8-  1s  -2781.8926  2s   -257.7502  2p   -196.4911
   9-  1s  -2783.0351  2s   -258.8983  2p   -197.6388
  10-  1s  -2783.0351  2s   -258.8983  2p   -197.6388
  11-  1s  -2783.0351  2s   -258.8983  2p   -197.6388
  12-  1s  -2783.0351  2s   -258.8983  2p   -197.6388
  13-  1s -10302.8143  2s  -1284.9364  2p  -1123.4678  3s   -155.2137  3p   -104.8121
  14-  1s -10302.8143  2s  -1284.9364  2p  -1123.4678  3s   -155.2137  3p   -104.8121
  15-  1s -10302.8143  2s  -1284.9364  2p  -1123.4678  3s   -155.2137  3p   -104.8121
  16-  1s -10302.8143  2s  -1284.9364  2p  -1123.4678  3s   -155.2137  3p   -104.8121
```

A level's depth is the highest filled level less its own energy:

| Site | Shell | Depth in r²SCAN (eV) | Depth in LAK (eV) |
| --- | --- | --- | --- |
| Cl1 | 2p | 192.869 | 195.387 |
| Cl2 | 2p | 192.875 | 195.394 |
| Cl3 | 2p | 194.001 | 196.542 |
| Ga1 | 2p | 1115.798 | 1122.371 |

Its holes are made in a supercell of 32 atoms, in which a hole's images lie at least 9.8 Å away. The electron leaves the cell, whose charge a uniform background cancels.

The charge's images are screened by the electrons' permittivity, which r²SCAN gives, for independent particles, at zero frequency and on a 4×3×2 mesh, as:

```
  frequency dependent      REAL DIELECTRIC FUNCTION (independent particle, no local field effects) density-density
     E(ev)        X           Y           Z          XY          YZ          ZX
  --------------------------------------------------------------------------------------------------------------
    0.000000    3.196100    3.151370    3.171180    0.000000    0.000000    0.007175
```

With it, Ewald's sum for a point charge in this supercell gives 0.688 eV, which the images have taken off the hole's energy and is added back.

A hole in Cl1's 2p shell, on a 2×2×2 mesh. The settings with the hole are below, and then the last cycles without it and with it.

```
ENCUT = 450
LREAL = Auto
NBANDS = 104
ISMEAR = 0
SIGMA = 0.03
METAGGA = R2SCAN
ICORELEVEL = 2
CLNT = 1
CLN = 2
CLL = 1
CLZ = 1
NELECT = 192.0

       N       E                     dE             d eps       ncg     rms          rms(c)
DAV:   4    -0.278074336510E+03   -0.19911E-03   -0.26834E-03  1944   0.150E-01    0.118E-01
DAV:   5    -0.278074343627E+03   -0.71175E-05   -0.13065E-04  1440   0.353E-02
   1 F= -.27807434E+03 E0= -.27807434E+03  d E =-.827939E-12
the core state eigenenergies are
   1-  1s  -2777.2666  2s   -255.2919  2p   -194.1822

       N       E                     dE             d eps       ncg     rms          rms(c)
DAV:  13    -0.364395093501E+03   -0.13369E-03   -0.16379E-04  1664   0.434E-02    0.357E-02
DAV:  14    -0.364395116319E+03   -0.22818E-04   -0.22196E-05  1088   0.162E-02
   1 F= -.36439512E+03 E0= -.36439512E+03  d E =-.846356E-19
```

VASP's list of core levels for the supercell without the hole has it at -194.1822 eV. So the hole adds (-364.395) − (-278.074) + (-194.182) + 0.688 = -279.815 eV to the level's depth.

A hole in Cl3's 2p shell, on a 2×2×2 mesh. The settings with the hole are below, and then the last cycles without it and with it.

```
ENCUT = 450
LREAL = Auto
NBANDS = 104
ISMEAR = 0
SIGMA = 0.03
METAGGA = R2SCAN
ICORELEVEL = 2
CLNT = 1
CLN = 2
CLL = 1
CLZ = 1
NELECT = 192.0

       N       E                     dE             d eps       ncg     rms          rms(c)
DAV:   4    -0.278075210198E+03   -0.18926E-03   -0.26390E-03  1968   0.148E-01    0.117E-01
DAV:   5    -0.278075220703E+03   -0.10505E-04   -0.13758E-04  1440   0.363E-02
   1 F= -.27807522E+03 E0= -.27807522E+03  d E =-.872975E-12
the core state eigenenergies are
   1-  1s  -2778.3896  2s   -256.4141  2p   -195.3046

       N       E                     dE             d eps       ncg     rms          rms(c)
DAV:  13    -0.363457029980E+03   -0.82018E-04   -0.17908E-04  1648   0.549E-02    0.527E-02
DAV:  14    -0.363457038857E+03   -0.88777E-05   -0.13315E-04  1392   0.418E-02
   1 F= -.36345704E+03 E0= -.36345704E+03  d E =-.277688E-21
```

VASP's list of core levels for the supercell without the hole has it at -195.3046 eV. So the hole adds (-363.457) − (-278.075) + (-195.305) + 0.688 = -279.998 eV to the level's depth.

A hole in Ga1's 2p shell, on a 2×2×2 mesh. The settings with the hole are below, and then the last cycles without it and with it.

```
ENCUT = 450
LREAL = Auto
NBANDS = 109
ISMEAR = 0
SIGMA = 0.03
NELECT = 202.0
METAGGA = R2SCAN
ICORELEVEL = 2
CLNT = 2
CLN = 2
CLL = 1
CLZ = 1

       N       E                     dE             d eps       ncg     rms          rms(c)
DAV:   6    -0.278085432709E+03   -0.43776E-05   -0.48487E-04  2392   0.785E-02    0.286E-02
DAV:   7    -0.278085436274E+03   -0.35649E-05   -0.28411E-05  1155   0.405E-02
   1 F= -.27808544E+03 E0= -.27808544E+03  d E =-.311283E-16
the core state eigenenergies are
  25-  1s -10290.7837  2s  -1279.2471  2p  -1117.0443  3s   -152.5556  3p   -102.5057

       N       E                     dE             d eps       ncg     rms          rms(c)
DAV:  11    -0.633296280246E+03    0.14003E-03   -0.51741E-04  2272   0.996E-02    0.647E-02
DAV:  12    -0.633296301179E+03   -0.20933E-04   -0.26123E-04  1896   0.536E-02
   1 F= -.63329630E+03 E0= -.63329630E+03  d E =-.184704E-11
```

VASP's list of core levels for the supercell without the hole has it at -1117.0443 eV. So the hole adds (-633.296) − (-278.085) + (-1117.044) + 0.688 = -1471.567 eV to the level's depth.

| Site | Depth (eV) | Hole taken from | What it adds (eV) | Sum (eV) |
| --- | --- | --- | --- | --- |
| Cl1 | 192.869 | Cl1 | -279.815 | -86.946 |
| Cl2 | 192.875 | Cl1 | -279.815 | -86.939 |
| Cl3 | 194.001 | Cl3 | -279.998 | -85.997 |
| Ga1 | 1115.798 | Ga1 | -1471.567 | -355.769 |

### GaCo, a competing phase

Within 0.02 Å its space group is Pm-3m, and its cell of 2 atoms has these vectors in Å, which fix x, y and z: a₁ = (2.8410, 0.0000, 0.0000); a₂ = (0.0000, 2.8410, 0.0000); a₃ = (0.0000, 0.0000, 2.8410). Each atom's number in VASP's tables for this cell (a supercell has its own), its site and its fractional coordinates are:

```
  1 Co1   0.00000 0.00000 0.00000
  2 Ga1   0.50000 0.50000 0.50000
```

(This table is printed above, under “Field gradients and hyperfine fields at the nuclei of Ga3CoCl6, polymorph S48”.)

The ground state in r²SCAN, on a 12×12×12 mesh, where the Fermi level is at 9.0794 eV. Its core levels, by atom, are:

```
       N       E                     dE             d eps       ncg     rms          rms(c)
DAV:  23    -0.261562539364E+02   -0.23076E-06   -0.11302E-07  4904   0.857E-03
   1 F= -.26156254E+02 E0= -.26153550E+02  d E =-.540872E-02  mag=     0.3903

the core state eigenenergies are
   1-  1s  -7632.7818  2s   -900.2274  2p   -772.2176
   2-  1s -10281.9336  2s  -1270.4949  2p  -1108.2883  3s   -143.6207  3p    -93.5647
```

The ground state in LAK, on a 12×12×12 mesh, where the Fermi level is at 9.3919 eV. Its core levels, by atom, are:

```
       N       E                     dE             d eps       ncg     rms          rms(c)
DAV:  40     0.181947138956E+02    0.19098E-06   -0.57248E-07  4992   0.229E-02
   1 F= 0.18194714E+02 E0= 0.18196153E+02  d E =-.287880E-02  mag=     0.5463

the core state eigenenergies are
   1-  1s  -7643.1578  2s   -904.8892  2p   -777.5443
   2-  1s -10293.6809  2s  -1275.9097  2p  -1114.4364  3s   -146.1076  3p    -95.7035
```

A level's depth is the Fermi level less its own energy:

| Site | Shell | Depth in r²SCAN (eV) | Depth in LAK (eV) |
| --- | --- | --- | --- |
| Co1 | 2p | 781.297 | 786.936 |
| Ga1 | 2p | 1117.368 | 1123.828 |

Its holes are made in a supercell of 40 atoms, in which a hole's images lie at least 8.5 Å away. It has no gap, so the electron stays in the cell, at the Fermi level.

A hole in Co1's 2p shell, on a 5×5×5 mesh, with a net moment of 6 μB before it. The settings with the hole are below, and then the last cycles without it and with it.

```
ENCUT = 450
LREAL = Auto
NBANDS = 147
ISMEAR = 0
SIGMA = 0.1
ISPIN = 2
NELECT = 249.0
METAGGA = R2SCAN
ICORELEVEL = 2
CLNT = 1
CLN = 2
CLL = 1
CLZ = 1

       N       E                     dE             d eps       ncg     rms          rms(c)
DAV:  36    -0.503721866627E+03   -0.21599E-03   -0.53048E-04 19488   0.153E-01    0.186E-01
DAV:  37    -0.503721892513E+03   -0.25886E-04   -0.22619E-05  6959   0.104E-01
   1 F= -.50372189E+03 E0= -.50366212E+03  d E =-.119554E+00  mag=     6.4552
the core state eigenenergies are
   1-  1s  -7634.2057  2s   -901.6874  2p   -773.6723

       N       E                     dE             d eps       ncg     rms          rms(c)
DAV:  25    -0.100813217571E+04   -0.31683E-03   -0.14578E-03 23504   0.613E-01    0.131E-01
DAV:  26    -0.100813218761E+04   -0.11893E-04   -0.38733E-04 16662   0.277E-01
   1 F= -.10081322E+04 E0= -.10080842E+04  d E =-.960439E-01  mag=     7.6883
```

VASP's list of core levels for the supercell without the hole has it at -773.6723 eV, and that run has its Fermi level at 7.6810 eV. So the hole adds (-1008.084) − (-503.662) + (-773.672) − (7.681) = -1285.775 eV to the level's depth.

A hole in Ga1's 2p shell, on a 5×5×5 mesh, with a net moment of 7 μB before it. The settings with the hole are below, and then the last cycles without it and with it.

```
ENCUT = 450
LREAL = Auto
NBANDS = 148
ISMEAR = 0
SIGMA = 0.1
ISPIN = 2
NELECT = 251.0
METAGGA = R2SCAN
ICORELEVEL = 2
CLNT = 2
CLN = 2
CLL = 1
CLZ = 1

       N       E                     dE             d eps       ncg     rms          rms(c)
DAV:  25    -0.502625455514E+03   -0.99939E-04   -0.50050E-04 13928   0.106E-01    0.212E-02
DAV:  26    -0.502625470766E+03   -0.15252E-04   -0.56648E-05  7164   0.395E-02
   1 F= -.50262547E+03 E0= -.50256667E+03  d E =-.117600E+00  mag=     6.7836
the core state eigenenergies are
  21-  1s -10283.2346  2s  -1271.7963  2p  -1109.5898  3s   -144.9179  3p    -94.8620

       N       E                     dE             d eps       ncg     rms          rms(c)
DAV:  14    -0.858701267340E+03    0.60461E-05   -0.49169E-04 15468   0.126E-01    0.552E-02
DAV:  15    -0.858701291529E+03   -0.24190E-04   -0.13772E-04  8964   0.665E-02
   1 F= -.85870129E+03 E0= -.85865328E+03  d E =-.960291E-01  mag=     8.0002
```

VASP's list of core levels for the supercell without the hole has it at -1109.5898 eV, and that run has its Fermi level at 7.8081 eV. So the hole adds (-858.653) − (-502.567) + (-1109.590) − (7.808) = -1473.484 eV to the level's depth.

| Site | Depth (eV) | Hole taken from | What it adds (eV) | Sum (eV) |
| --- | --- | --- | --- | --- |
| Co1 | 781.297 | Co1 | -1285.775 | -504.478 |
| Ga1 | 1117.368 | Ga1 | -1473.484 | -356.117 |

### Shifts

The mean of Cl's sums in GaCl3, weighted by atoms, is -86.628 eV. So Cl1's line lies at -86.298 − (-86.628) = +0.33 eV from it. The column without the hole is the same difference of the depths alone, and the error bar is how much that changes in LAK.

| Element | Reference | Mean of its sums (eV) |
| --- | --- | --- |
| Cl | GaCl3 | -86.628 |
| Co | GaCo | -504.478 |
| Ga | GaCl3 | -355.769 |

| Line | Phase | Site | Atoms | Reference | Shift (eV) | That shell's level, without the hole (eV) | Own hole |
| --- | --- | --- | --- | --- | --- | --- | --- |
| Cl 2p | S48 | Cl1 | 1 | GaCl3 | +0.33 ± 0.04 | +0.94 | yes |
| Cl 2p | S48 | Cl2 | 1 | GaCl3 | +0.46 ± 0.07 | +0.93 | no |
| Cl 2p | S48 | Cl3 | 1 | GaCl3 | +0.55 ± 0.08 | +1.16 | no |
| Cl 2p | S48 | Cl4 | 1 | GaCl3 | +0.20 ± 0.06 | +0.74 | no |
| Cl 2p | S48 | Cl5 | 1 | GaCl3 | +0.46 ± 0.09 | +0.92 | no |
| Cl 2p | S48 | Cl6 | 1 | GaCl3 | +0.00 ± 0.06 | +0.54 | yes |
| Cl 2p | S48 | Cl7 | 1 | GaCl3 | +0.27 ± 0.04 | +0.73 | no |
| Cl 2p | S48 | Cl8 | 1 | GaCl3 | +0.27 ± 0.08 | +0.74 | yes |
| Cl 2p | S48 | Cl9 | 1 | GaCl3 | +0.02 ± 0.08 | +0.56 | no |
| Cl 2p | S48 | Cl10 | 1 | GaCl3 | +0.52 ± 0.07 | +1.06 | no |
| Cl 2p | S48 | Cl11 | 1 | GaCl3 | +1.21 ± 0.10 | +1.70 | no |
| Cl 2p | S48 | Cl12 | 1 | GaCl3 | +1.35 ± 0.12 | +1.84 | yes |
| Cl 2p | S48 | Cl13 | 1 | GaCl3 | +0.57 ± 0.09 | +1.04 | no |
| Cl 2p | S48 | Cl14 | 1 | GaCl3 | +1.20 ± 0.10 | +1.69 | no |
| Cl 2p | S48 | Cl15 | 1 | GaCl3 | +0.24 ± 0.08 | +0.71 | no |
| Cl 2p | S48 | Cl16 | 1 | GaCl3 | +0.50 ± 0.07 | +0.97 | no |
| Cl 2p | S48 | Cl17 | 1 | GaCl3 | +0.48 ± 0.06 | +0.95 | no |
| Cl 2p | S48 | Cl18 | 1 | GaCl3 | +0.61 ± 0.09 | +1.08 | no |
| Cl 2p | GaCl3 | Cl1 | 4 | GaCl3 | -0.32 ± 0.01 | -0.38 | yes |
| Cl 2p | GaCl3 | Cl2 | 4 | GaCl3 | -0.31 ± 0.01 | -0.37 | no |
| Cl 2p | GaCl3 | Cl3 | 4 | GaCl3 | +0.63 ± 0.01 | +0.75 | yes |
| Co 2p | S48 | Co1 | 1 | GaCo | -0.50 ± 0.08 | -1.53 | yes |
| Co 2p | S48 | Co2 | 1 | GaCo | +0.68 ± 0.05 | +0.14 | no |
| Co 2p | S48 | Co3 | 1 | GaCo | +0.37 ± 0.03 | -0.17 | yes |
| Ga 2p | S48 | Ga1 | 1 | GaCl3 | +0.40 ± 0.14 | +0.16 | yes |
| Ga 2p | S48 | Ga2 | 1 | GaCl3 | +1.08 ± 0.12 | +1.44 | yes |
| Ga 2p | S48 | Ga3 | 1 | GaCl3 | +0.15 ± 0.18 | -0.05 | yes |
| Ga 2p | S48 | Ga4 | 1 | GaCl3 | +0.03 ± 0.16 | +0.69 | no |
| Ga 2p | S48 | Ga5 | 1 | GaCl3 | -0.22 ± 0.10 | +0.44 | no |
| Ga 2p | S48 | Ga6 | 1 | GaCl3 | -0.17 ± 0.13 | +0.49 | no |
| Ga 2p | S48 | Ga7 | 1 | GaCl3 | -0.34 ± 0.12 | +0.32 | no |
| Ga 2p | S48 | Ga8 | 1 | GaCl3 | -0.22 ± 0.08 | +0.44 | yes |
| Ga 2p | S48 | Ga9 | 1 | GaCl3 | -0.47 ± 0.12 | +0.18 | no |
| Ga 2p | GaCo | Ga1 | 1 | GaCl3 | -0.35 ± 0.11 | +1.57 | yes |

The spacing of two elements' lines needs no valence top, and no correction for images while both holes stay compact, so its change from a competing phase is the surer mark. Its error bar is how much the same change, taken from the depths alone, differs in LAK.

| Lines | Phase | Competing phase | Difference of the mean sums (eV) | The same in the competing phase (eV) | Change (eV) |
| --- | --- | --- | --- | --- | --- |
| Ga 2p − Cl 2p | S48 | GaCl3 | -269.628 | -269.142 | -0.49 ± 0.05 |
| Ga 2p − Co 2p | S48 | GaCo | 148.556 | 148.362 | +0.19 ± 0.19 |

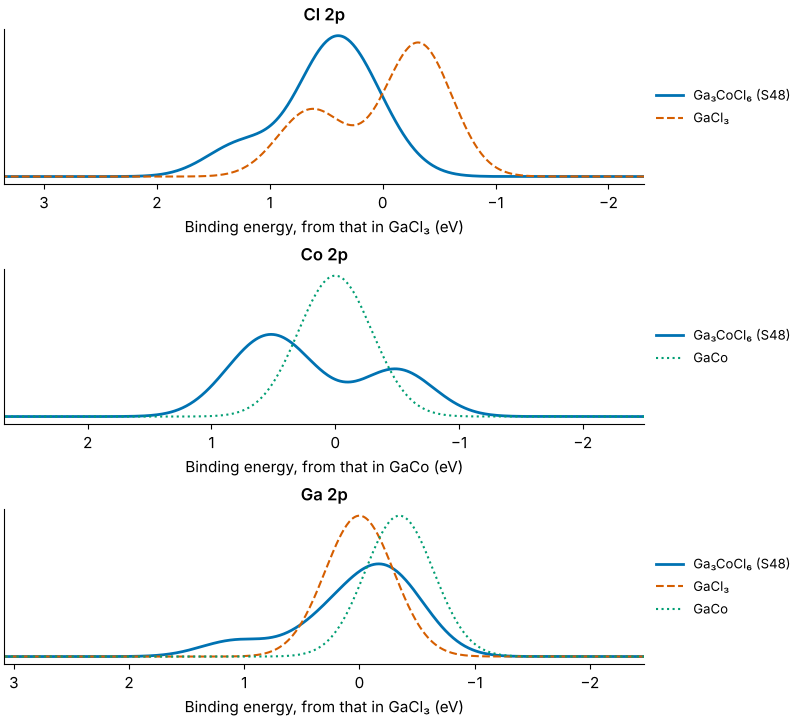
The core-level photoemission lines of Ga3CoCl6 (S48) and of its competing phases, with a core hole, in r²SCAN+U (with no U in GaCo). Each crystal's energies are counted from its own valence top, or Fermi level if it has no gap, so unless both are metals, an offset between two crystals' lines includes the difference between those zeros. Each panel's zero is the mean line of the phase that its axis names. Lines are drawn 0.7 eV wide, without spin–orbit partners or satellites.

### Wall times

Each is the whole time from the start to the converged result. Like runs can differ several times over from one machine to another.

```
VASP, r²SCAN+U, core levels, Ga3CoCl6 (S48), 30 atoms, 500 eV, 3×3×3 k-points: 32.7 min on 16 virtual CPU cores (AMD EPYC)
VASP, LAK+U, core levels, Ga3CoCl6 (S48), 30 atoms, 500 eV, 3×3×3 k-points: 51.2 min on 16 virtual CPU cores (Intel(R) Xeon(R) Processor @ 2.80GHz)
VASP, r²SCAN+U, permittivity, Ga3CoCl6 (S48), 30 atoms, 450 eV, 4×3×3 k-points: 19.6 min on 60 virtual CPU cores (AMD EPYC)
VASP, r²SCAN+U, ground state and a hole in Cl1's 2p, Ga3CoCl6 (S48), 30 atoms, 450 eV, 3×3×3 k-points: 19.2 min on 16 virtual CPU cores (Intel(R) Xeon(R) Processor)
VASP, r²SCAN+U, ground state and a hole in Cl6's 2p, Ga3CoCl6 (S48), 30 atoms, 450 eV, 3×3×3 k-points: 13.8 min on 16 virtual CPU cores (Intel(R) Xeon(R) Processor)
VASP, r²SCAN+U, ground state and a hole in Cl8's 2p, Ga3CoCl6 (S48), 30 atoms, 450 eV, 3×3×3 k-points: 32.4 min on 16 virtual CPU cores (AMD EPYC)
VASP, r²SCAN+U, ground state and a hole in Cl12's 2p, Ga3CoCl6 (S48), 30 atoms, 450 eV, 3×3×3 k-points: 23.2 min on 16 virtual CPU cores (AMD EPYC)
VASP, r²SCAN+U, ground state and a hole in Co1's 2p, Ga3CoCl6 (S48), 30 atoms, 450 eV, 3×3×3 k-points: 22.9 min on 16 virtual CPU cores (AMD EPYC)
VASP, r²SCAN+U, ground state and a hole in Co3's 2p, Ga3CoCl6 (S48), 30 atoms, 450 eV, 3×3×3 k-points: 29.6 min on 16 virtual CPU cores (AMD EPYC)
VASP, r²SCAN+U, ground state and a hole in Ga1's 2p, Ga3CoCl6 (S48), 30 atoms, 450 eV, 3×3×3 k-points: 35.0 min on 16 virtual CPU cores (AMD EPYC)
VASP, r²SCAN+U, ground state and a hole in Ga2's 2p, Ga3CoCl6 (S48), 30 atoms, 450 eV, 3×3×3 k-points: 29.4 min on 16 virtual CPU cores (AMD EPYC)
VASP, r²SCAN+U, ground state and a hole in Ga3's 2p, Ga3CoCl6 (S48), 30 atoms, 450 eV, 3×3×3 k-points: 26.4 min on 16 virtual CPU cores (AMD EPYC)
VASP, r²SCAN+U, ground state and a hole in Ga8's 2p, Ga3CoCl6 (S48), 30 atoms, 450 eV, 3×3×3 k-points: 59.9 min on 16 virtual CPU cores (AMD EPYC)
VASP, r²SCAN, core levels, GaCl3, 16 atoms, 500 eV, 5×3×3 k-points: 1.3 min on 16 virtual CPU cores (AMD EPYC)
VASP, LAK, core levels, GaCl3, 16 atoms, 500 eV, 5×3×3 k-points: 1.4 min on 16 virtual CPU cores (AMD EPYC)
VASP, r²SCAN, permittivity, GaCl3, 16 atoms, 450 eV, 4×3×2 k-points: 3.8 min on 16 virtual CPU cores (Intel(R) Xeon(R) Processor @ 2.80GHz)
VASP, r²SCAN, ground state and a hole in Cl1's 2p, GaCl3, 32 atoms, 450 eV, 2×2×2 k-points: 3.2 min on 16 virtual CPU cores (AMD EPYC)
VASP, r²SCAN, ground state and a hole in Cl3's 2p, GaCl3, 32 atoms, 450 eV, 2×2×2 k-points: 3.4 min on 16 virtual CPU cores (AMD EPYC)
VASP, r²SCAN, ground state and a hole in Ga1's 2p, GaCl3, 32 atoms, 450 eV, 2×2×2 k-points: 4.5 min on 16 virtual CPU cores (AMD EPYC)
VASP, r²SCAN, core levels, GaCo, 2 atoms, 500 eV, 12×12×12 k-points: 0.70 min on 16 virtual CPU cores (Intel(R) Xeon(R) Processor @ 2.80GHz)
VASP, LAK, core levels, GaCo, 2 atoms, 500 eV, 12×12×12 k-points: 1.4 min on 16 virtual CPU cores (Intel(R) Xeon(R) Processor @ 2.80GHz)
VASP, r²SCAN, ground state and a hole in Co1's 2p, GaCo, 40 atoms, 450 eV, 5×5×5 k-points: 28.2 min on 16 virtual CPU cores (AMD EPYC)
VASP, r²SCAN, ground state and a hole in Ga1's 2p, GaCo, 40 atoms, 450 eV, 5×5×5 k-points: 29.4 min on 16 virtual CPU cores (AMD EPYC)
```

## Valence photoemission of Ga3CoCl6, polymorph S48

An X-ray ejects a valence electron from close to a nucleus, where its orbital is much as in the free atom. So the spectrum is the density of filled states, with each element's s, p, d and f parts weighted by that atomic shell's cross-section: I(E) = Σ (σ/s) × D(E), with s the share that is explained below. The weights fall at different rates as the photons harden, so two photon energies tell the orbitals apart.

The states are from r²SCAN+U, at a cutoff of 500 eV, on the structure that r²SCAN+rVV10 relaxed, and are repeated in LAK, a meta-GGA of another design, for an error bar. Their energies are Kohn–Sham levels, which put localised bands at too small a binding energy. Spin–orbit splitting, satellites, lifetimes and the angle of emission are left out. Spectra are broadened to 0.6 eV at half height.

A cross-section is for a whole electron, while D(E) counts only the part of each state that lies inside the atoms' spheres. So each cross-section is divided by the share of the free atom's orbital that lies inside the same sphere. That is rough where the share is small, as for a cation's empty outer shells.

Nothing bound by more than 34 eV is shown.

Polymorph S48 has the space group P1 and 30 atoms in its cell. Taken as metals: GaCo.

Spins in S48 are parallel (ferromagnetic), as relaxed, which need not be the lowest order; in GaCo are parallel (ferromagnetic), as relaxed, which need not be the lowest order. U − J is 2.4 eV on Co (set by HSE06's moment in polymorph F2), in r²SCAN and LAK alike. The orbitals' filling isn't controlled, so a shell that can be filled in several ways need not be in the lowest, or in the same one in every run. There is no Hubbard U in GaCo, since metals and phases without spin get none, so a comparison between a phase with it and one without mixes two methods, which ± leaves out.

For reference, GaCl3 and GaCo are relaxed in r²SCAN+rVV10 with no U and put through the same calculation, but for the U. They made up the lowest mixture of competing phases at 0 K in the learned potential of the structure search. DFT may favour another mixture, so a sample that split could hold other phases, with other spectra.

The cross-sections are calculated for free atoms in their ground configurations, in the Hartree–Fock–Slater model, without relativity. For each electron of a shell l they are σ = (4π²αω/3)[l R(l − 1)² + (l + 1) R(l + 1)²]/(2l + 1), with R the radial dipole integral to the continuum. Each orbital is given the cross-section of the element's outermost shell of that kind. Where the filled s or p shell beneath is in the valence too, states within 6 eV of that deep band's peak are given the deep shell's cross-section instead. A d or f part with no such shell in the valence is mostly the neighbours' tails, and gets no weight.

| Shell | Level in the free atom (eV) | Barns per electron at 1.5 keV | Barns per electron at 6 keV | Radius set for the sphere (Å) | Share inside it |
| --- | --- | --- | --- | --- | --- |
| Cl 3s | -24.7 | 1230 | 44.4 | 1.1 | 0.851 |
| Cl 3p | -12.3 | 378 | 3.89 | 1.1 | 0.719 |
| Co 4s | -7.7 | 350 | 17.8 | 1.26 | 0.376 |
| Co 4p | -3.7 | 93.3 | 1.74 | 1.26 | 0.116 |
| Co 3d | -14.2 | 506 | 2.09 | 1.26 | 0.975 |
| Ga 4s | -11.4 | 585 | 32.7 | 1.22 | 0.576 |
| Ga 4p | -4.9 | 236 | 5.33 | 1.22 | 0.267 |
| Ga 3d | -27.8 | 1440 | 7.24 | 1.22 | 0.994 |

### Ga3CoCl6, polymorph S48

In r²SCAN+U, on a 4×3×3 mesh, the highest filled level is at 1.8043 eV. The settings and the last cycles are below, and then, as a sample of VASP's projections, those of the highest filled band of spin up at the first k-point. The atoms are 18 Cl, 3 Co, 9 Ga, in that order.

```
ENCUT = 500
ISMEAR = 0
SIGMA = 0.03
ISPIN = 2
LDAU = True
LDAUL = -1 2 -1
LDAUU = 0.0 2.4 0.0
METAGGA = R2SCAN
LORBIT = 1
RWIGS = 1.1 1.26 1.22

       N       E                     dE             d eps       ncg     rms          rms(c)
DAV:  68    -0.280847838682E+03   -0.54904E-04   -0.27166E-04 12912   0.834E-02    0.658E-02
DAV:  69    -0.280847854944E+03   -0.16262E-04   -0.17106E-05  9096   0.801E-02
   1 F= -.28084785E+03 E0= -.28084785E+03  d E =-.760295E-57  mag=     6.0010

band   150 # energy    1.67409232 # occ.  1.00000000
ion      s     py     pz     px    dxy    dyz    dz2    dxz  x2-y2  fy3x2   fxyz   fyz2    fz3   fxz2   fzx2    fx3    tot
    1  0.000  0.009  0.016  0.004  0.000  0.000  0.000  0.000  0.000  0.000  0.000  0.000  0.000  0.000  0.000  0.000  0.029
    2  0.000  0.001  0.005  0.002  0.000  0.000  0.000  0.000  0.000  0.000  0.000  0.000  0.000  0.000  0.000  0.000  0.009
    3  0.000  0.000  0.022  0.000  0.000  0.000  0.000  0.000  0.000  0.000  0.000  0.000  0.000  0.000  0.000  0.000  0.023
    4  0.001  0.035  0.023  0.002  0.000  0.000  0.000  0.000  0.000  0.000  0.000  0.000  0.000  0.000  0.000  0.000  0.061
    5  0.000  0.000  0.003  0.000  0.000  0.000  0.000  0.000  0.000  0.000  0.000  0.000  0.000  0.000  0.000  0.000  0.003
    6  0.000  0.000  0.057  0.044  0.000  0.000  0.000  0.000  0.000  0.000  0.000  0.000  0.000  0.000  0.000  0.000  0.102
    7  0.001  0.015  0.022  0.014  0.000  0.000  0.000  0.000  0.000  0.000  0.000  0.000  0.000  0.000  0.000  0.000  0.052
    8  0.000  0.001  0.001  0.000  0.000  0.000  0.000  0.000  0.000  0.000  0.000  0.000  0.000  0.000  0.000  0.000  0.002
    9  0.000  0.000  0.010  0.000  0.000  0.000  0.000  0.000  0.000  0.000  0.000  0.000  0.000  0.000  0.000  0.000  0.011
   10  0.000  0.000  0.001  0.002  0.000  0.000  0.000  0.000  0.000  0.000  0.000  0.000  0.000  0.000  0.000  0.000  0.003
   11  0.001  0.004  0.002  0.003  0.000  0.000  0.000  0.000  0.000  0.000  0.000  0.000  0.000  0.000  0.000  0.000  0.009
   12  0.000  0.000  0.001  0.000  0.000  0.000  0.000  0.000  0.000  0.000  0.000  0.000  0.000  0.000  0.000  0.000  0.002
   13  0.000  0.000  0.002  0.000  0.000  0.000  0.000  0.000  0.000  0.000  0.000  0.000  0.000  0.000  0.000  0.000  0.002
   14  0.000  0.001  0.000  0.002  0.000  0.000  0.000  0.000  0.000  0.000  0.000  0.000  0.000  0.000  0.000  0.000  0.004
   15  0.000  0.014  0.000  0.001  0.000  0.000  0.000  0.000  0.000  0.000  0.000  0.000  0.000  0.000  0.000  0.000  0.016
   16  0.000  0.001  0.004  0.000  0.000  0.000  0.000  0.000  0.000  0.000  0.000  0.000  0.000  0.000  0.000  0.000  0.005
   17  0.000  0.000  0.000  0.004  0.000  0.000  0.000  0.000  0.000  0.000  0.000  0.000  0.000  0.000  0.000  0.000  0.005
   18  0.000  0.000  0.000  0.000  0.000  0.000  0.000  0.000  0.000  0.000  0.000  0.000  0.000  0.000  0.000  0.000  0.001
   19  0.000  0.008  0.008  0.003  0.000  0.006  0.009  0.006  0.002  0.000  0.000  0.000  0.000  0.000  0.000  0.000  0.043
   20  0.000  0.000  0.000  0.000  0.000  0.001  0.000  0.000  0.000  0.000  0.000  0.000  0.000  0.000  0.000  0.000  0.002
   21  0.000  0.000  0.000  0.000  0.000  0.002  0.000  0.001  0.000  0.000  0.000  0.000  0.000  0.000  0.000  0.000  0.004
   22  0.036  0.000  0.001  0.000  0.000  0.000  0.000  0.000  0.000  0.000  0.000  0.000  0.000  0.000  0.000  0.000  0.038
   23  0.000  0.000  0.001  0.000  0.000  0.000  0.000  0.000  0.000  0.000  0.000  0.000  0.000  0.000  0.000  0.000  0.002
   24  0.127  0.001  0.010  0.001  0.000  0.000  0.000  0.000  0.000  0.000  0.000  0.000  0.000  0.000  0.000  0.000  0.139
   25  0.000  0.000  0.000  0.000  0.000  0.000  0.001  0.000  0.000  0.000  0.000  0.000  0.000  0.000  0.000  0.000  0.001
   26  0.000  0.001  0.000  0.001  0.000  0.000  0.000  0.000  0.000  0.000  0.000  0.000  0.000  0.000  0.000  0.000  0.004
   27  0.019  0.000  0.002  0.001  0.000  0.000  0.000  0.000  0.000  0.000  0.000  0.000  0.000  0.000  0.000  0.000  0.023
   28  0.000  0.000  0.001  0.000  0.000  0.000  0.001  0.000  0.000  0.000  0.000  0.000  0.000  0.000  0.000  0.000  0.003
   29  0.000  0.000  0.000  0.002  0.000  0.000  0.000  0.000  0.000  0.000  0.000  0.000  0.000  0.000  0.000  0.000  0.003
   30  0.018  0.007  0.008  0.002  0.000  0.000  0.000  0.002  0.000  0.000  0.000  0.000  0.000  0.000  0.000  0.000  0.037
tot    0.206  0.100  0.200  0.092  0.002  0.010  0.012  0.011  0.004  0.000  0.000  0.000  0.000  0.000  0.000  0.000  0.637
```

In LAK+U, on a 4×3×3 mesh, the highest filled level is at 1.9290 eV. The settings and the last cycles are below, and then, as a sample of VASP's projections, those of the highest filled band of spin up at the first k-point. The atoms are 18 Cl, 3 Co, 9 Ga, in that order.

```
ENCUT = 500
ISMEAR = 0
SIGMA = 0.03
ISPIN = 2
LDAU = True
LDAUL = -1 2 -1
LDAUU = 0.0 2.4 0.0
METAGGA = LAK
LORBIT = 1
RWIGS = 1.1 1.26 1.22

       N       E                     dE             d eps       ncg     rms          rms(c)
DAV:  30     0.118613613343E+03   -0.16384E-03   -0.19878E-04 12632   0.907E-02    0.233E-01
DAV:  31     0.118613618533E+03    0.51904E-05   -0.54999E-05 11432   0.755E-02
   1 F= 0.11861362E+03 E0= 0.11861362E+03  d E =-.126882E-24  mag=     5.9985

band   150 # energy    1.80557845 # occ.  1.00000000
ion      s     py     pz     px    dxy    dyz    dz2    dxz  x2-y2  fy3x2   fxyz   fyz2    fz3   fxz2   fzx2    fx3    tot
    1  0.000  0.008  0.017  0.003  0.000  0.000  0.000  0.000  0.000  0.000  0.000  0.000  0.000  0.000  0.000  0.000  0.029
    2  0.000  0.001  0.003  0.003  0.000  0.000  0.000  0.000  0.000  0.000  0.000  0.000  0.000  0.000  0.000  0.000  0.008
    3  0.001  0.000  0.014  0.000  0.000  0.000  0.000  0.000  0.000  0.000  0.000  0.000  0.000  0.000  0.000  0.000  0.015
    4  0.001  0.035  0.013  0.001  0.000  0.000  0.000  0.000  0.000  0.000  0.000  0.000  0.000  0.000  0.000  0.000  0.051
    5  0.000  0.000  0.001  0.000  0.000  0.000  0.000  0.000  0.000  0.000  0.000  0.000  0.000  0.000  0.000  0.000  0.002
    6  0.000  0.000  0.056  0.053  0.000  0.000  0.000  0.000  0.000  0.000  0.000  0.000  0.000  0.000  0.000  0.000  0.110
    7  0.001  0.021  0.023  0.014  0.000  0.000  0.000  0.000  0.000  0.000  0.000  0.000  0.000  0.000  0.000  0.000  0.060
    8  0.000  0.000  0.001  0.000  0.000  0.000  0.000  0.000  0.000  0.000  0.000  0.000  0.000  0.000  0.000  0.000  0.001
    9  0.000  0.000  0.007  0.000  0.000  0.000  0.000  0.000  0.000  0.000  0.000  0.000  0.000  0.000  0.000  0.000  0.007
   10  0.000  0.000  0.001  0.001  0.000  0.000  0.000  0.000  0.000  0.000  0.000  0.000  0.000  0.000  0.000  0.000  0.002
   11  0.000  0.002  0.001  0.002  0.000  0.000  0.000  0.000  0.000  0.000  0.000  0.000  0.000  0.000  0.000  0.000  0.006
   12  0.000  0.000  0.001  0.000  0.000  0.000  0.000  0.000  0.000  0.000  0.000  0.000  0.000  0.000  0.000  0.000  0.002
   13  0.000  0.000  0.001  0.000  0.000  0.000  0.000  0.000  0.000  0.000  0.000  0.000  0.000  0.000  0.000  0.000  0.001
   14  0.000  0.001  0.000  0.002  0.000  0.000  0.000  0.000  0.000  0.000  0.000  0.000  0.000  0.000  0.000  0.000  0.004
   15  0.000  0.009  0.000  0.001  0.000  0.000  0.000  0.000  0.000  0.000  0.000  0.000  0.000  0.000  0.000  0.000  0.010
   16  0.000  0.001  0.003  0.000  0.000  0.000  0.000  0.000  0.000  0.000  0.000  0.000  0.000  0.000  0.000  0.000  0.005
   17  0.000  0.000  0.000  0.003  0.000  0.000  0.000  0.000  0.000  0.000  0.000  0.000  0.000  0.000  0.000  0.000  0.004
   18  0.000  0.000  0.000  0.000  0.000  0.000  0.000  0.000  0.000  0.000  0.000  0.000  0.000  0.000  0.000  0.000  0.001
   19  0.001  0.005  0.006  0.002  0.002  0.008  0.009  0.007  0.001  0.000  0.000  0.000  0.000  0.000  0.000  0.000  0.040
   20  0.000  0.000  0.000  0.000  0.000  0.001  0.000  0.000  0.000  0.000  0.000  0.000  0.000  0.000  0.000  0.000  0.003
   21  0.000  0.000  0.000  0.000  0.000  0.002  0.000  0.001  0.000  0.000  0.000  0.000  0.000  0.000  0.000  0.000  0.005
   22  0.029  0.000  0.001  0.000  0.000  0.000  0.000  0.000  0.000  0.000  0.000  0.000  0.000  0.000  0.000  0.000  0.030
   23  0.000  0.000  0.001  0.000  0.000  0.000  0.000  0.000  0.000  0.000  0.000  0.000  0.000  0.000  0.000  0.000  0.002
   24  0.172  0.001  0.011  0.001  0.000  0.000  0.000  0.000  0.000  0.000  0.000  0.000  0.000  0.000  0.000  0.000  0.185
   25  0.000  0.000  0.000  0.000  0.000  0.000  0.000  0.000  0.000  0.000  0.000  0.000  0.000  0.000  0.000  0.000  0.001
   26  0.000  0.001  0.000  0.001  0.000  0.000  0.000  0.000  0.000  0.000  0.000  0.000  0.000  0.000  0.000  0.000  0.003
   27  0.012  0.000  0.000  0.000  0.000  0.000  0.000  0.000  0.000  0.000  0.000  0.000  0.000  0.000  0.000  0.000  0.014
   28  0.000  0.000  0.001  0.000  0.000  0.000  0.000  0.000  0.000  0.000  0.000  0.000  0.000  0.000  0.000  0.000  0.002
   29  0.000  0.000  0.000  0.002  0.000  0.000  0.000  0.000  0.000  0.000  0.000  0.000  0.000  0.000  0.000  0.000  0.002
   30  0.014  0.006  0.007  0.002  0.000  0.000  0.000  0.002  0.000  0.000  0.000  0.000  0.000  0.000  0.000  0.000  0.030
tot    0.233  0.092  0.172  0.094  0.003  0.013  0.011  0.012  0.003  0.000  0.000  0.000  0.000  0.000  0.000  0.000  0.634
```

The filled states of r²SCAN+U, per eV and atom, summed from VASP's projections with a Gaussian of standard deviation 0.15 eV, and the two spectra in barns per eV and atom, are below. Rows with next to no filled states are left out.

| Binding energy (eV) | Cl s | Cl p | Co s | Co p | Co d | Ga s | Ga p | Ga d | At 1.5 keV | At 6 keV |
| --- | --- | --- | --- | --- | --- | --- | --- | --- | --- | --- |
| -0.4 | 0.000 | 0.001 | 0.000 | 0.000 | 0.000 | 0.000 | 0.000 | 0.000 | 12.5 | 0.371 |
| -0.2 | 0.000 | 0.014 | 0.000 | 0.001 | 0.002 | 0.009 | 0.002 | 0.000 | 47.2 | 1.32 |
| 0.0 | 0.001 | 0.069 | 0.000 | 0.004 | 0.020 | 0.042 | 0.008 | 0.002 | 118 | 2.91 |
| 0.2 | 0.001 | 0.119 | 0.000 | 0.009 | 0.102 | 0.063 | 0.017 | 0.004 | 217 | 4.42 |
| 0.4 | 0.002 | 0.148 | 0.000 | 0.012 | 0.316 | 0.057 | 0.024 | 0.010 | 311 | 5.18 |
| 0.6 | 0.002 | 0.181 | 0.001 | 0.014 | 0.386 | 0.046 | 0.030 | 0.011 | 359 | 5.26 |
| 0.8 | 0.002 | 0.231 | 0.001 | 0.011 | 0.269 | 0.040 | 0.027 | 0.007 | 368 | 5.08 |
| 1.0 | 0.002 | 0.318 | 0.000 | 0.006 | 0.254 | 0.034 | 0.024 | 0.005 | 375 | 4.94 |
| 1.2 | 0.002 | 0.450 | 0.001 | 0.004 | 0.208 | 0.026 | 0.019 | 0.004 | 390 | 4.86 |
| 1.4 | 0.002 | 0.567 | 0.001 | 0.004 | 0.128 | 0.017 | 0.014 | 0.004 | 394 | 4.73 |
| 1.6 | 0.002 | 0.574 | 0.001 | 0.003 | 0.080 | 0.012 | 0.012 | 0.004 | 388 | 4.58 |
| 1.8 | 0.003 | 0.582 | 0.001 | 0.003 | 0.066 | 0.011 | 0.012 | 0.005 | 387 | 4.55 |
| 2.0 | 0.003 | 0.630 | 0.002 | 0.004 | 0.065 | 0.010 | 0.015 | 0.006 | 392 | 4.61 |
| 2.2 | 0.003 | 0.600 | 0.002 | 0.004 | 0.066 | 0.010 | 0.017 | 0.007 | 389 | 4.59 |
| 2.4 | 0.004 | 0.556 | 0.002 | 0.005 | 0.068 | 0.009 | 0.018 | 0.007 | 377 | 4.47 |
| 2.6 | 0.003 | 0.523 | 0.003 | 0.005 | 0.076 | 0.009 | 0.020 | 0.007 | 368 | 4.37 |
| 2.8 | 0.003 | 0.502 | 0.003 | 0.005 | 0.094 | 0.009 | 0.022 | 0.008 | 365 | 4.35 |
| 3.0 | 0.004 | 0.479 | 0.004 | 0.005 | 0.116 | 0.010 | 0.025 | 0.008 | 360 | 4.35 |
| 3.2 | 0.004 | 0.439 | 0.005 | 0.006 | 0.115 | 0.011 | 0.027 | 0.007 | 345 | 4.32 |
| 3.4 | 0.005 | 0.398 | 0.005 | 0.007 | 0.093 | 0.013 | 0.027 | 0.006 | 320 | 4.22 |
| 3.6 | 0.005 | 0.360 | 0.005 | 0.008 | 0.069 | 0.014 | 0.027 | 0.006 | 292 | 4.06 |
| 3.8 | 0.005 | 0.334 | 0.005 | 0.008 | 0.060 | 0.014 | 0.028 | 0.005 | 261 | 3.83 |
| 4.0 | 0.005 | 0.260 | 0.005 | 0.006 | 0.048 | 0.015 | 0.024 | 0.004 | 229 | 3.6 |
| 4.2 | 0.005 | 0.210 | 0.007 | 0.003 | 0.035 | 0.018 | 0.022 | 0.003 | 213 | 3.62 |
| 4.4 | 0.006 | 0.238 | 0.010 | 0.002 | 0.055 | 0.021 | 0.026 | 0.003 | 222 | 3.96 |
| 4.6 | 0.007 | 0.233 | 0.012 | 0.002 | 0.100 | 0.030 | 0.024 | 0.003 | 235 | 4.22 |
| 4.8 | 0.007 | 0.180 | 0.012 | 0.001 | 0.147 | 0.033 | 0.014 | 0.002 | 227 | 3.96 |
| 5.0 | 0.005 | 0.118 | 0.006 | 0.001 | 0.191 | 0.022 | 0.007 | 0.001 | 197 | 3.33 |
| 5.2 | 0.004 | 0.075 | 0.002 | 0.001 | 0.125 | 0.021 | 0.003 | 0.001 | 165 | 3.17 |
| 5.4 | 0.006 | 0.092 | 0.002 | 0.001 | 0.065 | 0.045 | 0.004 | 0.001 | 160 | 4.02 |
| 5.6 | 0.010 | 0.125 | 0.002 | 0.002 | 0.035 | 0.076 | 0.005 | 0.001 | 175 | 5.31 |
| 5.8 | 0.012 | 0.138 | 0.002 | 0.003 | 0.023 | 0.093 | 0.006 | 0.001 | 176 | 5.78 |
| 6.0 | 0.009 | 0.099 | 0.002 | 0.003 | 0.012 | 0.071 | 0.004 | 0.001 | 140 | 4.79 |
| 6.2 | 0.005 | 0.047 | 0.001 | 0.002 | 0.005 | 0.036 | 0.002 | 0.000 | 85.6 | 2.99 |
| 6.4 | 0.001 | 0.010 | 0.000 | 0.000 | 0.001 | 0.008 | 0.000 | 0.000 | 48.4 | 1.76 |
| 6.6 | 0.004 | 0.020 | 0.001 | 0.000 | 0.000 | 0.017 | 0.000 | 0.000 | 47.7 | 1.82 |
| 6.8 | 0.009 | 0.047 | 0.003 | 0.000 | 0.000 | 0.041 | 0.001 | 0.000 | 64.5 | 2.54 |
| 7.0 | 0.006 | 0.035 | 0.004 | 0.000 | 0.000 | 0.037 | 0.001 | 0.000 | 73.2 | 2.99 |
| 7.2 | 0.005 | 0.030 | 0.009 | 0.000 | 0.000 | 0.048 | 0.002 | 0.001 | 67.8 | 2.89 |
| 7.4 | 0.003 | 0.018 | 0.006 | 0.000 | 0.000 | 0.030 | 0.001 | 0.000 | 47.1 | 2.05 |
| 7.6 | 0.000 | 0.003 | 0.001 | 0.000 | 0.000 | 0.004 | 0.000 | 0.000 | 20.9 | 0.919 |
| 12.8 | 0.000 | 0.000 | 0.000 | 0.000 | 0.000 | 0.000 | 0.000 | 0.004 | 125 | 0.819 |
| 13.0 | 0.006 | 0.000 | 0.000 | 0.000 | 0.000 | 0.000 | 0.000 | 0.109 | 519 | 3.44 |
| 13.2 | 0.035 | 0.000 | 0.000 | 0.000 | 0.000 | 0.000 | 0.000 | 0.757 | 1350 | 9.23 |
| 13.4 | 0.114 | 0.001 | 0.000 | 0.000 | 0.000 | 0.000 | 0.001 | 1.732 | 2400 | 16.8 |
| 13.6 | 0.175 | 0.002 | 0.000 | 0.001 | 0.001 | 0.000 | 0.001 | 2.179 | 3250 | 22.5 |
| 13.8 | 0.135 | 0.002 | 0.001 | 0.001 | 0.002 | 0.001 | 0.001 | 2.585 | 3710 | 24.5 |
| 14.0 | 0.090 | 0.002 | 0.001 | 0.001 | 0.002 | 0.001 | 0.001 | 2.915 | 3490 | 22.2 |
| 14.2 | 0.067 | 0.001 | 0.001 | 0.001 | 0.001 | 0.001 | 0.001 | 1.622 | 2490 | 16.6 |
| 14.4 | 0.082 | 0.000 | 0.000 | 0.000 | 0.000 | 0.001 | 0.001 | 0.496 | 1400 | 12.5 |
| 14.6 | 0.152 | 0.001 | 0.000 | 0.000 | 0.001 | 0.001 | 0.001 | 0.217 | 967 | 15.3 |
| 14.8 | 0.420 | 0.002 | 0.000 | 0.001 | 0.002 | 0.002 | 0.003 | 0.356 | 1170 | 25 |
| 15.0 | 0.693 | 0.004 | 0.000 | 0.001 | 0.002 | 0.005 | 0.006 | 0.508 | 1520 | 35 |
| 15.2 | 0.776 | 0.005 | 0.001 | 0.002 | 0.002 | 0.009 | 0.006 | 0.548 | 1540 | 37.2 |
| 15.4 | 0.553 | 0.003 | 0.002 | 0.002 | 0.001 | 0.009 | 0.004 | 0.191 | 1140 | 29.8 |
| 15.6 | 0.302 | 0.002 | 0.003 | 0.001 | 0.000 | 0.006 | 0.002 | 0.044 | 661 | 18.8 |
| 15.8 | 0.115 | 0.001 | 0.001 | 0.000 | 0.000 | 0.002 | 0.001 | 0.033 | 397 | 11.1 |
| 16.0 | 0.112 | 0.002 | 0.000 | 0.000 | 0.000 | 0.002 | 0.002 | 0.101 | 380 | 9.55 |
| 16.2 | 0.242 | 0.003 | 0.000 | 0.000 | 0.000 | 0.005 | 0.004 | 0.152 | 442 | 11.1 |
| 16.4 | 0.237 | 0.003 | 0.000 | 0.000 | 0.000 | 0.007 | 0.003 | 0.095 | 378 | 9.9 |
| 16.6 | 0.058 | 0.001 | 0.000 | 0.000 | 0.000 | 0.002 | 0.001 | 0.016 | 199 | 5.46 |
| 16.8 | 0.003 | 0.000 | 0.000 | 0.000 | 0.000 | 0.000 | 0.000 | 0.001 | 60.9 | 1.74 |

The peaks at 1.5 keV are below. A peak's place in LAK is the energy that has the same share of the electrons above it.

| Phase | Binding energy (eV) | In LAK (eV) | Height (b/eV per atom) | Made of |
| --- | --- | --- | --- | --- |
| S48 | 1.4 ± 0.1 | 1.5 | 394 | Cl p 70%, Co d 18% |
| S48 | 7.0 ± <0.1 | 7.0 | 73.2 | Ga s 54%, Cl p 25%, Cl s 12% |
| S48 | 13.8 ± 0.1 | 13.9 | 3710 | Ga d 95% |
| S48 | 15.1 ± 0.2 | 15.3 | 1590 | Cl s 59%, Ga d 40% |
| S48 | 16.2 ± 0.3 | 16.5 | 442 | Cl s 62%, Ga d 36% |

### GaCl3, a competing phase

In r²SCAN, on a 5×4×3 mesh, the highest filled level is at -0.1657 eV. The settings and the last cycles are below, and then, as a sample of VASP's projections, those of the highest filled band at the first k-point. The atoms are 12 Cl, 4 Ga, in that order.

```
ENCUT = 500
ISMEAR = 0
SIGMA = 0.03
METAGGA = R2SCAN
LORBIT = 1
RWIGS = 1.1 1.22

       N       E                     dE             d eps       ncg     rms          rms(c)
DAV:  16    -0.138956510916E+03   -0.21187E-04   -0.91027E-05  3868   0.432E-02    0.129E-01
DAV:  17    -0.138956505212E+03    0.57046E-05   -0.44731E-06  2422   0.118E-02
   1 F= -.13895651E+03 E0= -.13895651E+03  d E =-.590631E-13

band    68 # energy   -0.18545450 # occ.  2.00000000
ion      s     py     pz     px    dxy    dyz    dz2    dxz  x2-y2    tot
    1  0.000  0.050  0.011  0.000  0.000  0.000  0.000  0.000  0.000  0.062
    2  0.000  0.050  0.011  0.000  0.000  0.000  0.000  0.000  0.000  0.062
    3  0.000  0.050  0.011  0.000  0.000  0.000  0.000  0.000  0.000  0.062
    4  0.000  0.050  0.011  0.000  0.000  0.000  0.000  0.000  0.000  0.062
    5  0.000  0.043  0.006  0.042  0.000  0.000  0.000  0.000  0.000  0.092
    6  0.000  0.043  0.006  0.042  0.000  0.000  0.000  0.000  0.000  0.092
    7  0.000  0.043  0.006  0.042  0.000  0.000  0.000  0.000  0.000  0.092
    8  0.000  0.043  0.006  0.042  0.000  0.000  0.000  0.000  0.000  0.092
    9  0.000  0.004  0.005  0.002  0.000  0.000  0.000  0.000  0.000  0.011
   10  0.000  0.004  0.005  0.002  0.000  0.000  0.000  0.000  0.000  0.011
   11  0.000  0.004  0.005  0.002  0.000  0.000  0.000  0.000  0.000  0.011
   12  0.000  0.004  0.005  0.002  0.000  0.000  0.000  0.000  0.000  0.011
   13  0.000  0.000  0.000  0.000  0.000  0.000  0.001  0.001  0.000  0.003
   14  0.000  0.000  0.000  0.000  0.000  0.000  0.001  0.001  0.000  0.003
   15  0.000  0.000  0.000  0.000  0.000  0.000  0.001  0.001  0.000  0.003
   16  0.000  0.000  0.000  0.000  0.000  0.000  0.001  0.001  0.000  0.003
tot    0.000  0.392  0.091  0.180  0.000  0.001  0.005  0.003  0.002  0.675
```

In LAK, on a 5×4×3 mesh, the highest filled level is at -0.2024 eV. The settings and the last cycles are below, and then, as a sample of VASP's projections, those of the highest filled band at the first k-point. The atoms are 12 Cl, 4 Ga, in that order.

```
ENCUT = 500
ISMEAR = 0
SIGMA = 0.03
METAGGA = LAK
LORBIT = 1
RWIGS = 1.1 1.22

       N       E                     dE             d eps       ncg     rms          rms(c)
DAV:  13     0.398768358037E+02   -0.30242E-04   -0.34858E-06  2396   0.113E-02    0.556E-03
DAV:  14     0.398768374219E+02    0.16182E-05   -0.26444E-06  2324   0.117E-02
   1 F= 0.39876837E+02 E0= 0.39876837E+02  d E =-.118563E-11

band    68 # energy   -0.22196725 # occ.  2.00000000
ion      s     py     pz     px    dxy    dyz    dz2    dxz  x2-y2    tot
    1  0.000  0.050  0.012  0.000  0.000  0.000  0.000  0.000  0.000  0.063
    2  0.000  0.050  0.012  0.000  0.000  0.000  0.000  0.000  0.000  0.063
    3  0.000  0.050  0.012  0.000  0.000  0.000  0.000  0.000  0.000  0.063
    4  0.000  0.050  0.012  0.000  0.000  0.000  0.000  0.000  0.000  0.063
    5  0.000  0.044  0.006  0.042  0.000  0.000  0.000  0.000  0.000  0.092
    6  0.000  0.044  0.006  0.042  0.000  0.000  0.000  0.000  0.000  0.092
    7  0.000  0.044  0.006  0.042  0.000  0.000  0.000  0.000  0.000  0.092
    8  0.000  0.044  0.006  0.042  0.000  0.000  0.000  0.000  0.000  0.092
    9  0.000  0.004  0.004  0.002  0.000  0.000  0.000  0.000  0.000  0.010
   10  0.000  0.004  0.004  0.002  0.000  0.000  0.000  0.000  0.000  0.010
   11  0.000  0.004  0.004  0.002  0.000  0.000  0.000  0.000  0.000  0.010
   12  0.000  0.004  0.004  0.002  0.000  0.000  0.000  0.000  0.000  0.010
   13  0.000  0.000  0.000  0.000  0.000  0.000  0.001  0.001  0.000  0.003
   14  0.000  0.000  0.000  0.000  0.000  0.000  0.001  0.001  0.000  0.003
   15  0.000  0.000  0.000  0.000  0.000  0.000  0.001  0.001  0.000  0.003
   16  0.000  0.000  0.000  0.000  0.000  0.000  0.001  0.001  0.000  0.003
tot    0.000  0.393  0.091  0.178  0.000  0.001  0.005  0.003  0.002  0.673
```

The filled states of r²SCAN, per eV and atom, summed from VASP's projections with a Gaussian of standard deviation 0.15 eV, and the two spectra in barns per eV and atom, are below. Rows with next to no filled states are left out.

| Binding energy (eV) | Cl s | Cl p | Cl d | Ga s | Ga p | Ga d | At 1.5 keV | At 6 keV |
| --- | --- | --- | --- | --- | --- | --- | --- | --- |
| -0.4 | 0.000 | 0.005 | 0.000 | 0.000 | 0.000 | 0.000 | 41.3 | 0.424 |
| -0.2 | 0.000 | 0.115 | 0.000 | 0.000 | 0.000 | 0.002 | 154 | 1.58 |
| 0.0 | 0.001 | 0.653 | 0.001 | 0.000 | 0.002 | 0.009 | 354 | 3.65 |
| 0.2 | 0.002 | 1.173 | 0.001 | 0.001 | 0.005 | 0.017 | 538 | 5.58 |
| 0.4 | 0.002 | 1.195 | 0.001 | 0.002 | 0.006 | 0.017 | 604 | 6.32 |
| 0.6 | 0.003 | 1.003 | 0.001 | 0.002 | 0.007 | 0.016 | 574 | 6.08 |
| 0.8 | 0.004 | 0.909 | 0.001 | 0.003 | 0.009 | 0.017 | 516 | 5.54 |
| 1.0 | 0.004 | 0.820 | 0.001 | 0.003 | 0.010 | 0.016 | 447 | 4.83 |
| 1.2 | 0.004 | 0.614 | 0.001 | 0.001 | 0.009 | 0.013 | 360 | 3.91 |
| 1.4 | 0.003 | 0.420 | 0.000 | 0.001 | 0.009 | 0.010 | 282 | 3.11 |
| 1.6 | 0.003 | 0.351 | 0.000 | 0.000 | 0.012 | 0.009 | 260 | 2.94 |
| 1.8 | 0.003 | 0.434 | 0.001 | 0.001 | 0.022 | 0.010 | 314 | 3.71 |
| 2.0 | 0.007 | 0.687 | 0.002 | 0.002 | 0.057 | 0.016 | 403 | 4.98 |
| 2.2 | 0.009 | 0.787 | 0.003 | 0.004 | 0.089 | 0.019 | 428 | 5.46 |
| 2.4 | 0.006 | 0.488 | 0.003 | 0.003 | 0.067 | 0.012 | 346 | 4.58 |
| 2.6 | 0.004 | 0.217 | 0.001 | 0.002 | 0.033 | 0.004 | 262 | 3.67 |
| 2.8 | 0.009 | 0.333 | 0.003 | 0.006 | 0.053 | 0.003 | 269 | 3.98 |
| 3.0 | 0.012 | 0.492 | 0.004 | 0.013 | 0.076 | 0.006 | 317 | 4.76 |
| 3.2 | 0.009 | 0.506 | 0.004 | 0.013 | 0.077 | 0.008 | 310 | 4.57 |
| 3.4 | 0.003 | 0.341 | 0.002 | 0.005 | 0.052 | 0.006 | 221 | 3.17 |
| 3.6 | 0.000 | 0.085 | 0.001 | 0.001 | 0.013 | 0.002 | 107 | 1.48 |
| 3.8 | 0.000 | 0.005 | 0.000 | 0.000 | 0.001 | 0.000 | 32.1 | 0.433 |
| 4.6 | 0.000 | 0.000 | 0.000 | 0.000 | 0.000 | 0.000 | 23.9 | 0.825 |
| 4.8 | 0.005 | 0.019 | 0.000 | 0.011 | 0.000 | 0.000 | 97.3 | 3.38 |
| 5.0 | 0.038 | 0.158 | 0.002 | 0.093 | 0.003 | 0.002 | 231 | 8.11 |
| 5.2 | 0.063 | 0.296 | 0.005 | 0.188 | 0.004 | 0.003 | 337 | 12 |
| 5.4 | 0.044 | 0.264 | 0.007 | 0.191 | 0.002 | 0.001 | 314 | 11.3 |
| 5.6 | 0.015 | 0.102 | 0.003 | 0.077 | 0.000 | 0.000 | 187 | 6.83 |
| 5.8 | 0.001 | 0.009 | 0.000 | 0.007 | 0.000 | 0.000 | 68.5 | 2.52 |
| 12.2 | 0.000 | 0.000 | 0.000 | 0.000 | 0.000 | 0.000 | 81.7 | 1.61 |
| 12.4 | 0.020 | 0.000 | 0.000 | 0.000 | 0.000 | 0.022 | 404 | 7.91 |
| 12.6 | 0.284 | 0.000 | 0.000 | 0.002 | 0.006 | 0.320 | 1130 | 21.9 |
| 12.8 | 0.825 | 0.002 | 0.000 | 0.009 | 0.018 | 0.969 | 1880 | 35.4 |
| 13.0 | 0.647 | 0.003 | 0.000 | 0.014 | 0.012 | 0.934 | 2020 | 35.3 |
| 13.2 | 0.308 | 0.002 | 0.000 | 0.007 | 0.004 | 0.716 | 1760 | 24.9 |
| 13.4 | 0.092 | 0.001 | 0.000 | 0.001 | 0.001 | 0.615 | 1940 | 17 |
| 13.6 | 0.013 | 0.004 | 0.000 | 0.000 | 0.000 | 2.250 | 2640 | 15.7 |
| 13.8 | 0.008 | 0.006 | 0.001 | 0.001 | 0.000 | 2.741 | 2690 | 14.6 |
| 14.0 | 0.005 | 0.002 | 0.000 | 0.000 | 0.000 | 0.714 | 1790 | 11.8 |
| 14.2 | 0.086 | 0.003 | 0.001 | 0.001 | 0.003 | 0.179 | 1290 | 16.2 |
| 14.4 | 0.522 | 0.016 | 0.003 | 0.009 | 0.014 | 0.798 | 1670 | 28.8 |
| 14.6 | 0.790 | 0.025 | 0.004 | 0.028 | 0.015 | 1.077 | 1890 | 35.1 |
| 14.8 | 0.360 | 0.011 | 0.002 | 0.016 | 0.005 | 0.418 | 1470 | 29.5 |
| 15.0 | 0.299 | 0.004 | 0.000 | 0.004 | 0.004 | 0.166 | 1050 | 25 |
| 15.2 | 0.595 | 0.007 | 0.000 | 0.014 | 0.008 | 0.199 | 907 | 25.3 |
| 15.4 | 0.460 | 0.006 | 0.000 | 0.019 | 0.006 | 0.077 | 684 | 20.6 |
| 15.6 | 0.102 | 0.001 | 0.000 | 0.005 | 0.001 | 0.011 | 335 | 10.6 |
| 15.8 | 0.005 | 0.000 | 0.000 | 0.000 | 0.000 | 0.000 | 98.1 | 3.19 |

The peaks at 1.5 keV are below. A peak's place in LAK is the energy that has the same share of the electrons above it.

| Phase | Binding energy (eV) | In LAK (eV) | Height (b/eV per atom) | Made of |
| --- | --- | --- | --- | --- |
| GaCl3 | 0.4 ± <0.1 | 0.4 | 604 | Cl p 94% |
| GaCl3 | 2.1 ± <0.1 | 2.1 | 430 | Cl p 79%, Ga p 13% |
| GaCl3 | 3.1 ± <0.1 | 3.1 | 324 | Cl p 71%, Ga p 18% |
| GaCl3 | 5.3 ± 0.1 | 5.2 | 344 | Ga s 45%, Cl p 35%, Cl s 18% |
| GaCl3 | 12.9 ± 0.1 | 13.0 | 2040 | Ga d 57%, Cl s 42% |
| GaCl3 | 13.7 ± <0.1 | 13.7 | 2820 | Ga d 98% |
| GaCl3 | 14.6 ± 0.1 | 14.7 | 1890 | Ga d 56%, Cl s 42% |

### GaCo, a competing phase

In r²SCAN, on a 13×13×13 mesh, the Fermi level is at 10.4741 eV. The settings and the last cycles are below, and then, as a sample of VASP's projections, those of the highest filled band of spin up at the first k-point. The atoms are 1 Co, 1 Ga, in that order.

```
ENCUT = 500
ISMEAR = 0
SIGMA = 0.1
ISPIN = 2
METAGGA = R2SCAN
LORBIT = 1
RWIGS = 1.26 1.22

       N       E                     dE             d eps       ncg     rms          rms(c)
DAV:  23    -0.261327731904E+02   -0.60679E-05   -0.90816E-06  6480   0.613E-02    0.739E-03
DAV:  24    -0.261327741419E+02   -0.95145E-06   -0.18030E-06  4624   0.306E-02
   1 F= -.26132774E+02 E0= -.26130398E+02  d E =-.475226E-02  mag=     0.4246

band    15 # energy    9.65123741 # occ.  1.00000000
ion      s     py     pz     px    dxy    dyz    dz2    dxz  x2-y2  fy3x2   fxyz   fyz2    fz3   fxz2   fzx2    fx3    tot
    1  0.000  0.000  0.000  0.000  0.000  0.649  0.000  0.308  0.000  0.000  0.000  0.000  0.000  0.000  0.000  0.000  0.957
    2  0.000  0.000  0.000  0.000  0.000  0.006  0.000  0.003  0.000  0.000  0.000  0.000  0.000  0.000  0.000  0.000  0.009
tot    0.000  0.000  0.000  0.000  0.000  0.656  0.000  0.311  0.000  0.000  0.000  0.000  0.000  0.000  0.000  0.000  0.967
```

In LAK, on a 13×13×13 mesh, the Fermi level is at 10.7643 eV. The settings and the last cycles are below, and then, as a sample of VASP's projections, those of the highest filled band of spin up at the first k-point. The atoms are 1 Co, 1 Ga, in that order.

```
ENCUT = 500
ISMEAR = 0
SIGMA = 0.1
ISPIN = 2
METAGGA = LAK
LORBIT = 1
RWIGS = 1.26 1.22

       N       E                     dE             d eps       ncg     rms          rms(c)
DAV:  25     0.182950220852E+02   -0.21746E-05   -0.23893E-07  4552   0.132E-02    0.447E-04
DAV:  26     0.182950217913E+02   -0.29394E-06   -0.91695E-08  4376   0.867E-03
   1 F= 0.18295022E+02 E0= 0.18297271E+02  d E =-.449938E-02  mag=     0.4898

band    15 # energy    9.85956479 # occ.  1.00000000
ion      s     py     pz     px    dxy    dyz    dz2    dxz  x2-y2  fy3x2   fxyz   fyz2    fz3   fxz2   fzx2    fx3    tot
    1  0.000  0.000  0.000  0.000  0.959  0.000  0.000  0.000  0.000  0.000  0.000  0.000  0.000  0.000  0.000  0.000  0.959
    2  0.000  0.000  0.000  0.000  0.009  0.000  0.000  0.000  0.000  0.000  0.000  0.000  0.000  0.000  0.000  0.000  0.009
tot    0.000  0.000  0.000  0.000  0.968  0.000  0.000  0.000  0.000  0.000  0.000  0.000  0.000  0.000  0.000  0.000  0.968
```

The filled states of r²SCAN, per eV and atom, summed from VASP's projections with a Gaussian of standard deviation 0.15 eV, and the two spectra in barns per eV and atom, are below. Rows with next to no filled states are left out.

| Binding energy (eV) | Co s | Co p | Co d | Co f | Ga s | Ga p | Ga d | Ga f | At 1.5 keV | At 6 keV |
| --- | --- | --- | --- | --- | --- | --- | --- | --- | --- | --- |
| -0.4 | 0.000 | 0.000 | 0.003 | 0.000 | 0.000 | 0.000 | 0.000 | 0.000 | 16.8 | 0.151 |
| -0.2 | 0.001 | 0.002 | 0.042 | 0.000 | 0.000 | 0.003 | 0.001 | 0.000 | 60.3 | 0.525 |
| 0.0 | 0.007 | 0.009 | 0.201 | 0.000 | 0.001 | 0.011 | 0.003 | 0.000 | 142 | 1.17 |
| 0.2 | 0.011 | 0.017 | 0.389 | 0.000 | 0.001 | 0.017 | 0.008 | 0.001 | 249 | 1.85 |
| 0.4 | 0.008 | 0.021 | 0.527 | 0.001 | 0.001 | 0.014 | 0.012 | 0.001 | 388 | 2.46 |
| 0.6 | 0.005 | 0.021 | 0.963 | 0.001 | 0.001 | 0.012 | 0.018 | 0.003 | 587 | 3.27 |
| 0.8 | 0.007 | 0.022 | 1.507 | 0.001 | 0.001 | 0.014 | 0.026 | 0.004 | 819 | 4.34 |
| 1.0 | 0.011 | 0.022 | 1.827 | 0.001 | 0.001 | 0.022 | 0.031 | 0.005 | 1020 | 5.43 |
| 1.2 | 0.015 | 0.023 | 2.169 | 0.002 | 0.002 | 0.037 | 0.035 | 0.008 | 1110 | 6.11 |
| 1.4 | 0.017 | 0.019 | 2.031 | 0.002 | 0.002 | 0.043 | 0.030 | 0.009 | 1030 | 5.79 |
| 1.6 | 0.011 | 0.010 | 1.266 | 0.001 | 0.002 | 0.034 | 0.015 | 0.006 | 796 | 4.6 |
| 1.8 | 0.006 | 0.007 | 0.841 | 0.001 | 0.001 | 0.029 | 0.010 | 0.004 | 594 | 3.53 |
| 2.0 | 0.004 | 0.012 | 0.856 | 0.001 | 0.001 | 0.037 | 0.014 | 0.004 | 497 | 3.06 |
| 2.2 | 0.003 | 0.018 | 0.725 | 0.001 | 0.001 | 0.042 | 0.014 | 0.003 | 435 | 2.87 |
| 2.4 | 0.003 | 0.020 | 0.495 | 0.001 | 0.001 | 0.044 | 0.012 | 0.002 | 383 | 2.8 |
| 2.6 | 0.004 | 0.023 | 0.498 | 0.001 | 0.002 | 0.053 | 0.012 | 0.002 | 379 | 3.02 |
| 2.8 | 0.003 | 0.030 | 0.628 | 0.001 | 0.003 | 0.067 | 0.015 | 0.003 | 408 | 3.44 |
| 3.0 | 0.003 | 0.037 | 0.607 | 0.001 | 0.003 | 0.085 | 0.017 | 0.002 | 410 | 3.8 |
| 3.2 | 0.006 | 0.039 | 0.427 | 0.002 | 0.005 | 0.094 | 0.014 | 0.001 | 370 | 3.98 |
| 3.4 | 0.010 | 0.035 | 0.300 | 0.001 | 0.008 | 0.091 | 0.011 | 0.001 | 323 | 4.12 |
| 3.6 | 0.014 | 0.033 | 0.270 | 0.001 | 0.010 | 0.096 | 0.010 | 0.001 | 303 | 4.37 |
| 3.8 | 0.018 | 0.031 | 0.284 | 0.001 | 0.012 | 0.103 | 0.010 | 0.000 | 302 | 4.7 |
| 4.0 | 0.023 | 0.031 | 0.268 | 0.001 | 0.012 | 0.108 | 0.010 | 0.000 | 297 | 4.9 |
| 4.2 | 0.028 | 0.035 | 0.240 | 0.001 | 0.011 | 0.116 | 0.009 | 0.000 | 260 | 4.57 |
| 4.4 | 0.020 | 0.021 | 0.117 | 0.001 | 0.008 | 0.066 | 0.005 | 0.000 | 194 | 3.7 |
| 4.6 | 0.017 | 0.014 | 0.061 | 0.000 | 0.009 | 0.041 | 0.004 | 0.000 | 139 | 3.01 |
| 4.8 | 0.020 | 0.014 | 0.057 | 0.000 | 0.012 | 0.041 | 0.004 | 0.000 | 121 | 2.93 |
| 5.0 | 0.026 | 0.017 | 0.054 | 0.000 | 0.014 | 0.047 | 0.005 | 0.000 | 120 | 3.1 |
| 5.2 | 0.022 | 0.014 | 0.054 | 0.000 | 0.019 | 0.041 | 0.005 | 0.000 | 113 | 3.05 |
| 5.4 | 0.016 | 0.010 | 0.040 | 0.000 | 0.017 | 0.029 | 0.003 | 0.000 | 100 | 2.81 |
| 5.6 | 0.014 | 0.008 | 0.039 | 0.000 | 0.020 | 0.026 | 0.003 | 0.000 | 93.8 | 2.75 |
| 5.8 | 0.016 | 0.008 | 0.045 | 0.000 | 0.026 | 0.029 | 0.003 | 0.000 | 95.4 | 2.92 |
| 6.0 | 0.012 | 0.007 | 0.038 | 0.000 | 0.029 | 0.021 | 0.003 | 0.000 | 102 | 3.29 |
| 6.2 | 0.012 | 0.009 | 0.054 | 0.000 | 0.050 | 0.023 | 0.004 | 0.000 | 115 | 3.85 |
| 6.4 | 0.016 | 0.010 | 0.048 | 0.000 | 0.049 | 0.026 | 0.004 | 0.000 | 125 | 4.34 |
| 6.6 | 0.014 | 0.013 | 0.044 | 0.000 | 0.058 | 0.022 | 0.004 | 0.000 | 129 | 4.61 |
| 6.8 | 0.013 | 0.014 | 0.044 | 0.000 | 0.065 | 0.022 | 0.004 | 0.000 | 124 | 4.57 |
| 7.0 | 0.007 | 0.012 | 0.027 | 0.000 | 0.050 | 0.014 | 0.003 | 0.000 | 114 | 4.35 |
| 7.2 | 0.005 | 0.016 | 0.026 | 0.000 | 0.064 | 0.012 | 0.004 | 0.000 | 112 | 4.4 |
| 7.4 | 0.007 | 0.017 | 0.026 | 0.000 | 0.070 | 0.013 | 0.004 | 0.000 | 112 | 4.51 |
| 7.6 | 0.007 | 0.015 | 0.017 | 0.000 | 0.057 | 0.011 | 0.003 | 0.000 | 110 | 4.48 |
| 7.8 | 0.008 | 0.017 | 0.014 | 0.000 | 0.063 | 0.011 | 0.004 | 0.000 | 112 | 4.68 |
| 8.0 | 0.012 | 0.020 | 0.015 | 0.000 | 0.073 | 0.013 | 0.004 | 0.000 | 120 | 5.08 |
| 8.2 | 0.014 | 0.021 | 0.013 | 0.000 | 0.077 | 0.013 | 0.005 | 0.000 | 121 | 5.14 |
| 8.4 | 0.012 | 0.017 | 0.008 | 0.000 | 0.062 | 0.010 | 0.004 | 0.000 | 110 | 4.73 |
| 8.6 | 0.012 | 0.014 | 0.006 | 0.000 | 0.052 | 0.009 | 0.003 | 0.000 | 97.9 | 4.26 |
| 8.8 | 0.015 | 0.013 | 0.006 | 0.000 | 0.052 | 0.010 | 0.003 | 0.000 | 90.7 | 3.99 |
| 9.0 | 0.015 | 0.011 | 0.005 | 0.000 | 0.048 | 0.010 | 0.002 | 0.000 | 84.4 | 3.75 |
| 9.2 | 0.014 | 0.009 | 0.003 | 0.000 | 0.040 | 0.008 | 0.002 | 0.000 | 79.8 | 3.59 |
| 9.4 | 0.017 | 0.010 | 0.003 | 0.000 | 0.046 | 0.008 | 0.002 | 0.000 | 80.7 | 3.67 |
| 9.6 | 0.019 | 0.010 | 0.003 | 0.000 | 0.048 | 0.009 | 0.002 | 0.000 | 81.1 | 3.72 |
| 9.8 | 0.018 | 0.009 | 0.002 | 0.000 | 0.045 | 0.008 | 0.002 | 0.000 | 74.1 | 3.43 |
| 10.0 | 0.013 | 0.006 | 0.001 | 0.000 | 0.030 | 0.005 | 0.001 | 0.000 | 63.3 | 2.96 |
| 10.2 | 0.014 | 0.005 | 0.001 | 0.000 | 0.031 | 0.005 | 0.001 | 0.000 | 59.6 | 2.83 |
| 10.4 | 0.017 | 0.006 | 0.001 | 0.000 | 0.038 | 0.005 | 0.001 | 0.000 | 62.4 | 2.99 |
| 10.6 | 0.018 | 0.006 | 0.001 | 0.000 | 0.039 | 0.005 | 0.001 | 0.000 | 62.2 | 3.01 |
| 10.8 | 0.016 | 0.004 | 0.001 | 0.000 | 0.033 | 0.004 | 0.001 | 0.000 | 56.1 | 2.74 |
| 11.0 | 0.013 | 0.003 | 0.000 | 0.000 | 0.026 | 0.003 | 0.001 | 0.000 | 49.6 | 2.45 |
| 11.2 | 0.015 | 0.003 | 0.000 | 0.000 | 0.029 | 0.003 | 0.001 | 0.000 | 46.7 | 2.34 |
| 11.4 | 0.014 | 0.002 | 0.000 | 0.000 | 0.027 | 0.002 | 0.000 | 0.000 | 45.2 | 2.28 |
| 11.6 | 0.015 | 0.002 | 0.000 | 0.000 | 0.027 | 0.002 | 0.000 | 0.000 | 42.2 | 2.15 |
| 11.8 | 0.012 | 0.002 | 0.000 | 0.000 | 0.022 | 0.001 | 0.000 | 0.000 | 37.2 | 1.91 |
| 12.0 | 0.010 | 0.001 | 0.000 | 0.000 | 0.019 | 0.001 | 0.000 | 0.000 | 32.3 | 1.68 |
| 12.2 | 0.011 | 0.001 | 0.000 | 0.000 | 0.019 | 0.001 | 0.000 | 0.000 | 28 | 1.47 |
| 12.4 | 0.008 | 0.000 | 0.000 | 0.000 | 0.014 | 0.000 | 0.000 | 0.000 | 22.1 | 1.17 |
| 12.6 | 0.005 | 0.000 | 0.000 | 0.000 | 0.009 | 0.000 | 0.000 | 0.000 | 14.8 | 0.79 |
| 12.8 | 0.002 | 0.000 | 0.000 | 0.000 | 0.004 | 0.000 | 0.000 | 0.000 | 7.92 | 0.424 |
| 13.0 | 0.000 | 0.000 | 0.000 | 0.000 | 0.001 | 0.000 | 0.000 | 0.000 | 3.06 | 0.164 |
| 14.4 | 0.000 | 0.000 | 0.000 | 0.000 | 0.000 | 0.000 | 0.003 | 0.000 | 209 | 1.06 |
| 14.6 | 0.000 | 0.000 | 0.000 | 0.000 | 0.000 | 0.000 | 0.113 | 0.000 | 1130 | 5.75 |
| 14.8 | 0.000 | 0.001 | 0.001 | 0.000 | 0.001 | 0.001 | 1.372 | 0.000 | 3790 | 19.2 |
| 15.0 | 0.002 | 0.006 | 0.011 | 0.002 | 0.003 | 0.002 | 5.983 | 0.000 | 7810 | 39.7 |
| 15.2 | 0.009 | 0.015 | 0.021 | 0.004 | 0.006 | 0.003 | 9.861 | 0.000 | 9880 | 50.4 |
| 15.4 | 0.010 | 0.010 | 0.013 | 0.002 | 0.003 | 0.002 | 5.811 | 0.000 | 7630 | 39 |
| 15.6 | 0.003 | 0.002 | 0.002 | 0.000 | 0.000 | 0.000 | 1.094 | 0.000 | 3560 | 18.2 |
| 15.8 | 0.000 | 0.000 | 0.000 | 0.000 | 0.000 | 0.000 | 0.053 | 0.000 | 990 | 5.08 |
| 16.0 | 0.000 | 0.000 | 0.000 | 0.000 | 0.000 | 0.000 | 0.001 | 0.000 | 162 | 0.831 |

The peaks at 1.5 keV are below. A peak's place in LAK is the energy that has the same share of the electrons above it.

| Phase | Binding energy (eV) | In LAK (eV) | Height (b/eV per atom) | Made of |
| --- | --- | --- | --- | --- |
| GaCo | 1.2 ± <0.1 | 1.2 | 1110 | Co d 91% |
| GaCo | 15.2 ± <0.1 | 15.2 | 9880 | Ga d 100% |

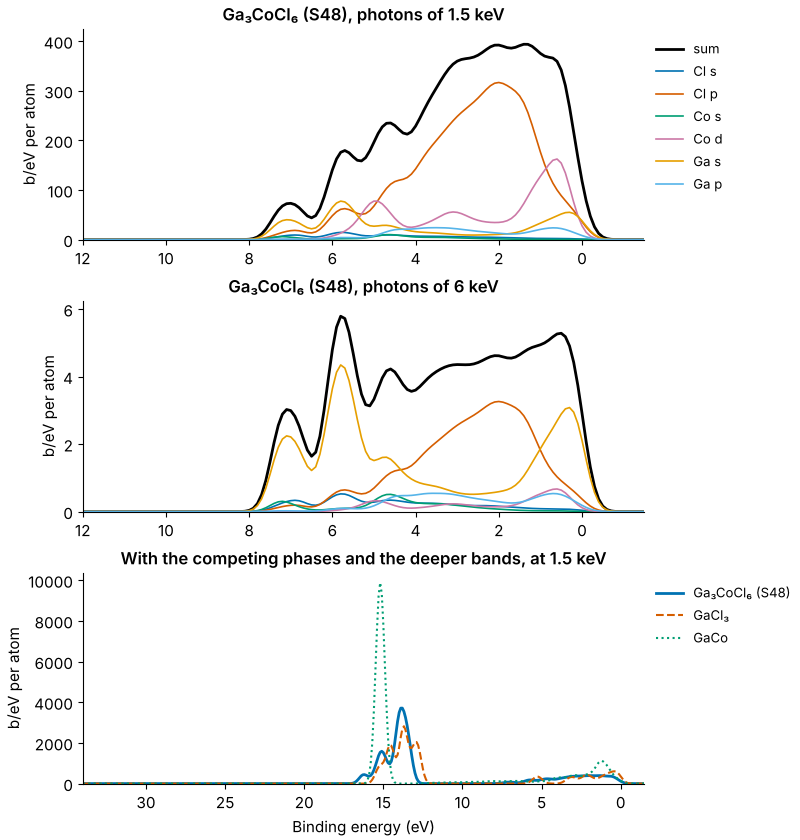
The valence photoemission of Ga3CoCl6 (S48) in r²SCAN+U (with no U in GaCo) without spin–orbit coupling, by orbital at two photon energies, and beside its competing phases. Each crystal's energies are counted from its own valence top, or Fermi level if it has no gap, and lines are drawn 0.6 eV wide. The first two panels are scaled to the upper band, so a deeper peak may run off them.

### Wall times

Each is the whole time from the start to the converged result. Like runs can differ several times over from one machine to another.

```
VASP, r²SCAN+U, valence states, Ga3CoCl6 (S48), 30 atoms, 500 eV, 4×3×3 k-points: 183.0 min on 16 virtual CPU cores (Intel(R) Xeon(R) Processor @ 2.80GHz)
VASP, LAK+U, valence states, Ga3CoCl6 (S48), 30 atoms, 500 eV, 4×3×3 k-points: 45.8 min on 16 virtual CPU cores (AMD EPYC)
VASP, r²SCAN, valence states, GaCl3, 16 atoms, 500 eV, 5×4×3 k-points: 3.1 min on 16 virtual CPU cores (AMD EPYC)
VASP, LAK, valence states, GaCl3, 16 atoms, 500 eV, 5×4×3 k-points: 3.3 min on 16 virtual CPU cores (AMD EPYC)
VASP, r²SCAN, valence states, GaCo, 2 atoms, 500 eV, 13×13×13 k-points: 0.98 min on 16 virtual CPU cores (AMD EPYC)
VASP, LAK, valence states, GaCo, 2 atoms, 500 eV, 13×13×13 k-points: 0.58 min on 16 virtual CPU cores (AMD EPYC)
```

## X-ray absorption at the K edges of Ga3CoCl6, polymorph S48

At a K edge an X-ray lifts a 1s electron into the empty states that have p character at the same atom. The edge's place follows the atom's charge, and its shape the neighbours' arrangement, so it is a fingerprint of the site that needs no long-range order. An electron-loss spectrum at small angles has the same shape.

The hole pulls those states down, so it is put in. For each absorbing site a supercell is converged in r²SCAN+U at a cutoff of 450 eV, with the atoms held and one electron taken from that atom's 1s shell. With that density held, many more bands are found on a mesh at least as fine, and VASP sums the dipole transitions into the imaginary permittivity ε₂. It prints that multiplied by the factor CH_AMPLIFICATION, and the cross-section is σ = ωε₂V/c, with V the supercell's volume.

A transition's energy is the cost of making the hole, plus the empty level's own energy, which in a metal is counted from the Fermi level. That holds a constant of the absorber's PAW file, so only differences between crystals have meaning. The absorbing atom can have a fuller PAW file than the others, with its hole or without, so one supercell's energy and count of electrons can differ from one absorbing element to the next. The holes are made on sites that are picked to differ in the ground state's core levels and in neighbours, and each stands for the sites that are most like it in both. Quadrupole transitions, spin–orbit coupling, vibrations, multiplets and the hole's lifetime are left out.

Polymorph S48 has the space group P1 and 30 atoms in its cell. Taken as metals: GaCo.

Spins in S48 are parallel (ferromagnetic), as relaxed, which need not be the lowest order; in GaCo are parallel (ferromagnetic), as relaxed, which need not be the lowest order. U − J is 2.4 eV on Co (set by HSE06's moment in polymorph F2), in r²SCAN and LAK alike. The orbitals' filling isn't controlled, so a shell that can be filled in several ways need not be in the lowest, or in the same one in every run. There is no Hubbard U in GaCo, since metals and phases without spin get none, so a comparison between a phase with it and one without mixes two methods, which ± leaves out.

For reference, GaCl3 and GaCo are relaxed in r²SCAN+rVV10 with no U and put through the same calculation, but for the U. They made up the lowest mixture of competing phases at 0 K in the learned potential of the structure search. DFT may favour another mixture, so a sample that split could hold other phases, with other spectra.

### Ga3CoCl6, polymorph S48

Within 0.02 Å its space group is P1, and its cell of 30 atoms has these vectors in Å, which fix x, y and z: a₁ = (9.1201, 0.0009, 0.0296); a₂ = (3.9363, 8.5600, -0.0118); a₃ = (3.1450, -1.3310, 9.2800). Each atom's number in VASP's tables for this cell (a supercell has its own), its site and its fractional coordinates are:

(This output is printed above, under “Field gradients and hyperfine fields at the nuclei of Ga3CoCl6, polymorph S48”.)

(This table is printed above, under “Field gradients and hyperfine fields at the nuclei of Ga3CoCl6, polymorph S48”.)

Its holes are made in a supercell of 30 atoms, in which a hole's images lie at least 9.1 Å away. The electron leaves the cell, whose charge a uniform background cancels.

With this electronic permittivity, from r²SCAN for independent particles, the images' energy is 0.532 eV.

(This output is printed above, under “Core-level photoemission of Ga3CoCl6, polymorph S48”.)

A hole in Cl1's 1s shell, on a 3×3×3 mesh, with a net moment of 6 μB before it. The net moment is held, since making a hole flips no spin. The settings with the hole are below, and then the last cycles without it and with it.

```
ENCUT = 450
LREAL = Auto
NBANDS = 114
ISMEAR = 0
SIGMA = 0.03
ISPIN = 2
LDAU = True
LDAUL = -1 -1 2 -1
LDAUU = 0.0 0.0 2.4 0.0
METAGGA = R2SCAN
ICORELEVEL = 2
CLNT = 1
CLN = 1
CLL = 0
CLZ = 1
NELECT = 204.0
NUPDOWN = 6

       N       E                     dE             d eps       ncg     rms          rms(c)
DAV:  34    -0.281203655737E+03   -0.26477E-03   -0.17136E-04  5832   0.216E-01    0.229E-02
DAV:  35    -0.281203684776E+03   -0.29038E-04   -0.12982E-04  5408   0.257E-01
   1 F= -.28120368E+03 E0= -.28120368E+03  d E =-.498526E-25  mag=     5.9998
the core state eigenenergies are
   1-  1s  -2776.8177  2s   -254.8483  2p   -193.7382

       N       E                     dE             d eps       ncg     rms          rms(c)
DAV:  13    -0.255609667505E+03    0.30722E-03   -0.95252E-04 11288   0.166E-01    0.302E-01
DAV:  14    -0.255609639522E+03    0.27983E-04   -0.13106E-04  5712   0.169E-01
   1 F= -.25560964E+03 E0= -.25560964E+03  d E =-.199910E-13  mag=     6.0000
```

The transitions use 512 bands on a 3×3×3 mesh, and are amplified 300000 times. These are VASP's rows round the strongest, with the energy in eV on its own scale and ε₂ along xx, yy and zz, cut of the off-diagonal columns, which aren't used:

```
   2754.438574555973      0.041135447117      0.037441121237      0.024034817184
   2754.467889257220      0.082117606881      0.106645677847      0.050223432280
   2754.497203958466      0.188403017079      0.207235541592      0.111893339826
   2754.526518659713      0.403754870374      0.312515965262      0.225440288729
   2754.555833360959      0.788857505270      0.367098590211      0.388544193403
   2754.585148062205      1.287889568216      0.307490542998      0.533052957306
   2754.614462763452      1.606970641879      0.217243262104      0.569413161637
   2754.643777464698      1.477535259009      0.220528269006      0.480733498544
   2754.673092165945      1.086456894585      0.316158794998      0.367792812273
   2754.702406867191      0.747101962671      0.371941964097      0.283720391010
   2754.731721568437      0.572634323315      0.318867542255      0.202913395288
   2754.761036269684      0.541022605153      0.260789312077      0.137030788943
   2754.790350970930      0.577419475817      0.248903952820      0.101400693614
```

In the strongest row the mean of xx, yy and zz is 0.798, so before any further broadening σ = 2754.6 eV × (0.798/300000) × 723 Å³/(ħc = 1973.3 eV Å) = 0.269 Mb, as 1 Å² is 100 Mb. The table's scale differs from the bands' by a constant, and on theirs that row is at 3.40 eV.

With the PAW file's arbitrary constant, the hole changes the energy by (-255.610) − (-281.204) = 25.594 eV, and the lowest empty level is at 2.790 eV. So on the scale with that constant, which isn't the photon's energy, the transitions begin at 28.384 eV. This site stands for Cl1, Cl3.

A hole in Cl6's 1s shell, on a 3×3×3 mesh, with a net moment of 6 μB before it. The net moment is held, since making a hole flips no spin. The settings with the hole are below, and then the last cycles without it and with it.

```
ENCUT = 450
LREAL = Auto
NBANDS = 114
ISMEAR = 0
SIGMA = 0.03
ISPIN = 2
LDAU = True
LDAUL = -1 -1 2 -1
LDAUU = 0.0 0.0 2.4 0.0
METAGGA = R2SCAN
ICORELEVEL = 2
CLNT = 1
CLN = 1
CLL = 0
CLZ = 1
NELECT = 204.0
NUPDOWN = 6

       N       E                     dE             d eps       ncg     rms          rms(c)
DAV:  34    -0.281200404859E+03   -0.45829E-03   -0.45824E-04  7582   0.210E-01    0.514E-02
DAV:  35    -0.281200388209E+03    0.16651E-04   -0.43526E-05  4368   0.201E-01
   1 F= -.28120039E+03 E0= -.28120039E+03  d E =-.877157E-15  mag=     6.0005
the core state eigenenergies are
   1-  1s  -2776.4052  2s   -254.4521  2p   -193.3406

       N       E                     dE             d eps       ncg     rms          rms(c)
DAV:  15    -0.255954211492E+03   -0.62406E-04   -0.21788E-04  7200   0.153E-01    0.439E-02
DAV:  16    -0.255954224111E+03   -0.12618E-04   -0.33137E-05  4368   0.128E-01
   1 F= -.25595422E+03 E0= -.25595422E+03  d E =-.374226E-67  mag=     6.0000
```

The transitions use 512 bands on a 3×3×3 mesh, and are amplified 300000 times. These are VASP's rows round the strongest, with the energy in eV on its own scale and ε₂ along xx, yy and zz, cut of the off-diagonal columns, which aren't used:

```
   2756.081414707247      0.586719480866      0.259854132648      0.841008706225
   2756.110705002098      0.674418653186      0.240254125572      0.833921322933
   2756.139995296950      0.763882883543      0.229687698079      0.813936939172
   2756.169285591801      0.934113127594      0.231357182717      0.896256153239
   2756.198575886653      1.207667789295      0.254718347690      1.071715690939
   2756.227866181504      1.465242846002      0.315753130847      1.151736785996
   2756.257156476356      1.527842621111      0.410862832792      1.001417920248
   2756.286446771207      1.353928408548      0.490253050393      0.733347387927
   2756.315737066059      1.110575926084      0.520226801994      0.558511823182
   2756.345027360910      0.886748849753      0.480847572754      0.535197035907
   2756.374317655762      0.668193818582      0.399368141889      0.645993957674
   2756.403607950613      0.550707818337      0.337596219536      0.834179670045
   2756.432898245465      0.512198513320      0.290804085850      0.903629628625
```

In the strongest row the mean of xx, yy and zz is 0.98, so before any further broadening σ = 2756.3 eV × (0.98/300000) × 723 Å³/(ħc = 1973.3 eV Å) = 0.33 Mb, as 1 Å² is 100 Mb. The table's scale differs from the bands' by a constant, and on theirs that row is at 5.04 eV.

With the PAW file's arbitrary constant, the hole changes the energy by (-255.954) − (-281.200) = 25.246 eV, and the lowest empty level is at 3.090 eV. So on the scale with that constant, which isn't the photon's energy, the transitions begin at 28.336 eV. This site stands for Cl4, Cl6, Cl9, Cl10.

A hole in Cl8's 1s shell, on a 3×3×3 mesh, with a net moment of 6 μB before it. The net moment is held, since making a hole flips no spin. The settings with the hole are below, and then the last cycles without it and with it.

```
ENCUT = 450
LREAL = Auto
NBANDS = 114
ISMEAR = 0
SIGMA = 0.03
ISPIN = 2
LDAU = True
LDAUL = -1 -1 2 -1
LDAUU = 0.0 0.0 2.4 0.0
METAGGA = R2SCAN
ICORELEVEL = 2
CLNT = 1
CLN = 1
CLL = 0
CLZ = 1
NELECT = 204.0
NUPDOWN = 6

       N       E                     dE             d eps       ncg     rms          rms(c)
DAV:  39    -0.281202041882E+03   -0.74988E-04   -0.28217E-04  6320   0.279E-01    0.160E-02
DAV:  40    -0.281202035817E+03    0.60651E-05   -0.77972E-05  4904   0.121E-01
   1 F= -.28120204E+03 E0= -.28120204E+03  d E =-.630764E-12  mag=     6.0002
the core state eigenenergies are
   1-  1s  -2776.6114  2s   -254.6528  2p   -193.5416

       N       E                     dE             d eps       ncg     rms          rms(c)
DAV:  15    -0.255656358880E+03   -0.17914E-03   -0.53616E-04 10232   0.194E-01    0.926E-02
DAV:  16    -0.255656352566E+03    0.63144E-05   -0.16070E-05  4344   0.142E-01
   1 F= -.25565635E+03 E0= -.25565635E+03  d E =-.917183E-64  mag=     6.0000
```

The transitions use 512 bands on a 3×3×3 mesh, and are amplified 300000 times. These are VASP's rows round the strongest, with the energy in eV on its own scale and ε₂ along xx, yy and zz, cut of the off-diagonal columns, which aren't used:

```
   2754.308411577939      0.043628514326      0.185545430254      0.104718151574
   2754.337731097947      0.038016037996      0.163449086265      0.084714732504
   2754.367050617955      0.038631035538      0.167650287409      0.078528726234
   2754.396370137963      0.074844815472      0.384360872042      0.151035748466
   2754.425689657971      0.149446263556      0.965323517461      0.306794313562
   2754.455009177979      0.238894434999      1.777362220882      0.500187192250
   2754.484328697987      0.295106666014      2.227663741982      0.626731791496
   2754.513648217995      0.257591706286      1.837857366727      0.551539569976
   2754.542967738003      0.143618500777      0.961465386219      0.310649724596
   2754.572287258011      0.047478268762      0.303424678352      0.104097175249
   2754.601606778019      0.010907502978      0.061747199574      0.021252173562
   2754.630926298027      0.014964418250      0.049231383734      0.013217554568
   2754.660245818035      0.048696874045      0.155504759091      0.039644728693
```

In the strongest row the mean of xx, yy and zz is 1.05, so before any further broadening σ = 2754.5 eV × (1.05/300000) × 723 Å³/(ħc = 1973.3 eV Å) = 0.353 Mb, as 1 Å² is 100 Mb. The table's scale differs from the bands' by a constant, and on theirs that row is at 3.27 eV.

With the PAW file's arbitrary constant, the hole changes the energy by (-255.656) − (-281.202) = 25.546 eV, and the lowest empty level is at 2.728 eV. So on the scale with that constant, which isn't the photon's energy, the transitions begin at 28.273 eV. This site stands for Cl2, Cl5, Cl7, Cl8, Cl13, Cl15, Cl16, Cl17, Cl18.

A hole in Cl12's 1s shell, on a 3×3×3 mesh, with a net moment of 6 μB before it. The net moment is held, since making a hole flips no spin. The settings with the hole are below, and then the last cycles without it and with it.

```
ENCUT = 450
LREAL = Auto
NBANDS = 114
ISMEAR = 0
SIGMA = 0.03
ISPIN = 2
LDAU = True
LDAUL = -1 -1 2 -1
LDAUU = 0.0 0.0 2.4 0.0
METAGGA = R2SCAN
ICORELEVEL = 2
CLNT = 1
CLN = 1
CLL = 0
CLZ = 1
NELECT = 204.0
NUPDOWN = 6

       N       E                     dE             d eps       ncg     rms          rms(c)
DAV:  39    -0.281199671790E+03   -0.45231E-03   -0.36870E-04  6280   0.381E-01    0.488E-02
DAV:  40    -0.281199649475E+03    0.22315E-04   -0.27022E-04  5822   0.489E-01
   1 F= -.28119965E+03 E0= -.28119965E+03  d E =-.146034E-11  mag=     6.0000
the core state eigenenergies are
   1-  1s  -2777.7158  2s   -255.7430  2p   -194.6332

       N       E                     dE             d eps       ncg     rms          rms(c)
DAV:  14    -0.254579650597E+03   -0.16844E-03   -0.25061E-04  5728   0.205E-01    0.321E-02
DAV:  15    -0.254579669059E+03   -0.18462E-04   -0.11929E-04  5664   0.135E-01
   1 F= -.25457967E+03 E0= -.25457967E+03  d E =-.596408E-59  mag=     6.0000
```

The transitions use 512 bands on a 3×3×3 mesh, and are amplified 300000 times. These are VASP's rows round the strongest, with the energy in eV on its own scale and ε₂ along xx, yy and zz, cut of the off-diagonal columns, which aren't used:

```
   2753.870733419585      0.000159426347      0.000139464599      0.000011257093
   2753.900016072673      0.004394072222      0.003788977358      0.000308603661
   2753.929298725762      0.063413261006      0.053544959765      0.004419436713
   2753.958581378850      0.486050716335      0.398521667989      0.033514566879
   2753.987864031939      2.018125428216      1.590589741669      0.137142840975
   2754.017146685027      4.692195780261      3.510922355733      0.312287059283
   2754.046429338116      6.544295125219      4.569170771496      0.421505103559
   2754.075711991205      6.201172264255      3.962308349650      0.380288869583
   2754.104994644293      4.399915738955      2.575883554561      0.256544612189
   2754.134277297382      2.183366964038      1.204126930690      0.123376198004
   2754.163559950470      0.662418095279      0.357409603693      0.036730385575
   2754.192842603559      0.173948538362      0.118527902990      0.008001787242
   2754.222125256647      0.308627495554      0.245052542847      0.009129154445
```

In the strongest row the mean of xx, yy and zz is 3.84, so before any further broadening σ = 2754.0 eV × (3.84/300000) × 723 Å³/(ħc = 1973.3 eV Å) = 1.29 Mb, as 1 Å² is 100 Mb. The table's scale differs from the bands' by a constant, and on theirs that row is at 2.83 eV.

With the PAW file's arbitrary constant, the hole changes the energy by (-254.580) − (-281.200) = 26.620 eV, and the lowest empty level is at 2.804 eV. So on the scale with that constant, which isn't the photon's energy, the transitions begin at 29.424 eV. This site stands for Cl11, Cl12, Cl14.

A hole in Co1's 1s shell, on a 3×3×3 mesh, with a net moment of 6 μB before it. The net moment is held, since making a hole flips no spin. The settings with the hole are below, and then the last cycles without it and with it.

```
ENCUT = 450
LREAL = Auto
NBANDS = 114
ISMEAR = 0
SIGMA = 0.03
ISPIN = 2
LDAU = True
LDAUL = -1 2 2 -1
LDAUU = 0.0 2.4 2.4 0.0
METAGGA = R2SCAN
ICORELEVEL = 2
CLNT = 2
CLN = 1
CLL = 0
CLZ = 1
NELECT = 204.0
NUPDOWN = 6

       N       E                     dE             d eps       ncg     rms          rms(c)
DAV:  36    -0.281206280227E+03   -0.26982E-03   -0.53905E-04  7196   0.185E-01    0.218E-02
DAV:  37    -0.281206305141E+03   -0.24913E-04   -0.66224E-05  4592   0.135E-01
   1 F= -.28120631E+03 E0= -.28120631E+03  d E =-.744141E-13  mag=     6.0001
the core state eigenenergies are
  19-  1s  -7639.6085  2s   -907.2745  2p   -779.2453

       N       E                     dE             d eps       ncg     rms          rms(c)
DAV:  19    -0.627160244999E+03   -0.46210E-04   -0.40739E-04  6608   0.404E-01    0.378E-02
DAV:  20    -0.627160259622E+03   -0.14623E-04   -0.16918E-04  5800   0.773E-02
   1 F= -.62716026E+03 E0= -.62716026E+03  d E =-.792432E-20  mag=     6.0000
```

The transitions use 512 bands on a 3×3×3 mesh, and are amplified 2e+06 times. These are VASP's rows round the strongest, with the energy in eV on its own scale and ε₂ along xx, yy and zz, cut of the off-diagonal columns, which aren't used:

```
   7606.621856689796      0.444771835334      0.222213026032      0.384613259636
   7606.648753147018      0.438448449664      0.221189667620      0.368665122041
   7606.675649604241      0.418600684358      0.241330175321      0.356252020000
   7606.702546061463      0.370134522952      0.279468768843      0.341822544554
   7606.729442518685      0.324799215533      0.323203534405      0.334082150897
   7606.756338975907      0.325887544233      0.361923547314      0.360066708699
   7606.783235433129      0.363494992716      0.381464663734      0.393185735029
   7606.810131890352      0.391334513027      0.353573006242      0.392995354664
   7606.837028347574      0.396920239732      0.291326494436      0.377631442599
   7606.863924804797      0.390558540799      0.238039160629      0.357192143263
   7606.890821262018      0.362033916610      0.207179579622      0.312376483144
   7606.917717719240      0.317401994991      0.193833871150      0.262911159750
   7606.944614176463      0.292243930829      0.191757156179      0.251659417456
```

In the strongest row the mean of xx, yy and zz is 0.379, so before any further broadening σ = 7606.8 eV × (0.379/2e+06) × 723 Å³/(ħc = 1973.3 eV Å) = 0.0529 Mb, as 1 Å² is 100 Mb. The table's scale differs from the bands' by a constant, and on theirs that row is at 21.59 eV.

With the PAW file's arbitrary constant, the hole changes the energy by (-627.160) − (-281.206) = -345.954 eV, and the lowest empty level is at 2.737 eV. So on the scale with that constant, which isn't the photon's energy, the transitions begin at -343.217 eV. This site stands for Co1.

A hole in Co3's 1s shell, on a 3×3×3 mesh, with a net moment of 6 μB before it. The atom's own moment goes from 2.64 to 1.70 μB. The net moment is held, since making a hole flips no spin. The settings with the hole are below, and then the last cycles without it and with it.

```
ENCUT = 450
LREAL = Auto
NBANDS = 114
ISMEAR = 0
SIGMA = 0.1
ISPIN = 2
LDAU = True
LDAUL = -1 2 2 -1
LDAUU = 0.0 2.4 2.4 0.0
METAGGA = R2SCAN
ICORELEVEL = 2
CLNT = 2
CLN = 1
CLL = 0
CLZ = 1
NELECT = 204.0
NUPDOWN = 6

       N       E                     dE             d eps       ncg     rms          rms(c)
DAV:  38    -0.281206496714E+03   -0.62482E-04   -0.74221E-05  5176   0.183E-01    0.154E-02
DAV:  39    -0.281206493733E+03    0.29804E-05   -0.93187E-05  4808   0.193E-01
   1 F= -.28120649E+03 E0= -.28120649E+03  d E =-.638274E-14  mag=     6.0000
the core state eigenenergies are
  19-  1s  -7641.2468  2s   -908.6212  2p   -780.6052

       N       E                     dE             d eps       ncg     rms          rms(c)
DAV:  30    -0.626007222383E+03    0.70388E-04   -0.91348E-04  8784   0.570E-01    0.123E-01
DAV:  31    -0.626007224068E+03   -0.16850E-05   -0.26078E-04  5910   0.289E-01
   1 F= -.62600722E+03 E0= -.62600722E+03  d E =-.185009E-13  mag=     6.0000
```

The transitions use 512 bands on a 3×3×3 mesh, and are amplified 2e+06 times. These are VASP's rows round the strongest, with the energy in eV on its own scale and ε₂ along xx, yy and zz, cut of the off-diagonal columns, which aren't used:

```
   7595.786190533751      0.551399665437      0.914104512684      0.661440258727
   7595.813166360638      0.588527935988      0.804699327973      0.634347613214
   7595.840142187525      0.618499343267      0.743942773900      0.632036675256
   7595.867118014412      0.659091327934      0.777371647029      0.643823336231
   7595.894093841299      0.699756004896      0.839853599028      0.659026211403
   7595.921069668186      0.718427620940      0.880743539442      0.693121077077
   7595.948045495073      0.719273398675      0.885833044816      0.715560985076
   7595.975021321960      0.714124195450      0.833206628311      0.697597512462
   7596.001997148846      0.720847022047      0.738843622743      0.686787903839
   7596.028972975734      0.735097222014      0.649015708111      0.717020196817
   7596.055948802621      0.695350492555      0.574601729909      0.721369152647
   7596.082924629508      0.588065189436      0.514743567656      0.664526195972
   7596.109900456395      0.508371322901      0.472542664505      0.597081954908
```

In the strongest row the mean of xx, yy and zz is 0.774, so before any further broadening σ = 7595.9 eV × (0.774/2e+06) × 723 Å³/(ħc = 1973.3 eV Å) = 0.108 Mb, as 1 Å² is 100 Mb. The table's scale differs from the bands' by a constant, and on theirs that row is at 10.75 eV.

With the PAW file's arbitrary constant, the hole changes the energy by (-626.007) − (-281.206) = -344.801 eV, and the lowest empty level is at 1.591 eV. So on the scale with that constant, which isn't the photon's energy, the transitions begin at -343.210 eV. This site stands for Co2, Co3.

A hole in Ga1's 1s shell, on a 3×3×3 mesh, with a net moment of 6 μB before it. The net moment is held, since making a hole flips no spin. The settings with the hole are below, and then the last cycles without it and with it.

```
ENCUT = 450
LREAL = Auto
NBANDS = 119
ISMEAR = 0
SIGMA = 0.03
ISPIN = 2
LDAU = True
LDAUL = -1 2 -1 -1
LDAUU = 0.0 2.4 0.0 0.0
NELECT = 214.0
METAGGA = R2SCAN
ICORELEVEL = 2
CLNT = 3
CLN = 1
CLL = 0
CLZ = 1
NUPDOWN = 6

       N       E                     dE             d eps       ncg     rms          rms(c)
DAV:  43    -0.281221815071E+03   -0.55743E-04   -0.14239E-04  5056   0.169E-01    0.133E-02
DAV:  44    -0.281221823559E+03   -0.84883E-05   -0.11000E-04  5433   0.341E-01
   1 F= -.28122182E+03 E0= -.28122182E+03  d E =-.372808E-76  mag=     6.0001
the core state eigenenergies are
  22-  1s -10289.1455  2s  -1277.6384  2p  -1115.4440  3s   -150.6638  3p   -100.6180

       N       E                     dE             d eps       ncg     rms          rms(c)
DAV:  20    -0.414094338114E+03   -0.18916E-04   -0.42749E-04  7320   0.182E-01    0.803E-02
DAV:  21    -0.414094354501E+03   -0.16387E-04   -0.66490E-05  4944   0.128E-01
   1 F= -.41409435E+03 E0= -.41409435E+03  d E =-.445151E-16  mag=     6.0000
```

The transitions use 528 bands on a 3×3×3 mesh, and are amplified 4e+06 times. These are VASP's rows round the strongest, with the energy in eV on its own scale and ε₂ along xx, yy and zz, cut of the off-diagonal columns, which aren't used:

```
  10231.098271870236     29.523775818033      0.494989358883      0.533582414412
  10231.124653996974     17.641947380346      0.446744729574      0.420410934173
  10231.151036123711     14.182939997144      1.086121015593      0.551421555305
  10231.177418250449     17.068429384532      4.540976215365      0.788516854809
  10231.203800377187     16.382359978760     16.286215284506      0.782076812112
  10231.230182503923     10.369173804696     38.205504075655      0.516334315553
  10231.256564630661      4.546494972955     54.709243557632      0.255693342234
  10231.282946757399      1.603749566448     47.277446663468      0.112923348119
  10231.309328884137      0.496497560570     24.679048790564      0.043772459019
  10231.335711010874      0.120245047197      7.802185655753      0.012441607477
  10231.362093137612      0.019691481315      1.495757497151      0.002302006722
  10231.388475264350      0.002039528063      0.173662105503      0.000265180098
  10231.414857391088      0.000130800627      0.012161386978      0.000018671509
```

In the strongest row the mean of xx, yy and zz is 19.8, so before any further broadening σ = 10231.3 eV × (19.8/4e+06) × 723 Å³/(ħc = 1973.3 eV Å) = 1.86 Mb, as 1 Å² is 100 Mb. The table's scale differs from the bands' by a constant, and on theirs that row is at 2.43 eV.

With the PAW file's arbitrary constant, the hole changes the energy by (-414.094) − (-281.222) = -132.873 eV, and the lowest empty level is at 2.235 eV. So on the scale with that constant, which isn't the photon's energy, the transitions begin at -130.638 eV. This site stands for Ga1.

A hole in Ga2's 1s shell, on a 3×3×3 mesh, with a net moment of 6 μB before it. The net moment is held, since making a hole flips no spin. The settings with the hole are below, and then the last cycles without it and with it.

```
ENCUT = 450
LREAL = Auto
NBANDS = 119
ISMEAR = 0
SIGMA = 0.03
ISPIN = 2
LDAU = True
LDAUL = -1 2 -1 -1
LDAUU = 0.0 2.4 0.0 0.0
NELECT = 214.0
METAGGA = R2SCAN
ICORELEVEL = 2
CLNT = 3
CLN = 1
CLL = 0
CLZ = 1
NUPDOWN = 6

       N       E                     dE             d eps       ncg     rms          rms(c)
DAV:  63    -0.281174574112E+03   -0.14278E-03   -0.17387E-05  4128   0.167E-01    0.926E-02
DAV:  64    -0.281174550594E+03    0.23518E-04   -0.12082E-05  3920   0.641E-02
   1 F= -.28117455E+03 E0= -.28117455E+03  d E =-.142339E-72  mag=     6.0001
the core state eigenenergies are
  22-  1s -10290.4540  2s  -1278.9157  2p  -1116.7126  3s   -152.2391  3p   -102.1895

       N       E                     dE             d eps       ncg     rms          rms(c)
DAV:  12    -0.413369178358E+03    0.13423E-03   -0.89464E-04 10808   0.261E-01    0.162E-01
DAV:  13    -0.413369172031E+03    0.63268E-05   -0.71570E-05  4880   0.196E-01
   1 F= -.41336917E+03 E0= -.41336917E+03  d E =-.265685E-23  mag=     6.0000
```

The transitions use 528 bands on a 3×3×3 mesh, and are amplified 4e+06 times. These are VASP's rows round the strongest, with the energy in eV on its own scale and ε₂ along xx, yy and zz, cut of the off-diagonal columns, which aren't used:

```
  10233.833341586509      0.715520239964      5.336636078628      1.004775142485
  10233.859725522198      0.782980882039      5.101502886550      0.784481173893
  10233.886109457886      0.895541758379      5.012049725443      0.664287849588
  10233.912493393575      1.115951440664      5.071482058793      0.714251883475
  10233.938877329263      1.410320428006      5.362197796032      0.887642973857
  10233.965261264952      1.678335367432      5.824919988154      1.051647822348
  10233.991645200640      1.797621539648      6.080134610078      1.119402805855
  10234.018029136329      1.663915693276      5.670809141534      1.092698835680
  10234.044413072017      1.402790525587      4.926033975865      1.010993183965
  10234.070797007706      1.240428917026      4.582924268273      1.038457658635
  10234.097180943394      1.222341386550      4.571453451081      1.311045906978
  10234.123564879083      1.281897295828      4.328460826861      1.697217560993
  10234.149948814771      1.324698590453      3.606363074986      1.947325364844
```

In the strongest row the mean of xx, yy and zz is 3, so before any further broadening σ = 10234.0 eV × (3/4e+06) × 723 Å³/(ħc = 1973.3 eV Å) = 0.281 Mb, as 1 Å² is 100 Mb. The table's scale differs from the bands' by a constant, and on theirs that row is at 5.17 eV.

With the PAW file's arbitrary constant, the hole changes the energy by (-413.369) − (-281.175) = -132.195 eV, and the lowest empty level is at 1.855 eV. So on the scale with that constant, which isn't the photon's energy, the transitions begin at -130.340 eV. This site stands for Ga2.

A hole in Ga3's 1s shell, on a 3×3×3 mesh, with a net moment of 6 μB before it. The net moment is held, since making a hole flips no spin. The settings with the hole are below, and then the last cycles without it and with it.

```
ENCUT = 450
LREAL = Auto
NBANDS = 119
ISMEAR = 0
SIGMA = 0.03
ISPIN = 2
LDAU = True
LDAUL = -1 2 -1 -1
LDAUU = 0.0 2.4 0.0 0.0
NELECT = 214.0
METAGGA = R2SCAN
ICORELEVEL = 2
CLNT = 3
CLN = 1
CLL = 0
CLZ = 1
NUPDOWN = 6

       N       E                     dE             d eps       ncg     rms          rms(c)
DAV:  35    -0.281220624276E+03   -0.77223E-04   -0.24700E-04  6016   0.191E-01    0.178E-02
DAV:  36    -0.281220652541E+03   -0.28265E-04   -0.95406E-05  5184   0.141E-01
   1 F= -.28122065E+03 E0= -.28122065E+03  d E =-.151631E-71  mag=     6.0001
the core state eigenenergies are
  22-  1s -10288.9319  2s  -1277.4262  2p  -1115.2314  3s   -150.4535  3p   -100.4069

       N       E                     dE             d eps       ncg     rms          rms(c)
DAV:  22    -0.414358922957E+03   -0.84446E-04   -0.11435E-04  5656   0.271E-01    0.321E-02
DAV:  23    -0.414358935962E+03   -0.13005E-04   -0.56675E-05  4864   0.967E-02
   1 F= -.41435894E+03 E0= -.41435894E+03  d E =-.315090E-33  mag=     6.0000
```

The transitions use 528 bands on a 3×3×3 mesh, and are amplified 4e+06 times. These are VASP's rows round the strongest, with the energy in eV on its own scale and ε₂ along xx, yy and zz, cut of the off-diagonal columns, which aren't used:

```
  10231.018057802503      0.011723282367      0.022899200074      0.014683336930
  10231.044441259810      0.110650185379      0.218614408632      0.139453325459
  10231.070824717115      0.649893974352      1.298592401586      0.825353030463
  10231.097208174420      2.427672355048      4.887108246667      3.110530577264
  10231.123591631727      5.908487625868     11.855983145763      7.640301469061
  10231.149975089033      9.639825970545     18.893168213291     12.562342728094
  10231.176358546338     10.932112282522     20.336977008822     14.304829195571
  10231.202742003645      8.951210787038     15.424638754850     11.705074309831
  10231.229125460950      5.376667319111      8.582244229394      7.004948466188
  10231.255508918255      2.313056011861      3.511502479513      3.002805085252
  10231.281892375562      0.679092842141      1.011226917078      0.879947556664
  10231.308275832867      0.129888550092      0.193412765399      0.168234225767
  10231.334659290173      0.015632150517      0.023458616424      0.020252559017
```

In the strongest row the mean of xx, yy and zz is 15.2, so before any further broadening σ = 10231.2 eV × (15.2/4e+06) × 723 Å³/(ħc = 1973.3 eV Å) = 1.42 Mb, as 1 Å² is 100 Mb. The table's scale differs from the bands' by a constant, and on theirs that row is at 2.35 eV.

With the PAW file's arbitrary constant, the hole changes the energy by (-414.359) − (-281.221) = -133.138 eV, and the lowest empty level is at 2.301 eV. So on the scale with that constant, which isn't the photon's energy, the transitions begin at -130.837 eV. This site stands for Ga3.

A hole in Ga8's 1s shell, on a 3×3×3 mesh, with a net moment of 6 μB before it. The net moment is held, since making a hole flips no spin. The settings with the hole are below, and then the last cycles without it and with it.

```
ENCUT = 450
LREAL = Auto
NBANDS = 119
ISMEAR = 0
SIGMA = 0.03
ISPIN = 2
LDAU = True
LDAUL = -1 2 -1 -1
LDAUU = 0.0 2.4 0.0 0.0
NELECT = 214.0
METAGGA = R2SCAN
ICORELEVEL = 2
CLNT = 3
CLN = 1
CLL = 0
CLZ = 1
NUPDOWN = 6

       N       E                     dE             d eps       ncg     rms          rms(c)
DAV:  49    -0.281167757380E+03   -0.55715E-03   -0.39073E-04  7608   0.383E-01    0.155E-01
DAV:  50    -0.281167762089E+03   -0.47091E-05   -0.80105E-05  5112   0.502E-01
   1 F= -.28116776E+03 E0= -.28116776E+03  d E =-.329894E-79  mag=     6.0015
the core state eigenenergies are
  22-  1s -10289.4045  2s  -1277.9075  2p  -1115.7063  3s   -151.0633  3p   -101.0117

       N       E                     dE             d eps       ncg     rms          rms(c)
DAV:  32    -0.414756492862E+03   -0.22874E-03   -0.29316E-04  6369   0.173E-01    0.673E-02
DAV:  33    -0.414756506584E+03   -0.13722E-04   -0.41760E-05  4528   0.101E-01
   1 F= -.41475651E+03 E0= -.41475651E+03  d E =-.127965E-12  mag=     6.0000
```

The transitions use 528 bands on a 3×3×3 mesh, and are amplified 4e+06 times. These are VASP's rows round the strongest, with the energy in eV on its own scale and ε₂ along xx, yy and zz, cut of the off-diagonal columns, which aren't used:

```
  10231.652403496497      0.285002199378      0.601329865989      0.124561310888
  10231.678788340545      1.076577283981      1.806772170697      0.083977356280
  10231.705173184595      3.114202445574      5.210258530600      0.175686381911
  10231.731558028643      5.672331155066      9.601354859328      0.329728902684
  10231.757942872691      7.043995718159     11.955924889743      0.426096350993
  10231.784327716741      7.320698575362     12.269688829817      0.453816260456
  10231.810712560789      7.386486598300     12.206635848215      0.468085866536
  10231.837097404838      6.257175876766     10.290615599309      0.407385290000
  10231.863482248888      3.745270699532      6.147747861100      0.260795985825
  10231.889867092936      1.683427610270      2.763589124742      0.156301695670
  10231.916251936986      0.868883386875      1.436309640600      0.130984920093
  10231.942636781034      0.568105194479      0.941389821709      0.105569175012
  10231.969021625082      0.286931268047      0.473094611773      0.055218347394
```

In the strongest row the mean of xx, yy and zz is 6.69, so before any further broadening σ = 10231.8 eV × (6.69/4e+06) × 723 Å³/(ħc = 1973.3 eV Å) = 0.627 Mb, as 1 Å² is 100 Mb. The table's scale differs from the bands' by a constant, and on theirs that row is at 2.99 eV.

With the PAW file's arbitrary constant, the hole changes the energy by (-414.757) − (-281.168) = -133.589 eV, and the lowest empty level is at 2.679 eV. So on the scale with that constant, which isn't the photon's energy, the transitions begin at -130.910 eV. This site stands for Ga4, Ga5, Ga6, Ga7, Ga8, Ga9.

### GaCl3, a competing phase

Within 0.02 Å its space group is P21/c, and its cell of 16 atoms has these vectors in Å, which fix x, y and z: a₁ = (0.0000, -5.2182, 0.0000); a₂ = (-8.2776, 0.0000, 0.0096); a₃ = (3.1380, 0.0000, -9.8057). Each atom's number in VASP's tables for this cell (a supercell has its own), its site and its fractional coordinates are:

(This output is printed above, under “Field gradients and hyperfine fields at the nuclei of Ga3CoCl6, polymorph S48”.)

(This table is printed above, under “Field gradients and hyperfine fields at the nuclei of Ga3CoCl6, polymorph S48”.)

Its holes are made in a supercell of 32 atoms, in which a hole's images lie at least 9.8 Å away. The electron leaves the cell, whose charge a uniform background cancels.

With this electronic permittivity, from r²SCAN for independent particles, the images' energy is 0.688 eV.

(This output is printed above, under “Core-level photoemission of Ga3CoCl6, polymorph S48”.)

A hole in Cl1's 1s shell, on a 2×2×2 mesh. The settings with the hole are below, and then the last cycles without it and with it.

```
ENCUT = 450
LREAL = Auto
NBANDS = 104
ISMEAR = 0
SIGMA = 0.03
METAGGA = R2SCAN
ICORELEVEL = 2
CLNT = 1
CLN = 1
CLL = 0
CLZ = 1
NELECT = 192.0

       N       E                     dE             d eps       ncg     rms          rms(c)
DAV:   4    -0.278074336510E+03   -0.19911E-03   -0.26834E-03  1944   0.150E-01    0.118E-01
DAV:   5    -0.278074343627E+03   -0.71175E-05   -0.13065E-04  1440   0.353E-02
   1 F= -.27807434E+03 E0= -.27807434E+03  d E =-.827939E-12
the core state eigenenergies are
   1-  1s  -2777.2666  2s   -255.2919  2p   -194.1822

       N       E                     dE             d eps       ncg     rms          rms(c)
DAV:  14    -0.251488421622E+03   -0.35145E-04   -0.66801E-05  1296   0.272E-02    0.173E-02
DAV:  15    -0.251488424766E+03   -0.31433E-05   -0.24126E-05  1024   0.136E-02
   1 F= -.25148842E+03 E0= -.25148842E+03  d E =-.622255E-22
```

The transitions use 576 bands on a 3×3×3 mesh, and are amplified 300000 times. These are VASP's rows round the strongest, with the energy in eV on its own scale and ε₂ along xx, yy and zz, cut of the off-diagonal columns, which aren't used:

```
   2753.069402036085      0.001869502735      0.012214062952      0.016991280090
   2753.092427550742      0.011389037375      0.073874250839      0.103051368939
   2753.115453065400      0.052349537510      0.336314788451      0.470756795276
   2753.138478580057      0.183038525243      1.163617604723      1.634450445357
   2753.161504094714      0.477876397362      3.008280379955      4.238080158235
   2753.184529609372      0.904421076695      5.645698024199      7.971932873482
   2753.207555124030      1.209044268643      7.494440737660     10.600550139737
   2753.230580638687      1.121064529698      6.908576761034      9.784416829962
   2753.253606153344      0.712191375293      4.367613833328      6.191753183965
   2753.276631668002      0.307243228657      1.876675580729      2.662458798075
   2753.299657182659      0.089385119238      0.544193417288      0.772497526210
   2753.322682697316      0.017437128468      0.105881630620      0.150369035548
   2753.345708211974      0.002270275038      0.013756690849      0.019543539164
```

In the strongest row the mean of xx, yy and zz is 6.43, so before any further broadening σ = 2753.2 eV × (6.43/300000) × 847 Å³/(ħc = 1973.3 eV Å) = 2.53 Mb, as 1 Å² is 100 Mb. The table's scale differs from the bands' by a constant, and on theirs that row is at 1.99 eV.

With the PAW file's arbitrary constant, the hole changes the energy by (-251.488) − (-278.074) = 26.586 eV, and the lowest empty level is at 1.947 eV. So on the scale with that constant, which isn't the photon's energy, the transitions begin at 28.533 eV. This site stands for Cl1, Cl2.

A hole in Cl3's 1s shell, on a 2×2×2 mesh. The settings with the hole are below, and then the last cycles without it and with it.

```
ENCUT = 450
LREAL = Auto
NBANDS = 104
ISMEAR = 0
SIGMA = 0.03
METAGGA = R2SCAN
ICORELEVEL = 2
CLNT = 1
CLN = 1
CLL = 0
CLZ = 1
NELECT = 192.0

       N       E                     dE             d eps       ncg     rms          rms(c)
DAV:   4    -0.278075210201E+03   -0.18926E-03   -0.26390E-03  1968   0.148E-01    0.117E-01
DAV:   5    -0.278075220706E+03   -0.10505E-04   -0.13758E-04  1440   0.363E-02
   1 F= -.27807522E+03 E0= -.27807522E+03  d E =-.872975E-12
the core state eigenenergies are
   1-  1s  -2778.3896  2s   -256.4141  2p   -195.3046

       N       E                     dE             d eps       ncg     rms          rms(c)
DAV:  12    -0.250566741168E+03   -0.12124E-03   -0.27777E-04  1752   0.553E-02    0.957E-02
DAV:  13    -0.250566743739E+03   -0.25709E-05   -0.14782E-04  1424   0.455E-02
   1 F= -.25056674E+03 E0= -.25056674E+03  d E =-.772739E-21
```

The transitions use 576 bands on a 3×3×3 mesh, and are amplified 300000 times. These are VASP's rows round the strongest, with the energy in eV on its own scale and ε₂ along xx, yy and zz, cut of the off-diagonal columns, which aren't used:

```
   2753.443559783317      0.013334859053      0.000276090735      0.001746654193
   2753.466647111508      0.105901001255      0.002202544351      0.013847807122
   2753.489734439700      0.565056214748      0.011970953683      0.073903862940
   2753.512821767891      2.032889816237      0.045044714898      0.266944685846
   2753.535909096082      4.959507299663      0.120200535269      0.658186662699
   2753.558996424274      8.318082951701      0.236128329685      1.127729974029
   2753.582083752465      9.956098197960      0.366569563401      1.405921454992
   2753.605171080656      9.272517055467      0.520511309337      1.437005897419
   2753.628258408847      7.586323440521      0.797212020345      1.490951492416
   2753.651345737039      5.648281442925      1.272497843248      1.762634396041
   2753.674433065230      3.505409515582      1.842232338930      2.141706008922
   2753.697520393421      1.765146623452      2.393454746853      2.512895699743
   2753.720607721612      0.965492586499      3.019999169985      2.988149788636
```

In the strongest row the mean of xx, yy and zz is 3.91, so before any further broadening σ = 2753.6 eV × (3.91/300000) × 847 Å³/(ħc = 1973.3 eV Å) = 1.54 Mb, as 1 Å² is 100 Mb. The table's scale differs from the bands' by a constant, and on theirs that row is at 2.36 eV.

With the PAW file's arbitrary constant, the hole changes the energy by (-250.567) − (-278.075) = 27.508 eV, and the lowest empty level is at 2.341 eV. So on the scale with that constant, which isn't the photon's energy, the transitions begin at 29.849 eV. This site stands for Cl3.

A hole in Ga1's 1s shell, on a 2×2×2 mesh. The settings with the hole are below, and then the last cycles without it and with it.

```
ENCUT = 450
LREAL = Auto
NBANDS = 109
ISMEAR = 0
SIGMA = 0.03
NELECT = 202.0
METAGGA = R2SCAN
ICORELEVEL = 2
CLNT = 2
CLN = 1
CLL = 0
CLZ = 1

       N       E                     dE             d eps       ncg     rms          rms(c)
DAV:   6    -0.278085432709E+03   -0.43770E-05   -0.48487E-04  2392   0.785E-02    0.286E-02
DAV:   7    -0.278085436275E+03   -0.35655E-05   -0.28411E-05  1155   0.405E-02
   1 F= -.27808544E+03 E0= -.27808544E+03  d E =-.311283E-16
the core state eigenenergies are
  25-  1s -10290.7837  2s  -1279.2471  2p  -1117.0443  3s   -152.5556  3p   -102.5057

       N       E                     dE             d eps       ncg     rms          rms(c)
DAV:  12    -0.409748940544E+03    0.14434E-04   -0.11059E-03  2336   0.894E-02    0.492E-02
DAV:  13    -0.409748934929E+03    0.56152E-05   -0.62106E-05  1360   0.261E-02
   1 F= -.40974893E+03 E0= -.40974893E+03  d E =-.185278E-26
```

The transitions use 592 bands on a 3×3×3 mesh, and are amplified 4e+06 times. These are VASP's rows round the strongest, with the energy in eV on its own scale and ε₂ along xx, yy and zz, cut of the off-diagonal columns, which aren't used:

```
  10231.995936162166      0.001041963628      0.012146087150      0.011008212665
  10232.020463553103      0.011090493984      0.126099613575      0.114030713698
  10232.044990944039      0.075501710413      0.832577243227      0.750756668104
  10232.069518334976      0.331259129178      3.517627937720      3.160492262419
  10232.094045725913      0.944196136391      9.572499630845      8.561827071305
  10232.118573116850      1.762513740430     16.881295113760     15.017512208336
  10232.143100507787      2.173497810519     19.385295517888     17.143096506529
  10232.167627898723      1.793029476061     14.536699250205     12.785902036693
  10232.192155289660      1.020634109966      7.127557239721      6.253726213240
  10232.216682680597      0.493198189747      2.297066894843      2.033395828657
  10232.241210071534      0.561174237078      0.536543412819      0.521046546242
  10232.265737462470      1.429757128502      0.236294892215      0.324713104140
  10232.290264853409      3.071636822620      0.356514874809      0.534861645719
```

In the strongest row the mean of xx, yy and zz is 12.9, so before any further broadening σ = 10232.1 eV × (12.9/4e+06) × 847 Å³/(ħc = 1973.3 eV Å) = 1.42 Mb, as 1 Å² is 100 Mb. The table's scale differs from the bands' by a constant, and on theirs that row is at 3.32 eV.

With the PAW file's arbitrary constant, the hole changes the energy by (-409.749) − (-278.085) = -131.663 eV, and the lowest empty level is at 1.113 eV. So on the scale with that constant, which isn't the photon's energy, the transitions begin at -130.551 eV. This site stands for Ga1.

### GaCo, a competing phase

Within 0.02 Å its space group is Pm-3m, and its cell of 2 atoms has these vectors in Å, which fix x, y and z: a₁ = (2.8410, 0.0000, 0.0000); a₂ = (0.0000, 2.8410, 0.0000); a₃ = (0.0000, 0.0000, 2.8410). Each atom's number in VASP's tables for this cell (a supercell has its own), its site and its fractional coordinates are:

```
  1 Co1   0.00000 0.00000 0.00000
  2 Ga1   0.50000 0.50000 0.50000
```

(This table is printed above, under “Field gradients and hyperfine fields at the nuclei of Ga3CoCl6, polymorph S48”.)

Its holes are made in a supercell of 40 atoms, in which a hole's images lie at least 8.5 Å away. It has no gap, so the electron stays in the cell, at the Fermi level.

A hole in Co1's 1s shell, on a 5×5×5 mesh, with a net moment of 7 μB before it. The settings with the hole are below, and then the last cycles without it and with it.

```
ENCUT = 450
LREAL = Auto
NBANDS = 147
ISMEAR = 0
SIGMA = 0.1
ISPIN = 2
NELECT = 249.0
METAGGA = R2SCAN
ICORELEVEL = 2
CLNT = 1
CLN = 1
CLL = 0
CLZ = 1

       N       E                     dE             d eps       ncg     rms          rms(c)
DAV:  11    -0.503722655792E+03   -0.99008E-05   -0.14319E-05  7490   0.663E-02    0.231E-02
DAV:  12    -0.503722662174E+03   -0.63821E-05   -0.14778E-05  7500   0.426E-02
   1 F= -.50372266E+03 E0= -.50366375E+03  d E =-.117823E+00  mag=     6.5859
the core state eigenenergies are
   1-  1s  -7634.1828  2s   -901.6659  2p   -773.6505

       N       E                     dE             d eps       ncg     rms          rms(c)
DAV:  26    -0.847857408497E+03   -0.97213E-04   -0.75327E-04 17660   0.242E-01    0.450E-02
DAV:  27    -0.847857443013E+03   -0.34516E-04   -0.96408E-05  9320   0.104E-01
   1 F= -.84785744E+03 E0= -.84780974E+03  d E =-.954012E-01  mag=     8.0705
```

The transitions use 420 bands on a 6×6×6 mesh, and are amplified 2e+06 times. These are VASP's rows round the strongest, with the energy in eV on its own scale and ε₂ along xx, yy and zz, cut of the off-diagonal columns, which aren't used:

```
   7610.667267380857      0.766036934982      0.505154593300      0.766036934982
   7610.694129193960      0.681139162790      0.422505762413      0.681139162790
   7610.720991007062      0.606536861815      0.419949981286      0.606536861815
   7610.747852820165      0.625852671619      0.532521738808      0.625852671619
   7610.774714633269      0.721819537040      0.684940765572      0.721819537040
   7610.801576446372      0.804948624174      0.788060354902      0.804948624174
   7610.828438259475      0.804804698844      0.816398360655      0.804804698844
   7610.855300072577      0.722437340339      0.797569295872      0.722437340339
   7610.882161885680      0.612303921043      0.761621185715      0.612303921043
   7610.909023698783      0.524570256491      0.690965977316      0.524570256491
   7610.935885511886      0.464726029376      0.596764800252      0.464726029376
   7610.962747324988      0.416001920969      0.525396616904      0.416001920969
   7610.989609138092      0.382599794234      0.480516009829      0.382599794234
```

In the strongest row the mean of xx, yy and zz is 0.809, so before any further broadening σ = 7610.8 eV × (0.809/2e+06) × 459 Å³/(ħc = 1973.3 eV Å) = 0.0715 Mb, as 1 Å² is 100 Mb. The table's scale differs from the bands' by a constant, and on theirs that row is at 25.63 eV.

With the PAW file's arbitrary constant, the hole changes the energy by (-847.810) − (-503.664) = -344.146 eV, and the lowest empty level is at 7.652 eV, with the Fermi level at 7.642. So on the scale with that constant, which isn't the photon's energy, the transitions begin at -344.136 eV. This site stands for Co1.

A hole in Ga1's 1s shell, on a 5×5×5 mesh, with a net moment of 7 μB before it. The settings with the hole are below, and then the last cycles without it and with it.

```
ENCUT = 450
LREAL = Auto
NBANDS = 148
ISMEAR = 0
SIGMA = 0.1
ISPIN = 2
NELECT = 251.0
METAGGA = R2SCAN
ICORELEVEL = 2
CLNT = 2
CLN = 1
CLL = 0
CLZ = 1

       N       E                     dE             d eps       ncg     rms          rms(c)
DAV:  25    -0.502625467610E+03   -0.49572E-04   -0.23834E-04 13180   0.676E-02    0.205E-02
DAV:  26    -0.502625477869E+03   -0.10259E-04   -0.34166E-05  7520   0.347E-02
   1 F= -.50262548E+03 E0= -.50256663E+03  d E =-.117702E+00  mag=     6.7753
the core state eigenenergies are
  21-  1s -10283.2346  2s  -1271.7963  2p  -1109.5898  3s   -144.9179  3p    -94.8620

       N       E                     dE             d eps       ncg     rms          rms(c)
DAV:  14    -0.635310452932E+03   -0.22378E-04   -0.55553E-04 13650   0.144E-01    0.531E-02
DAV:  15    -0.635310485133E+03   -0.32201E-04   -0.67169E-05  8020   0.545E-02
   1 F= -.63531049E+03 E0= -.63526251E+03  d E =-.959521E-01  mag=     8.0027
```

The transitions use 420 bands on a 6×6×6 mesh, and are amplified 4e+06 times. These are VASP's rows round the strongest, with the energy in eV on its own scale and ε₂ along xx, yy and zz, cut of the off-diagonal columns, which aren't used:

```
  10243.754369897797      0.419242433722      0.467312033968      0.419242433722
  10243.778785000693      0.420878793167      0.653827608174      0.420878793167
  10243.803200103590      0.507709711388      0.835045908112      0.507709711388
  10243.827615206486      0.693390429093      1.016804974919      0.693390429093
  10243.852030309381      0.928653557917      1.189650073877      0.928653557917
  10243.876445412277      1.115080170158      1.274235671197      1.115080170158
  10243.900860515174      1.189498471318      1.245172428696      1.189498471318
  10243.925275618069      1.155650490758      1.161797956198      1.155650490758
  10243.949690720965      1.051008585934      1.082855918675      1.051008585934
  10243.974105823861      0.908201486662      1.037465834593      0.908201486662
  10243.998520926758      0.760989763364      0.991276448710      0.760989763364
  10244.022936029653      0.662318329530      0.873720596743      0.662318329530
  10244.047351132549      0.627690345832      0.676569275471      0.627690345832
```

In the strongest row the mean of xx, yy and zz is 1.21, so before any further broadening σ = 10243.9 eV × (1.21/4e+06) × 459 Å³/(ħc = 1973.3 eV Å) = 0.0719 Mb, as 1 Å² is 100 Mb. The table's scale differs from the bands' by a constant, and on theirs that row is at 15.08 eV.

With the PAW file's arbitrary constant, the hole changes the energy by (-635.263) − (-502.567) = -132.696 eV, and the lowest empty level is at 7.856 eV, with the Fermi level at 7.850. So on the scale with that constant, which isn't the photon's energy, the transitions begin at -132.690 eV. This site stands for Ga1.

### The spectra

Each is the mean over directions and sites, broadened by a Gaussian of 0.7 eV and a Lorentzian of 0.4 eV. Energies are counted from where the reference's curve first reaches half its greatest height. Two crystals' maxima need not be the same features. So the reference's whole curve is moved, in steps of 0.01 eV up to 4 either way, and scaled, until it fits the other best by least squares, leaving out the last 4 eV. The misfit is the root mean square of what is left, as a share of the curve's own, and the shift is given only where that is under 15%. Transitions are kept up to 20 eV above the lowest empty level (30 eV for Co), or until bands run out, so an edge with weak low states ends soon after its main peak. A charged cell's images would raise a tightly bound final state by their energy and lower a free one by as much, so they aren't corrected for. The error bar is the largest of the difference between two crystals' image energies, the fit's own uncertainty, taken as half the range of shifts whose misfit is within a tenth of the best, and the spectra's step of 0.05 eV. In S48 these sites' edges stand in for their element's other sites: Cl1, Cl6, Cl8 and Cl12 (of 18 sites); Co1 and Co3 (of 3 sites); Ga1, Ga2, Ga3 and Ga8 (of 9 sites). In S48 the edge of Cl3, Cl7, Cl16, Cl17 and Ga9 is borrowed from a site with a core level over 0.6 eV away, or with clearly more or fewer neighbours of the nearest element, which may be of another kind or oxidation state, so a peak that rests on that borrowing may be false.

#### Cl

The curves' zero, the half height of GaCl3's, lies at 28.12 eV on the scale with the file's constant. The cross-sections are in Mb per atom.

| Energy (eV) | Ga3CoCl6 (S48) | GaCl3 |
| --- | --- | --- |
| -2.85 | 0.000735 | 0.0014 |
| -2.60 | 0.000867 | 0.00163 |
| -2.35 | 0.00102 | 0.00191 |
| -2.10 | 0.00122 | 0.00232 |
| -1.85 | 0.00147 | 0.00284 |
| -1.60 | 0.00178 | 0.00354 |
| -1.35 | 0.00219 | 0.00456 |
| -1.10 | 0.00275 | 0.00615 |
| -0.85 | 0.0036 | 0.00886 |
| -0.60 | 0.00506 | 0.0144 |
| -0.35 | 0.00793 | 0.0276 |
| -0.10 | 0.0139 | 0.0579 |
| +0.15 | 0.025 | 0.107 |
| +0.40 | 0.0406 | 0.144 |
| +0.65 | 0.0556 | 0.132 |
| +0.90 | 0.0659 | 0.0903 |
| +1.15 | 0.0732 | 0.065 |
| +1.40 | 0.0783 | 0.0735 |
| +1.65 | 0.0804 | 0.0976 |
| +1.90 | 0.081 | 0.105 |
| +2.15 | 0.0799 | 0.0854 |
| +2.40 | 0.0758 | 0.0622 |
| +2.65 | 0.0708 | 0.0517 |
| +2.90 | 0.0683 | 0.0494 |
| +3.15 | 0.0689 | 0.0475 |
| +3.40 | 0.072 | 0.0483 |
| +3.65 | 0.0763 | 0.0561 |
| +3.90 | 0.0797 | 0.0642 |
| +4.15 | 0.0802 | 0.0674 |
| +4.40 | 0.0787 | 0.0729 |
| +4.65 | 0.0775 | 0.0852 |
| +4.90 | 0.0786 | 0.0981 |
| +5.15 | 0.0824 | 0.102 |
| +5.40 | 0.0884 | 0.0921 |
| +5.65 | 0.0953 | 0.0748 |
| +5.90 | 0.102 | 0.0633 |
| +6.15 | 0.109 | 0.0604 |
| +6.40 | 0.117 | 0.0621 |
| +6.65 | 0.124 | 0.0663 |
| +6.90 | 0.127 | 0.0734 |
| +7.15 | 0.125 | 0.084 |
| +7.40 | 0.122 | 0.0982 |
| +7.65 | 0.118 | 0.114 |
| +7.90 | 0.112 | 0.129 |
| +8.15 | 0.106 | 0.138 |
| +8.40 | 0.101 | 0.141 |
| +8.65 | 0.0969 | 0.137 |
| +8.90 | 0.0946 | 0.128 |
| +9.15 | 0.0928 | 0.12 |
| +9.40 | 0.0907 | 0.113 |
| +9.65 | 0.088 | 0.105 |
| +9.90 | 0.0847 | 0.0954 |
| +10.15 | 0.0814 | 0.086 |
| +10.40 | 0.0785 | 0.0771 |
| +10.65 | 0.076 | 0.07 |
| +10.90 | 0.0737 | 0.0654 |
| +11.15 | 0.071 | 0.0625 |
| +11.40 | 0.0678 | 0.0601 |
| +11.65 | 0.0646 | 0.0582 |
| +11.90 | 0.0622 | 0.057 |
| +12.15 | 0.0609 | 0.0565 |
| +12.40 | 0.0607 | 0.0564 |
| +12.65 | 0.0614 | 0.0573 |
| +12.90 | 0.0623 | 0.0601 |
| +13.15 | 0.0634 | 0.064 |
| +13.40 | 0.0647 | 0.0665 |
| +13.65 | 0.0664 | 0.0667 |
| +13.90 | 0.0679 | 0.066 |
| +14.15 | 0.0689 | 0.0655 |
| +14.40 | 0.0704 | 0.0656 |
| +14.65 | 0.0735 | 0.0663 |
| +14.90 | 0.078 | 0.0677 |
| +15.15 | 0.0828 | 0.0702 |
| +15.40 | 0.0872 | 0.0735 |
| +15.65 | 0.0918 | 0.0771 |
| +15.90 | 0.0964 | 0.081 |
| +16.15 | 0.1 | 0.0858 |
| +16.40 | 0.103 | 0.0918 |
| +16.65 | 0.105 | 0.0974 |
| +16.90 | 0.108 | 0.101 |
| +17.15 | 0.109 | 0.105 |
| +17.40 | 0.108 | 0.11 |
| +17.65 | 0.106 | 0.115 |
| +17.90 | 0.105 | 0.119 |
| +18.15 | 0.104 | 0.122 |
| +18.40 | 0.103 | 0.127 |
| +18.65 | 0.103 | 0.134 |
| +18.90 | 0.104 | 0.139 |
| +19.15 |  | 0.14 |

#### Co

The curves' zero, the half height of GaCo's, lies at -331.61 eV on the scale with the file's constant. The cross-sections are in Mb per atom.

| Energy (eV) | Ga3CoCl6 (S48) | GaCo |
| --- | --- | --- |
| -15.50 | 0 | 0.000114 |
| -15.25 | 0 | 0.000136 |
| -15.00 | 0 | 0.000162 |
| -14.75 | 0 | 0.000194 |
| -14.50 | 0 | 0.000237 |
| -14.25 | 0 | 0.000296 |
| -14.00 | 0 | 0.000379 |
| -13.75 | 0 | 0.000504 |
| -13.50 | 0 | 0.000724 |
| -13.25 | 0 | 0.00117 |
| -13.00 | 0.0000695 | 0.00212 |
| -12.75 | 0.0000891 | 0.00377 |
| -12.50 | 0.000123 | 0.00577 |
| -12.25 | 0.000189 | 0.00743 |
| -12.00 | 0.00031 | 0.00844 |
| -11.75 | 0.00047 | 0.0091 |
| -11.50 | 0.000581 | 0.00963 |
| -11.25 | 0.000591 | 0.01 |
| -11.00 | 0.000577 | 0.0102 |
| -10.75 | 0.000644 | 0.0101 |
| -10.50 | 0.000827 | 0.00967 |
| -10.25 | 0.00113 | 0.00932 |
| -10.00 | 0.00158 | 0.0093 |
| -9.75 | 0.0022 | 0.00957 |
| -9.50 | 0.00296 | 0.00997 |
| -9.25 | 0.0038 | 0.0104 |
| -9.00 | 0.00464 | 0.0112 |
| -8.75 | 0.00544 | 0.0127 |
| -8.50 | 0.00626 | 0.0146 |
| -8.25 | 0.00715 | 0.0161 |
| -8.00 | 0.00804 | 0.017 |
| -7.75 | 0.00866 | 0.0174 |
| -7.50 | 0.00906 | 0.0177 |
| -7.25 | 0.00963 | 0.018 |
| -7.00 | 0.0108 | 0.0185 |
| -6.75 | 0.0126 | 0.0192 |
| -6.50 | 0.0144 | 0.0196 |
| -6.25 | 0.0154 | 0.0198 |
| -6.00 | 0.0153 | 0.0199 |
| -5.75 | 0.0148 | 0.0198 |
| -5.50 | 0.015 | 0.0195 |
| -5.25 | 0.0163 | 0.0193 |
| -5.00 | 0.0185 | 0.0194 |
| -4.75 | 0.0212 | 0.0195 |
| -4.50 | 0.0243 | 0.0194 |
| -4.25 | 0.0282 | 0.0193 |
| -4.00 | 0.0333 | 0.0192 |
| -3.75 | 0.0389 | 0.0189 |
| -3.50 | 0.0448 | 0.0187 |
| -3.25 | 0.0509 | 0.0191 |
| -3.00 | 0.0561 | 0.0196 |
| -2.75 | 0.0592 | 0.02 |
| -2.50 | 0.0594 | 0.02 |
| -2.25 | 0.0568 | 0.0198 |
| -2.00 | 0.0526 | 0.0197 |
| -1.75 | 0.048 | 0.0197 |
| -1.50 | 0.0431 | 0.02 |
| -1.25 | 0.0381 | 0.0206 |
| -1.00 | 0.0338 | 0.0212 |
| -0.75 | 0.0303 | 0.0214 |
| -0.50 | 0.0275 | 0.0216 |
| -0.25 | 0.0254 | 0.0223 |
| +0.00 | 0.024 | 0.0233 |
| +0.25 | 0.0233 | 0.0244 |
| +0.50 | 0.0227 | 0.0254 |
| +0.75 | 0.0218 | 0.0267 |
| +1.00 | 0.0209 | 0.0285 |
| +1.25 | 0.0203 | 0.0306 |
| +1.50 | 0.0202 | 0.0323 |
| +1.75 | 0.0205 | 0.0331 |
| +2.00 | 0.0212 | 0.0335 |
| +2.25 | 0.0218 | 0.0336 |
| +2.50 | 0.0221 | 0.0335 |
| +2.75 | 0.0222 | 0.0331 |
| +3.00 | 0.0224 | 0.033 |
| +3.25 | 0.0226 | 0.0334 |
| +3.50 | 0.0227 | 0.0336 |
| +3.75 | 0.023 | 0.0333 |
| +4.00 | 0.0235 | 0.033 |
| +4.25 | 0.024 | 0.0332 |
| +4.50 | 0.0247 | 0.0343 |
| +4.75 | 0.0258 | 0.037 |
| +5.00 | 0.0271 | 0.0409 |
| +5.25 | 0.0285 | 0.0446 |
| +5.50 | 0.0298 | 0.0462 |
| +5.75 | 0.031 | 0.045 |
| +6.00 | 0.0322 | 0.0416 |
| +6.25 | 0.0334 | 0.0372 |
| +6.50 | 0.0342 | 0.0331 |
| +6.75 | 0.0347 | 0.0303 |
| +7.00 | 0.0349 | 0.029 |
| +7.25 | 0.0348 | 0.0289 |
| +7.50 | 0.0344 | 0.029 |
| +7.75 | 0.034 | 0.0289 |
| +8.00 | 0.0336 | 0.0286 |
| +8.25 | 0.0332 | 0.028 |
| +8.50 | 0.0326 | 0.0271 |
| +8.75 | 0.0321 | 0.0261 |
| +9.00 | 0.0319 | 0.0253 |
| +9.25 | 0.0319 | 0.0248 |
| +9.50 | 0.0316 | 0.0245 |
| +9.75 | 0.0309 | 0.0242 |
| +10.00 | 0.0303 | 0.0241 |
| +10.25 | 0.0298 | 0.024 |
| +10.50 | 0.0294 | 0.0234 |
| +10.75 | 0.0288 | 0.0224 |
| +11.00 | 0.028 | 0.0217 |
| +11.25 | 0.0274 | 0.0218 |
| +11.50 | 0.0274 | 0.0222 |
| +11.75 | 0.0277 | 0.0221 |
| +12.00 | 0.0279 | 0.0215 |
| +12.25 | 0.0282 | 0.021 |
| +12.50 | 0.0285 | 0.0212 |
| +12.75 | 0.0287 | 0.0222 |
| +13.00 | 0.0286 | 0.0233 |
| +13.25 | 0.0283 | 0.0236 |
| +13.50 | 0.028 | 0.0236 |
| +13.75 | 0.0278 | 0.0238 |
| +14.00 | 0.0279 | 0.0251 |
| +14.25 | 0.028 | 0.0271 |
| +14.50 | 0.0278 | 0.0292 |
| +14.75 | 0.0273 | 0.0309 |
| +15.00 | 0.027 | 0.032 |
| +15.25 | 0.0271 | 0.0323 |
| +15.50 | 0.0276 | 0.0318 |
| +15.75 | 0.0283 | 0.031 |
| +16.00 | 0.0287 | 0.0305 |
| +16.25 | 0.0288 | 0.0308 |
| +16.50 | 0.0287 |  |
| +16.75 | 0.0285 |  |
| +17.00 | 0.0284 |  |
| +17.25 | 0.0282 |  |

#### Ga

The curves' zero, the half height of GaCl3's, lies at -128.77 eV on the scale with the file's constant. The cross-sections are in Mb per atom.

| Energy (eV) | Ga3CoCl6 (S48) | GaCl3 | GaCo |
| --- | --- | --- | --- |
| -6.90 | 0.000425 | 0 | 0.000168 |
| -6.65 | 0.000495 | 0 | 0.000205 |
| -6.40 | 0.000576 | 0 | 0.000249 |
| -6.15 | 0.000686 | 0 | 0.000302 |
| -5.90 | 0.00081 | 0 | 0.000371 |
| -5.65 | 0.000941 | 0 | 0.000459 |
| -5.40 | 0.00109 | 0.000236 | 0.000575 |
| -5.15 | 0.00127 | 0.000336 | 0.000742 |
| -4.90 | 0.00149 | 0.000392 | 0.00102 |
| -4.65 | 0.00177 | 0.000445 | 0.00155 |
| -4.40 | 0.00213 | 0.000604 | 0.00261 |
| -4.15 | 0.0026 | 0.000735 | 0.00444 |
| -3.90 | 0.00326 | 0.000845 | 0.00675 |
| -3.65 | 0.00421 | 0.000993 | 0.00896 |
| -3.40 | 0.00569 | 0.00124 | 0.011 |
| -3.15 | 0.00833 | 0.00148 | 0.0133 |
| -2.90 | 0.0139 | 0.00177 | 0.0158 |
| -2.65 | 0.0267 | 0.00221 | 0.0177 |
| -2.40 | 0.0536 | 0.003 | 0.0185 |
| -2.15 | 0.0928 | 0.00434 | 0.0187 |
| -1.90 | 0.123 | 0.00588 | 0.0184 |
| -1.65 | 0.123 | 0.00673 | 0.0184 |
| -1.40 | 0.102 | 0.00683 | 0.0193 |
| -1.15 | 0.0816 | 0.0073 | 0.0215 |
| -0.90 | 0.0704 | 0.00925 | 0.0247 |
| -0.65 | 0.067 | 0.014 | 0.0278 |
| -0.40 | 0.0674 | 0.0257 | 0.0304 |
| -0.15 | 0.0655 | 0.0529 | 0.0329 |
| +0.10 | 0.0587 | 0.0992 | 0.0349 |
| +0.35 | 0.0506 | 0.14 | 0.0364 |
| +0.60 | 0.0452 | 0.141 | 0.0382 |
| +0.85 | 0.0435 | 0.111 | 0.0405 |
| +1.10 | 0.0443 | 0.0965 | 0.0432 |
| +1.35 | 0.0461 | 0.106 | 0.0461 |
| +1.60 | 0.0476 | 0.113 | 0.0485 |
| +1.85 | 0.0472 | 0.105 | 0.0499 |
| +2.10 | 0.0446 | 0.102 | 0.0502 |
| +2.35 | 0.0422 | 0.103 | 0.0493 |
| +2.60 | 0.0424 | 0.0901 | 0.047 |
| +2.85 | 0.0449 | 0.0637 | 0.0444 |
| +3.10 | 0.0474 | 0.0421 | 0.0435 |
| +3.35 | 0.0482 | 0.0309 | 0.0439 |
| +3.60 | 0.0467 | 0.0266 | 0.0436 |
| +3.85 | 0.0432 | 0.0262 | 0.0421 |
| +4.10 | 0.0386 | 0.0263 | 0.0408 |
| +4.35 | 0.0334 | 0.0248 | 0.0403 |
| +4.60 | 0.0288 | 0.0218 | 0.0397 |
| +4.85 | 0.0254 | 0.0185 | 0.0386 |
| +5.10 | 0.0234 | 0.0166 | 0.0377 |
| +5.35 | 0.0226 | 0.0168 | 0.0372 |
| +5.60 | 0.0223 | 0.0192 | 0.0365 |
| +5.85 | 0.0225 | 0.0247 | 0.0356 |
| +6.10 | 0.0228 | 0.0334 | 0.0351 |
| +6.35 | 0.023 | 0.0413 | 0.0346 |
| +6.60 | 0.023 | 0.0433 | 0.0339 |
| +6.85 | 0.0229 | 0.0394 | 0.0331 |
| +7.10 | 0.0232 | 0.0336 | 0.0326 |
| +7.35 | 0.0236 | 0.0293 | 0.0321 |
| +7.60 | 0.0243 | 0.0265 | 0.031 |
| +7.85 | 0.0248 | 0.0246 | 0.0293 |
| +8.10 | 0.0251 | 0.0231 | 0.0275 |
| +8.35 | 0.0251 | 0.0221 | 0.0258 |
| +8.60 | 0.0249 | 0.0219 | 0.0238 |
| +8.85 | 0.0247 | 0.0221 | 0.0216 |
| +9.10 | 0.0242 | 0.0223 | 0.0203 |
| +9.35 | 0.0234 | 0.0226 | 0.0205 |
| +9.60 | 0.0224 | 0.0231 | 0.0221 |
| +9.85 | 0.0216 | 0.0239 | 0.024 |
| +10.10 | 0.0212 | 0.025 | 0.0259 |
| +10.35 | 0.0215 | 0.0265 | 0.0283 |
| +10.60 | 0.0221 | 0.0284 | 0.0314 |
| +10.85 | 0.0227 | 0.03 | 0.0346 |
| +11.10 | 0.0229 | 0.0309 | 0.0367 |
| +11.35 | 0.0229 | 0.0319 | 0.0376 |
| +11.60 | 0.023 | 0.0333 | 0.0375 |
| +11.85 | 0.0235 | 0.0342 | 0.0363 |
| +12.10 | 0.0243 | 0.0334 | 0.0341 |
| +12.35 | 0.0253 | 0.0311 | 0.0317 |
| +12.60 | 0.0261 | 0.0284 | 0.0301 |
| +12.85 | 0.0267 | 0.0264 | 0.0292 |
| +13.10 | 0.0272 | 0.0252 | 0.0289 |
| +13.35 | 0.0276 | 0.0246 | 0.0293 |
| +13.60 | 0.0279 | 0.0247 | 0.0302 |
| +13.85 | 0.0282 | 0.0251 | 0.0309 |
| +14.10 | 0.0285 | 0.0259 | 0.0307 |
| +14.35 | 0.0287 | 0.0269 | 0.0296 |
| +14.60 | 0.0289 | 0.0277 | 0.0282 |
| +14.85 | 0.0289 | 0.0284 | 0.0264 |
| +15.10 | 0.0288 | 0.0286 |  |
| +15.35 | 0.0289 | 0.028 |  |
| +15.60 | 0.029 | 0.0267 |  |
| +15.85 | 0.0289 | 0.0252 |  |
| +16.10 | 0.0286 | 0.0244 |  |
| +16.35 | 0.0281 | 0.0244 |  |
| +16.60 | 0.0273 | 0.0246 |  |
| +16.85 |  | 0.0247 |  |
| +17.10 |  | 0.0247 |  |

| Element | Phase | Reference | Up to five most prominent maxima, in eV (height in Mb) | Misfit to the reference (%) | Shift that aligns them (eV) |
| --- | --- | --- | --- | --- | --- |
| Cl | Ga3CoCl6 (S48) | GaCl3 | +1.9 (0.081), +6.9 (0.127), +17.1 (0.109) | 33.1 | shapes differ |
| Cl | GaCl3 | GaCl3 | +0.4 (0.146), +1.8 (0.106), +5.1 (0.103), +8.3 (0.141) | the reference |  |
| Co | Ga3CoCl6 (S48) | GaCo | -2.6 (0.0597), +7.0 (0.0349) | 40.3 | shapes differ |
| Co | GaCo | GaCo | +5.5 (0.0462), +15.2 (0.0323) | the reference |  |
| Ga | Ga3CoCl6 (S48) | GaCl3 | -1.8 (0.127), +1.7 (0.0477), +3.3 (0.0482) | 29.6 | shapes differ |
| Ga | GaCl3 | GaCl3 | +0.4 (0.146), +1.5 (0.113), +6.5 (0.0435), +11.9 (0.0342) | the reference |  |
| Ga | GaCo | GaCl3 | +2.0 (0.0502), +11.4 (0.0376), +13.9 (0.031) | 53.7 | shapes differ |

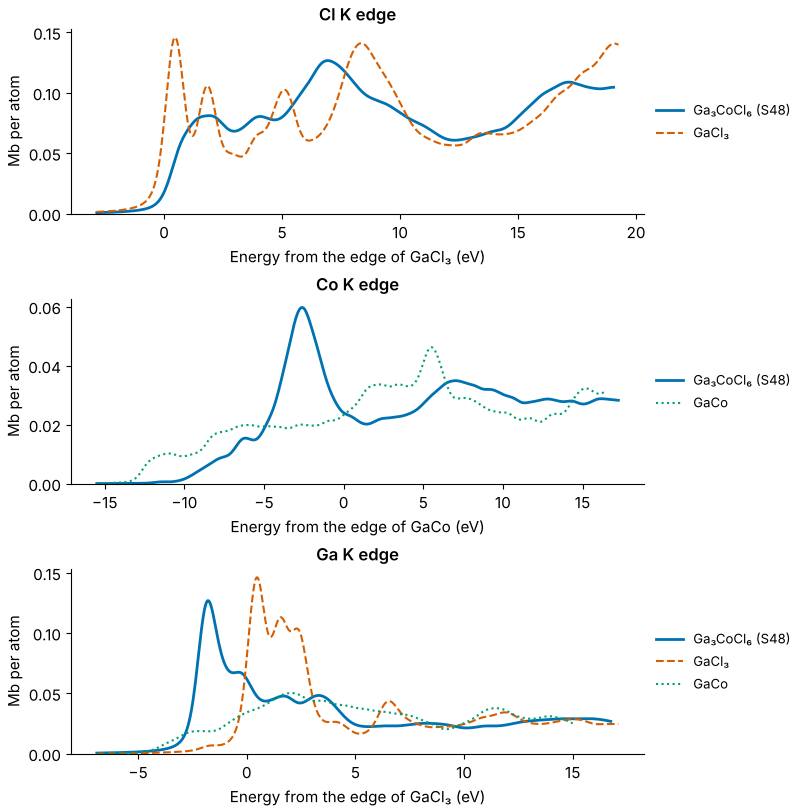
The K edges of a powder of Ga3CoCl6 (S48) and of its competing phases, with a whole core hole, in r²SCAN+U (with no U in GaCo). Lines are broadened by a Gaussian of 0.7 eV and a Lorentzian of 0.4 eV. The hole's lifetime isn't included, and would blur a heavy element's edge much more.

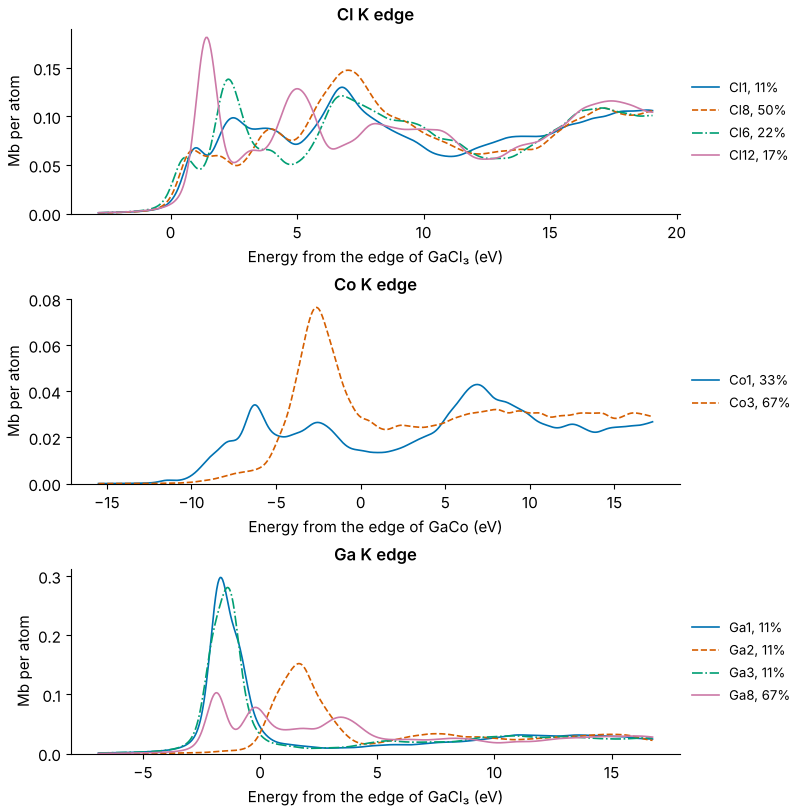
The K edges of single sites of Ga3CoCl6 (S48), each with the share of the element's atoms that it stands for.

### Wall times

Each is the whole time from the start to the converged result. Like runs can differ several times over from one machine to another.

```
VASP, r²SCAN+U, ground state, a hole in Cl1's 1s and its K edge, Ga3CoCl6 (S48), 30 atoms, 450 eV, 3×3×3 k-points, then 512 bands on 3×3×3: 35.2 min on 16 virtual CPU cores (AMD EPYC)
VASP, r²SCAN+U, ground state, a hole in Cl6's 1s and its K edge, Ga3CoCl6 (S48), 30 atoms, 450 eV, 3×3×3 k-points, then 512 bands on 3×3×3: 40.0 min on 16 virtual CPU cores (AMD EPYC)
VASP, r²SCAN+U, ground state, a hole in Cl8's 1s and its K edge, Ga3CoCl6 (S48), 30 atoms, 450 eV, 3×3×3 k-points, then 512 bands on 3×3×3: 42.8 min on 16 virtual CPU cores (AMD EPYC)
VASP, r²SCAN+U, ground state, a hole in Cl12's 1s and its K edge, Ga3CoCl6 (S48), 30 atoms, 450 eV, 3×3×3 k-points, then 512 bands on 3×3×3: 41.5 min on 16 virtual CPU cores (AMD EPYC)
VASP, r²SCAN+U, ground state, a hole in Co1's 1s and its K edge, Ga3CoCl6 (S48), 30 atoms, 450 eV, 3×3×3 k-points, then 512 bands on 3×3×3: 42.5 min on 16 virtual CPU cores (Intel(R) Xeon(R) Processor @ 2.80GHz)
VASP, r²SCAN+U, ground state, a hole in Co3's 1s and its K edge, Ga3CoCl6 (S48), 30 atoms, 450 eV, 3×3×3 k-points, then 512 bands on 3×3×3: 41.5 min on 16 virtual CPU cores (AMD EPYC)
VASP, r²SCAN+U, ground state, a hole in Ga1's 1s and its K edge, Ga3CoCl6 (S48), 30 atoms, 450 eV, 3×3×3 k-points, then 528 bands on 3×3×3: 28.9 min on 16 virtual CPU cores (AMD EPYC)
VASP, r²SCAN+U, ground state, a hole in Ga2's 1s and its K edge, Ga3CoCl6 (S48), 30 atoms, 450 eV, 3×3×3 k-points, then 528 bands on 3×3×3: 50.2 min on 16 virtual CPU cores (AMD EPYC)
VASP, r²SCAN+U, ground state, a hole in Ga3's 1s and its K edge, Ga3CoCl6 (S48), 30 atoms, 450 eV, 3×3×3 k-points, then 528 bands on 3×3×3: 44.7 min on 16 virtual CPU cores (AMD EPYC)
VASP, r²SCAN+U, ground state, a hole in Ga8's 1s and its K edge, Ga3CoCl6 (S48), 30 atoms, 450 eV, 3×3×3 k-points, then 528 bands on 3×3×3: 96.4 min on 16 virtual CPU cores (AMD EPYC)
VASP, r²SCAN, ground state, a hole in Cl1's 1s and its K edge, GaCl3, 32 atoms, 450 eV, 2×2×2 k-points, then 576 bands on 3×3×3: 12.6 min on 16 virtual CPU cores (AMD EPYC)
VASP, r²SCAN, ground state, a hole in Cl3's 1s and its K edge, GaCl3, 32 atoms, 450 eV, 2×2×2 k-points, then 576 bands on 3×3×3: 11.4 min on 16 virtual CPU cores (Intel(R) Xeon(R) Processor @ 2.80GHz)
VASP, r²SCAN, ground state, a hole in Ga1's 1s and its K edge, GaCl3, 32 atoms, 450 eV, 2×2×2 k-points, then 592 bands on 3×3×3: 6.1 min on 16 virtual CPU cores (AMD EPYC)
VASP, r²SCAN, ground state, a hole in Co1's 1s and its K edge, GaCo, 40 atoms, 450 eV, 5×5×5 k-points, then 420 bands on 6×6×6: 34.8 min on 60 virtual CPU cores (AMD EPYC)
VASP, r²SCAN, ground state, a hole in Ga1's 1s and its K edge, GaCo, 40 atoms, 450 eV, 5×5×5 k-points, then 420 bands on 6×6×6: 11.9 min on 60 virtual CPU cores (AMD EPYC)
```
